# Simulated properties of Ca3Sc2Cr2S3F18, polymorph F2

The nominal charges in Ca3Sc2Cr2S3F18 are Ca +2, Sc +3, Cr +6, S -2 and F -1. A structure search gave the polymorphs and their orderings their names. “The learned potential” is the interatomic potential of that search. Our DFT code, like VASP, is a plane-wave DFT code. r²SCAN+EpsX is a hybrid whose share of exact exchange is set by the crystal's calculated ε∞. These logs supplement a report on the compound, whose other calculations supply the inputs that aren't derived here.

F2-1, one ordering of polymorph F2, as relaxed in r²SCAN+rVV10 with no U, in fractional coordinates:
P1; a 5.645, b 11.425, c 12.722, α 84.9, β 81.3, γ 81.1
Ca 0.428 0.969 0.864
Ca 0.123 0.074 0.187
Ca 0.600 0.246 0.732
Ca 0.227 0.692 0.225
Ca 0.397 0.342 0.275
Ca 0.119 0.434 0.602
Sc 0.455 0.085 0.544
Sc 0.872 0.524 0.111
Sc 0.902 0.244 0.452
Sc 0.641 0.573 0.406
Cr 0.896 0.859 0.056
Cr 0.096 0.318 0.889
Cr 0.640 0.883 0.324
Cr 0.604 0.162 0.011
S 0.957 0.789 0.592
S 0.416 0.664 0.850
S 0.608 0.746 0.606
S 0.064 0.671 0.825
S 0.972 0.834 0.742
S 0.607 0.599 0.710
F 0.893 0.238 0.001
F 0.351 0.069 0.021
F 0.974 0.461 0.961
F 0.578 0.937 0.467
F 0.600 0.185 0.413
F 0.195 0.456 0.151
F 0.715 0.393 0.386
F 0.173 0.343 0.441
F 0.109 0.893 0.933
F 0.655 0.854 0.971
F 0.804 0.337 0.589
F 0.912 0.554 0.488
F 0.472 0.196 0.152
F 0.726 0.385 0.167
F 0.407 0.534 0.530
F 0.384 0.536 0.318
F 0.283 0.395 0.772
F 0.473 0.742 0.362
F 0.345 0.972 0.297
F 0.849 0.343 0.803
F 0.803 0.013 0.282
F 0.394 0.296 0.958
F 0.673 0.833 0.182
F 0.237 0.173 0.828
F 0.928 0.782 0.349
F 0.698 0.109 0.868
F 0.157 0.103 0.479
F 0.061 0.224 0.298
F 0.556 0.625 0.108
F 0.761 0.126 0.590
F 0.018 0.691 0.071
F 0.423 0.005 0.688
F 0.140 0.875 0.141
F 0.814 0.030 0.067
F 0.863 0.588 0.262
F 0.327 0.242 0.615
Ca has 6 to 8 F at 2.16–2.66 Å (uncounted ones from 2.61); Sc has 6 or 7 F at 1.93–2.24 Å; Cr has 6 F at 1.86–1.98 Å; S–S contacts of 2.04–2.09 Å.
By those neighbours, the Ca polyhedra share corners and edges with one another and form a three-dimensional network; the Sc polyhedra share corners and edges with one another and form chains; the Cr polyhedra share corners with one another and form chains. All the bonds between cations and anions together form isolated groups and a three-dimensional network.

F2-5, an ordering of polymorph F2, as relaxed in r²SCAN+rVV10 with no U, in fractional coordinates:
P1; a 6.149, b 11.293, c 11.835, α 80.3, β 81.8, γ 82.5
Ca 0.881 0.824 0.028
Ca 0.632 0.185 0.015
Ca 0.568 0.332 0.730
Ca 0.135 0.689 0.285
Ca 0.641 0.590 0.424
Ca 0.158 0.416 0.565
Sc 0.383 0.015 0.863
Sc 0.070 0.050 0.169
Sc 0.903 0.222 0.441
Sc 0.449 0.356 0.275
Cr 0.456 0.094 0.537
Cr 0.934 0.524 0.118
Cr 0.086 0.316 0.909
Cr 0.567 0.894 0.318
S 0.990 0.767 0.580
S 0.430 0.663 0.881
S 0.658 0.733 0.620
S 0.127 0.668 0.828
S 0.060 0.832 0.716
S 0.657 0.593 0.758
F 0.989 0.227 0.058
F 0.340 0.061 0.034
F 0.021 0.462 0.974
F 0.516 0.949 0.470
F 0.558 0.191 0.393
F 0.180 0.422 0.187
F 0.715 0.377 0.382
F 0.176 0.327 0.404
F 0.161 0.904 0.910
F 0.631 0.902 0.909
F 0.868 0.307 0.590
F 0.993 0.565 0.458
F 0.466 0.230 0.180
F 0.704 0.415 0.157
F 0.477 0.479 0.577
F 0.390 0.527 0.324
F 0.178 0.397 0.757
F 0.387 0.761 0.376
F 0.313 0.000 0.274
F 0.794 0.327 0.872
F 0.772 0.011 0.268
F 0.381 0.320 0.930
F 0.611 0.840 0.176
F 0.154 0.169 0.846
F 0.804 0.779 0.365
F 0.602 0.142 0.830
F 0.160 0.108 0.506
F 0.999 0.176 0.285
F 0.738 0.641 0.045
F 0.757 0.091 0.556
F 0.126 0.650 0.096
F 0.400 0.010 0.691
F 0.102 0.868 0.170
F 0.872 0.026 0.048
F 0.845 0.588 0.256
F 0.401 0.242 0.604
Ca has 6 to 8 S/F at 2.16–3.15 Å (uncounted ones from 3.13); Sc has 6 or 7 F at 1.93–2.35 Å; Cr has 6 F at 1.85–1.97 Å; S–S contacts of 2.00–2.12 Å.
By those neighbours, the Ca polyhedra share corners, edges and faces with one another and form sheets; the Sc polyhedra share corners and edges with one another and form chains; the Cr polyhedra share corners with one another and form isolated groups. All the bonds between cations and anions together form isolated groups and a three-dimensional network.

A calculation below may use another cell or other axes, or relax the structure again.

## Magnetism of Ca3Sc2Cr2S3F18, polymorph F2

These runs look for the magnetic ground state. They fix a Hubbard U, try several fillings of the open shells, and go on to compare spin orders where there are any to compare.

Starting structure, polymorph F2 (state F2-1), as r²SCAN+rVV10 relaxed it
atoms  volume (Å³ an atom)
56     14.278

Our DFT code, linear response in r²SCAN+U, polymorph F2, in a first state, with U in = Cr 4.0 eV, cell repeated 1×1×1
Crystal: 56 atoms, lattice volume = 799.586 Å³
Cr (atom 52 and its equivalents): n₀ = 3.9595, χ₀ = -0.1590 eV⁻¹, χ = -0.1065 eV⁻¹, U = 3.102 eV
Cr (atom 53 and its equivalents): n₀ = 3.9447, χ₀ = -0.1614 eV⁻¹, χ = -0.1075 eV⁻¹, U = 3.106 eV
Cr (atom 54 and its equivalents): n₀ = 3.9600, χ₀ = -0.1588 eV⁻¹, χ = -0.1067 eV⁻¹, U = 3.075 eV
Cr (atom 55 and its equivalents): n₀ = 3.9552, χ₀ = -0.1605 eV⁻¹, χ = -0.1069 eV⁻¹, U = 3.127 eV

Our DFT code, linear response in r²SCAN+U, polymorph F2, in the lowest state of the search below, with U in = Cr 3.1 eV, cell repeated 1×1×1
Crystal: 56 atoms, lattice volume = 799.586 Å³
Cr (atom 52 and its equivalents): n₀ = 3.9844, χ₀ = -0.1649 eV⁻¹, χ = -0.1091 eV⁻¹, U = 3.103 eV
Cr (atom 53 and its equivalents): n₀ = 3.9696, χ₀ = -0.1673 eV⁻¹, χ = -0.1101 eV⁻¹, U = 3.104 eV
Cr (atom 54 and its equivalents): n₀ = 3.9846, χ₀ = -0.1646 eV⁻¹, χ = -0.1093 eV⁻¹, U = 3.071 eV
Cr (atom 55 and its equivalents): n₀ = 3.9802, χ₀ = -0.1664 eV⁻¹, χ = -0.1094 eV⁻¹, U = 3.126 eV

U by element, polymorph F2. The U used comes from the state before the last search, as the mean over that element's sites, and the last column is how far it moves when recalculated in that search's lowest state
element  U used (eV)  from             change (eV)
Cr       3.1          linear response  0.0

Occupation-matrix control in r²SCAN+U, polymorph F2, Cr with 0 electrons: 1 of 1 starts converged (the shell has 1 high-spin filling), and the lowest 1 are listed. Heights are counted from the state that the search began with, which lies below them all
start           above lowest (eV an ion)  gap (eV)  moments (μB)
↑ none, ↓ none  0.9650                    2.58      Cr |m| 0.80 to 2.38

Our DFT code, U-ramping in r²SCAN+U, polymorph F2 (some columns)
ramp step   1: up U = 0.0000 eV  F+E_penalty+E_count = -67695.70110953 eV  (n_scf = 29, accepted)
ramp step   2: up U = 0.2500 eV  F+E_penalty+E_count = -67695.19551702 eV  (n_scf = 11, accepted)
ramp step   3: up U = 0.5000 eV  F+E_penalty+E_count = -67694.69310296 eV  (n_scf = 11, accepted)
ramp step   4: up U = 1.0000 eV  F+E_penalty+E_count = -67693.69769092 eV  (n_scf = 12, accepted)
ramp step   5: up U = 1.5000 eV  F+E_penalty+E_count = -67692.71466446 eV  (n_scf = 12, accepted)
ramp step   6: up U = 2.2500 eV  F+E_penalty+E_count = -67691.26298189 eV  (n_scf = 13, accepted)
ramp step   7: up U = 3.0000 eV  F+E_penalty+E_count = -67689.83832389 eV  (n_scf = 14, accepted)
ramp step   8: up U = 3.1000 eV  F+E_penalty+E_count = -67689.65039065 eV  (n_scf = 10, accepted)

The routes to the ground state at that U, polymorph F2. Each is named for its start, which the run is free to leave. The fillings tried have the nominal charge's count of electrons, or one within an electron of it. Where none of them beat the state that the search began with, an element's lowest filling is that state's
route                          E (eV)        gap (eV)  moments (μB)
lowest of all                  -67689.65039  2.396     Cr +2.39,+2.40,+2.37,+2.41
each element's lowest filling  -67689.65038  2.404     Cr +2.39,+2.40,+2.37,+2.41
Our code's search              -67689.65039  2.397     Cr +2.39,+2.40,+2.37,+2.41
U-ramping                      -67689.65039  2.396     Cr +2.39,+2.40,+2.37,+2.41

Unlike fillings after relaxation of the cell and atoms in r²SCAN+U+D4, polymorph F2. The spin orders are calculated on filling 1
state      atoms  volume (Å³ an atom)  space group  E (eV)        gap (eV)  moments (μB)
filling 1  56     14.483               P1           -67693.04152  2.27      Cr +2.40,+2.41,+2.39,+2.42
filling 2  56     14.471               P1           -67689.17253  2.459     Cr +2.40,+0.80,+0.80,+0.81

The same in HSE06+D4, polymorph F2
state      E (eV)        gap (eV)  moments (μB)
filling 1  -67553.57842  3.211     Cr +2.40,+2.42,+2.39,+2.42
filling 2  -67550.12216  3.309     Cr +2.40,+0.80,+0.80,+0.81

The primitive cell to which the supercells and wavevectors below refer, and its spins, polymorph F2
a =   5.6787  -0.0062   0.0093  (Å; length 5.679)
b =   1.8166  11.3378   0.0074  (Å; length 11.482)
c =   1.9189   0.8674  12.5978  (Å; length 12.773)
element  fractional position   moment (μB)
Cr       0.8963 0.8597 0.0553  +2.40
Cr       0.0946 0.3194 0.8889  +2.41
Cr       0.6409 0.8833 0.3244  +2.39
Cr       0.6029 0.1629 0.0108  +2.42

The order that is called the lowest from here on, polymorph F2
uuuddddu in 101/011/002

Our DFT code, HSE06, polymorph F2, the lowest order, run in supercell 101/011/002
Crystal: 112 atoms, lattice volume = 1622.049 Å³
Magnetization: 0.0000 μB (448.0000 up, 448.0000 down)
Absolute magnetization: 25.1466 μB (∫|ρ↑−ρ↓|, with the PAW one-centre terms)
E sigma→0 (E₀):  -135092.315671 eV

Our DFT code, HSE06, polymorph F2, a rival (uuuu in 100/010/001), run in supercell 101/011/002
Crystal: 112 atoms, lattice volume = 1622.049 Å³
Magnetization: 24.0000 μB (460.0000 up, 436.0000 down)
Absolute magnetization: 25.1855 μB (∫|ρ↑−ρ↓|, with the PAW one-centre terms)
E sigma→0 (E₀):  -135092.311071 eV

That rival above the lowest order, polymorph F2. It is the closest among the orders that fit one supercell with the lowest, kept their moments before the hybrid and differ from it in the fitted pairs' alignments. The hybrid's difference is rounded to a hundredth of a meV
functional  meV a primitive cell
r²SCAN+U    0.055
HSE06       2.300
other orders that lie below that rival in r²SCAN+U and weren't run in HSE06: 1, the nearest within 0.001 meV of the lowest

No Monte Carlo for polymorph F2, as the fit doesn't determine the couplings: it misses an order that is left out by over two fifths of the rms energy
range of the orders' energies, a spin, over k_B (K): 13.9

The lowest order after its own relaxation in r²SCAN+U+D4, polymorph F2. A supercell has its own k-mesh, so this energy doesn't compare with the primitive cell's
state         atoms  volume (Å³ an atom)  space group  E (eV)         gap (eV)  moments (μB)
lowest order  112    14.481               P1           -135386.08721  2.329     Cr +2.40,+2.41,+2.39,-2.42,-2.40,-2.41,-2.39,+2.42



Our DFT code, the lowest of the runs with spin–orbit coupling, polymorph F2. Fully relativistic potentials give this energy a zero of its own.
r²SCAN+U gives a shell that isn't half full too little orbital moment, in an f shell by several times, so its orbital and total moments here are unreliable
Magnetization: |M| = 0.0000 μB,  M = (-0.0000, +0.0000, +0.0000) μB
E sigma→0 (E₀):  -135352.385033 eV
--- Hubbard shell moments (per corrected site; Tr N in electrons; μ in μ_B) ---
  shell 0 (Cr): Tr N=3.9743  μ_S=(+1.2265, +2.3030, +0.9861)  μ_L=(-0.0136, -0.0225, -0.0112)  μ=(+1.2129, +2.2806, +0.9749)
  shell 1 (Cr): Tr N=3.9613  μ_S=(+1.2289, +2.3079, +0.9881)  μ_L=(-0.0128, -0.0247, -0.0103)  μ=(+1.2161, +2.2832, +0.9778)
  shell 2 (Cr): Tr N=3.9739  μ_S=(+1.2247, +2.2997, +0.9845)  μ_L=(-0.0125, -0.0229, -0.0090)  μ=(+1.2122, +2.2768, +0.9754)
  shell 3 (Cr): Tr N=3.9722  μ_S=(-1.2307, -2.3111, -0.9893)  μ_L=(+0.0127, +0.0243, +0.0107)  μ=(-1.2181, -2.2868, -0.9786)
  shell 4 (Cr): Tr N=3.9743  μ_S=(-1.2265, -2.3030, -0.9861)  μ_L=(+0.0136, +0.0225, +0.0112)  μ=(-1.2129, -2.2806, -0.9749)
  (the other shells' lines are left out)

Our DFT code, high-frequency dielectric tensor by linear response in HSE06, polymorph F2, and the hybrid's share of exact exchange
  2.660   -0.022    0.006
 -0.022    2.346   -0.026
  0.006   -0.026    2.450
3 / trace = 3 / 7.456 = 0.402
Our DFT code warned that the k-mesh looks too coarse for this response.

### Limits

An order is the lowest only among the collinear ones that were tried, and on the one state of the open shells that they started from. Any temperature is for classical spins with fitted couplings. For an open f shell that isn't half filled, those leave out the shell's large anisotropy, and the temperature is no prediction.

## Charges and bonding of Ca3Sc2Cr2S3F18 in polymorph F2

Values are weighted means over 2 orderings of this polymorph, ordering F2-1 (P1) (76%) and ordering F2-5 (P1) (22%), which together stand for 99% of its weight at 300 K. Each one's share includes the orderings that it stands for, which have no DFT of their own.

Bader's analysis divides space at the surfaces across which the electron density has no gradient, so that each nucleus has a basin. The basins were found in the density of all electrons, rebuilt from the projector-augmented waves, with the weights of Yu and Trinkle in critic2. The smooth valence density was then added up in them, since a grid can't resolve the cusps at the nuclei.

### Ordering F2-1 (P1)

The cell has 56 atoms, and these vectors in Å, which fix the axes x, y and z and all fractional coordinates: a₁ = (5.6453, -0.0138, 0.0075); a₂ = (1.7905, 11.2835, -0.0019); a₃ = (1.9025, 0.8512, 12.5499). The density is that of r²SCAN+rVV10 in VASP at 600 eV, on a 3×2×2 mesh of k-points, and is tabulated on a grid of 90×180×192 points. A Hubbard U − J of 2.5 eV on the d shell of Cr is added, as calculated in VASP for this composition, chosen within the range tried to match HSE06's moment, and the structure is kept as it was relaxed, without a U and with the relaxation's own spins. The spins are in the lowest collinear order that was found for a cell of 56 atoms, with all parallel.

```
       N       E                     dE             d eps       ncg     rms          rms(c)
DAV:   1     0.119946325837E+05    0.11995E+05   -0.20864E+05  9696   0.201E+03
DAV:   2     0.231872074035E+04   -0.96759E+04   -0.93424E+04 12696   0.115E+03
DAV:   3    -0.184063932171E+03   -0.25028E+04   -0.23443E+04 17496   0.615E+02
DAV:   4    -0.681242923212E+03   -0.49718E+03   -0.48355E+03 17920   0.330E+02
DAV:   5    -0.755815218790E+03   -0.74572E+02   -0.73481E+02 17920   0.158E+02
DAV:   6    -0.769759672455E+03   -0.13944E+02   -0.13612E+02 17920   0.689E+01    0.637E+01
DAV:   7    -0.540970901177E+03    0.22879E+03   -0.16025E+02 16088   0.791E+01    0.425E+01
DAV:   8    -0.536275662803E+03    0.46952E+01   -0.16029E+02 17376   0.585E+01    0.441E+01
DAV:   9    -0.525553943559E+03    0.10722E+02   -0.19548E+01 17640   0.286E+01    0.279E+01
DAV:  10    -0.525298246152E+03    0.25570E+00   -0.17067E+01 17800   0.224E+01    0.220E+01
DAV:  11    -0.526165484021E+03   -0.86724E+00   -0.69428E+00 17560   0.138E+01    0.156E+01
DAV:  12    -0.526654295721E+03   -0.48881E+00   -0.34373E+00 16928   0.121E+01    0.419E+00
DAV:  13    -0.526813219497E+03   -0.15892E+00   -0.11242E+00 17416   0.708E+00    0.186E+00
DAV:  14    -0.526751828631E+03    0.61391E-01   -0.19954E-01 17608   0.432E+00    0.109E+00
DAV:  15    -0.526749073818E+03    0.27548E-02   -0.91162E-02 17272   0.220E+00    0.723E-01
DAV:  16    -0.526741650980E+03    0.74228E-02   -0.45603E-02 17376   0.168E+00    0.417E-01
DAV:  17    -0.526732893376E+03    0.87576E-02   -0.11968E-02 16680   0.111E+00    0.273E-01
DAV:  18    -0.526727894283E+03    0.49991E-02   -0.14738E-02 16840   0.681E-01    0.252E-01
DAV:  19    -0.526725838188E+03    0.20561E-02   -0.80280E-03 16680   0.632E-01    0.160E-01
DAV:  20    -0.526724787268E+03    0.10509E-02   -0.27461E-03 17400   0.392E-01    0.121E-01
DAV:  21    -0.526724496271E+03    0.29100E-03   -0.17402E-03 17400   0.275E-01    0.928E-02
DAV:  22    -0.526724206271E+03    0.29000E-03   -0.43188E-04 14920   0.227E-01    0.501E-02
DAV:  23    -0.526724129530E+03    0.76740E-04   -0.47442E-04 14488   0.155E-01    0.292E-02
DAV:  24    -0.526724133703E+03   -0.41730E-05   -0.24833E-04 14576   0.980E-02    0.232E-02
DAV:  25    -0.526724114222E+03    0.19481E-04   -0.12710E-05  7360   0.674E-02    0.143E-02
DAV:  26    -0.526724103454E+03    0.10768E-04   -0.33837E-05  7840   0.523E-02
   1 F= -.52672410E+03 E0= -.52672410E+03  d E =-.102472E-31  mag=    12.0001
```

This is critic2's table, with the atoms in order of atomic number. Volumes are in bohr³, each of 0.14818 Å³. The last column has the valence electrons in each basin, and the columns cp, ncp and mult, which label the sites, aren't used. Nor are Pop and Lap, the sums of the whole density and its Laplacian, which the cusps spoil.

```
* Integrated atomic properties
# Integrable properties 1 to 4
# Id   cp   ncp   Name  Z   mult     Volume            Pop             Lap          electrons
  1    1    1      F    9   --   9.65448004E+01  9.72506573E+00  5.69818258E-02  7.74259496E+00
  2    2    2      F    9   --   8.76414563E+01  9.73566510E+00  2.41851911E-01  7.76165680E+00
  3    3    3      F    9   --   1.08566091E+02  9.71907174E+00 -7.88180384E-02  7.75519506E+00
  4    4    4      F    9   --   9.60624716E+01  9.71646309E+00 -2.21622063E-01  7.74862017E+00
  5    5    5      F    9   --   9.43592336E+01  9.77095439E+00  3.46177598E-01  7.77612929E+00
  6    6    6      F    9   --   1.11948932E+02  9.80066644E+00  2.29637353E-02  7.78633333E+00
  7    7    7      F    9   --   8.64952632E+01  9.76372090E+00  4.14119363E-01  7.77420284E+00
  8    8    8      F    9   --   8.63330954E+01  9.74581953E+00 -2.69169011E-01  7.78838002E+00
  9    9    9      F    9   --   9.39639493E+01  9.77209732E+00  2.97953785E-02  7.75864334E+00
  10   10   10     F    9   --   9.95625320E+01  9.73404124E+00 -2.38813799E-01  7.75956688E+00
  11   11   11     F    9   --   9.20630574E+01  9.78596672E+00 -3.40993566E-02  7.80500035E+00
  12   12   12     F    9   --   9.52174446E+01  9.74906425E+00 -2.48464970E-01  7.77487047E+00
  13   13   13     F    9   --   1.01272651E+02  9.73547384E+00 -7.44776203E-02  7.76073682E+00
  14   14   14     F    9   --   1.06742502E+02  9.73021227E+00  1.01681082E-01  7.76104204E+00
  15   15   15     F    9   --   1.01318181E+02  9.75178228E+00 -1.00395670E-01  7.78096560E+00
  16   16   16     F    9   --   8.91735776E+01  9.76287009E+00 -8.82368722E-02  7.79938063E+00
  17   17   17     F    9   --   9.49660556E+01  9.77626879E+00  1.77963986E-02  7.77657383E+00
  18   18   18     F    9   --   9.63879866E+01  9.70639912E+00  2.37464218E-01  7.77924139E+00
  19   19   19     F    9   --   1.04222460E+02  9.94297979E+00 -1.80277471E-01  7.75183346E+00
  20   20   20     F    9   --   1.03117689E+02  9.73818817E+00 -1.71006555E-01  7.76500860E+00
  21   21   21     F    9   --   9.81846937E+01  9.71282236E+00  1.21092758E-01  7.74716235E+00
  22   22   22     F    9   --   1.02802513E+02  9.71858614E+00 -1.82976899E-01  7.73849520E+00
  23   23   23     F    9   --   8.52426589E+01  9.73950300E+00 -2.06251392E-01  7.73410834E+00
  24   24   24     F    9   --   9.56464887E+01  9.80049618E+00 -5.12183510E-02  7.76809507E+00
  25   25   25     F    9   --   1.01208566E+02  9.77246859E+00  9.41990056E-02  7.76780205E+00
  26   26   26     F    9   --   1.01406205E+02  9.74661815E+00 -2.39345405E-01  7.78105029E+00
  27   27   27     F    9   --   1.05284225E+02  9.75504373E+00  2.79590443E-02  7.74761888E+00
  28   28   28     F    9   --   1.01747497E+02  9.76613183E+00 -3.59573049E-02  7.79648319E+00
  29   29   29     F    9   --   1.12373770E+02  9.75410759E+00 -5.01526850E-02  7.77772937E+00
  30   30   30     F    9   --   1.01661938E+02  9.74966422E+00  2.51707339E-01  7.78944053E+00
  31   31   31     F    9   --   9.13612711E+01  9.72174698E+00  8.43525085E-03  7.77804861E+00
  32   32   32     F    9   --   1.12883347E+02  9.96278234E+00  3.71398951E-02  7.79187989E+00
  33   33   33     F    9   --   9.05677802E+01  9.74409913E+00 -3.46683150E-01  7.77327864E+00
  34   34   34     F    9   --   8.29189556E+01  9.71708245E+00 -1.95609227E-01  7.74167263E+00
  35   35   35     F    9   --   8.77812813E+01  9.79700912E+00 -6.89643882E-02  7.79235040E+00
  36   36   36     F    9   --   9.47957489E+01  9.77298582E+00  5.62911859E-02  7.80752367E+00
  37   37   37     S    16  --   1.76549870E+02  1.62116949E+01  1.34798538E-01  5.94652743E+00
  38   38   38     S    16  --   1.78147811E+02  1.56665280E+01  7.40996504E-02  5.96617508E+00
  39   39   39     S    16  --   1.42973575E+02  1.57910922E+01 -3.30659872E-01  5.97086541E+00
  40   40   40     S    16  --   1.49907104E+02  1.57339606E+01 -1.01993946E-01  5.96144533E+00
  41   41   41     S    16  --   1.66864377E+02  1.57082390E+01  2.74522947E-02  6.03762947E+00
  42   42   42     S    16  --   1.51045724E+02  1.58820841E+01 -1.07536904E-01  6.02940870E+00
  43   43   43     Ca   20  --   8.35646808E+01  1.76869428E+01 -5.99156042E-03  8.30238580E+00
  44   44   44     Ca   20  --   8.36563375E+01  1.93952951E+01  7.35789510E-01  8.29105637E+00
  45   45   45     Ca   20  --   7.95779736E+01  1.80448346E+01 -1.50040551E-01  8.30726015E+00
  46   46   46     Ca   20  --   8.04061749E+01  1.76254181E+01 -1.55450034E-01  8.28633132E+00
  47   47   47     Ca   20  --   8.02909255E+01  1.78536617E+01  4.21047836E-02  8.28370398E+00
  48   48   48     Ca   20  --   8.39364674E+01  1.78632943E+01  9.01749361E-02  8.29878779E+00
  49   49   49     Sc   21  --   5.69747761E+01  1.84565093E+01 -4.91228426E-02  8.75390527E+00
  50   50   50     Sc   21  --   5.78785848E+01  1.80738835E+01  2.15028091E-01  8.75377563E+00
  51   51   51     Sc   21  --   5.46358085E+01  1.96265518E+01 -2.64161875E-01  8.74414938E+00
  52   52   52     Sc   21  --   5.61928974E+01  1.96505261E+01  2.57506423E-02  8.74802321E+00
  53   53   53     Cr   24  --   4.97956222E+01  2.09438229E+01  3.19473523E-03  1.18944696E+01
  54   54   54     Cr   24  --   5.10346373E+01  2.15081528E+01  3.06867389E-01  1.18922233E+01
  55   55   55     Cr   24  --   4.99078040E+01  2.16783351E+01  3.19532134E-01  1.18959969E+01
  56   56   56     Cr   24  --   5.07082015E+01  2.18702729E+01  2.07049122E-01  1.18971751E+01
------------------------------------------------------------------------------------------------
  Sum                            5.39587572E+03  7.16665018E+02 -8.01558819E-12  4.48000010E+02
```

critic2 took 8.9 s, reading the grids included, with 16 threads (AMD EPYC).

The basins hold 448.000 of the cell's 448 valence electrons, and fill 799.59 of its 799.59 Å³. An atom's charge is the valence count that the calculation gives it, less the electrons N in its basin. Its radius is that of a sphere of the basin's volume.

The moments are sums of VASP's spin density in soft-edged spheres round the atoms, as large as can be without overlapping (radii Cr 0.84 Å). They miss the spin between the spheres, so they can lie below VASP's projected moments.

| Site | Atoms | Fractional position | Valence | N | Charge (e) | Volume (Å³) | Radius (Å) | Moment in a sphere (μB) |
| --- | --- | --- | --- | --- | --- | --- | --- | --- |
| Ca1 | 1 | 0.428 0.969 0.864 | 10 | 8.302 | +1.698 | 12.38 | 1.44 | 0.00 |
| Ca2 | 1 | 0.123 0.074 0.187 | 10 | 8.291 | +1.709 | 12.40 | 1.44 | 0.00 |
| Ca3 | 1 | 0.600 0.246 0.732 | 10 | 8.307 | +1.693 | 11.79 | 1.41 | 0.00 |
| Ca4 | 1 | 0.227 0.692 0.225 | 10 | 8.286 | +1.714 | 11.91 | 1.42 | 0.00 |
| Ca5 | 1 | 0.397 0.343 0.275 | 10 | 8.284 | +1.716 | 11.90 | 1.42 | 0.00 |
| Ca6 | 1 | 0.119 0.434 0.602 | 10 | 8.299 | +1.701 | 12.44 | 1.44 | 0.00 |
| Sc1 | 1 | 0.455 0.085 0.544 | 11 | 8.754 | +2.246 | 8.44 | 1.26 | 0.00 |
| Sc2 | 1 | 0.872 0.524 0.111 | 11 | 8.754 | +2.246 | 8.58 | 1.27 | 0.00 |
| Sc3 | 1 | 0.902 0.244 0.452 | 11 | 8.744 | +2.256 | 8.10 | 1.25 | 0.00 |
| Sc4 | 1 | 0.641 0.573 0.406 | 11 | 8.748 | +2.252 | 8.33 | 1.26 | 0.00 |
| Cr1 | 1 | 0.896 0.859 0.056 | 14 | 11.895 | +2.105 | 7.38 | 1.21 | +2.39 |
| Cr2 | 1 | 0.096 0.318 0.889 | 14 | 11.892 | +2.108 | 7.56 | 1.22 | +2.39 |
| Cr3 | 1 | 0.640 0.883 0.324 | 14 | 11.896 | +2.104 | 7.40 | 1.21 | +2.38 |
| Cr4 | 1 | 0.604 0.162 0.011 | 14 | 11.897 | +2.103 | 7.51 | 1.22 | +2.39 |
| S1 | 1 | 0.957 0.789 0.592 | 6 | 5.947 | +0.053 | 26.16 | 1.84 | 0.00 |
| S2 | 1 | 0.416 0.664 0.850 | 6 | 5.966 | +0.034 | 26.40 | 1.85 | 0.00 |
| S3 | 1 | 0.608 0.746 0.606 | 6 | 5.971 | +0.029 | 21.19 | 1.72 | 0.00 |
| S4 | 1 | 0.064 0.671 0.825 | 6 | 5.961 | +0.039 | 22.21 | 1.74 | 0.00 |
| S5 | 1 | 0.972 0.834 0.742 | 6 | 6.038 | -0.038 | 24.73 | 1.81 | 0.00 |
| S6 | 1 | 0.607 0.599 0.710 | 6 | 6.029 | -0.029 | 22.38 | 1.75 | 0.00 |
| F1 | 1 | 0.893 0.238 0.001 | 7 | 7.743 | -0.743 | 14.31 | 1.51 | +0.02 |
| F2 | 1 | 0.351 0.069 0.021 | 7 | 7.762 | -0.762 | 12.99 | 1.46 | +0.01 |
| F3 | 1 | 0.974 0.461 0.961 | 7 | 7.755 | -0.755 | 16.09 | 1.57 | +0.02 |
| F4 | 1 | 0.578 0.937 0.467 | 7 | 7.749 | -0.749 | 14.23 | 1.50 | +0.01 |
| F5 | 1 | 0.600 0.185 0.413 | 7 | 7.776 | -0.776 | 13.98 | 1.49 | 0.00 |
| F6 | 1 | 0.195 0.456 0.151 | 7 | 7.786 | -0.786 | 16.59 | 1.58 | 0.00 |
| F7 | 1 | 0.715 0.393 0.386 | 7 | 7.774 | -0.774 | 12.82 | 1.45 | 0.00 |
| F8 | 1 | 0.173 0.343 0.441 | 7 | 7.788 | -0.788 | 12.79 | 1.45 | 0.00 |
| F9 | 1 | 0.109 0.893 0.933 | 7 | 7.759 | -0.759 | 13.92 | 1.49 | +0.02 |
| F10 | 1 | 0.655 0.854 0.971 | 7 | 7.760 | -0.760 | 14.75 | 1.52 | +0.03 |
| F11 | 1 | 0.804 0.337 0.589 | 7 | 7.805 | -0.805 | 13.64 | 1.48 | 0.00 |
| F12 | 1 | 0.912 0.554 0.488 | 7 | 7.775 | -0.775 | 14.11 | 1.50 | 0.00 |
| F13 | 1 | 0.472 0.196 0.152 | 7 | 7.761 | -0.761 | 15.01 | 1.53 | +0.02 |
| F14 | 1 | 0.726 0.385 0.167 | 7 | 7.761 | -0.761 | 15.82 | 1.56 | 0.00 |
| F15 | 1 | 0.407 0.534 0.530 | 7 | 7.781 | -0.781 | 15.01 | 1.53 | 0.00 |
| F16 | 1 | 0.384 0.536 0.318 | 7 | 7.799 | -0.799 | 13.21 | 1.47 | 0.00 |
| F17 | 1 | 0.283 0.395 0.772 | 7 | 7.777 | -0.777 | 14.07 | 1.50 | +0.01 |
| F18 | 1 | 0.473 0.742 0.362 | 7 | 7.779 | -0.779 | 14.28 | 1.51 | +0.01 |
| F19 | 1 | 0.345 0.972 0.297 | 7 | 7.752 | -0.752 | 15.44 | 1.54 | +0.02 |
| F20 | 1 | 0.849 0.343 0.803 | 7 | 7.765 | -0.765 | 15.28 | 1.54 | +0.02 |
| F21 | 1 | 0.803 0.013 0.282 | 7 | 7.747 | -0.747 | 14.55 | 1.51 | +0.02 |
| F22 | 1 | 0.394 0.296 0.958 | 7 | 7.739 | -0.739 | 15.23 | 1.54 | +0.02 |
| F23 | 1 | 0.673 0.833 0.182 | 7 | 7.734 | -0.734 | 12.63 | 1.44 | +0.02 |
| F24 | 1 | 0.237 0.173 0.828 | 7 | 7.768 | -0.768 | 14.17 | 1.50 | +0.02 |
| F25 | 1 | 0.928 0.782 0.349 | 7 | 7.768 | -0.768 | 15.00 | 1.53 | +0.02 |
| F26 | 1 | 0.698 0.109 0.868 | 7 | 7.781 | -0.781 | 15.03 | 1.53 | +0.01 |
| F27 | 1 | 0.157 0.103 0.479 | 7 | 7.748 | -0.748 | 15.60 | 1.55 | 0.00 |
| F28 | 1 | 0.061 0.224 0.298 | 7 | 7.796 | -0.796 | 15.08 | 1.53 | 0.00 |
| F29 | 1 | 0.556 0.625 0.108 | 7 | 7.778 | -0.778 | 16.65 | 1.58 | 0.00 |
| F30 | 1 | 0.761 0.126 0.590 | 7 | 7.789 | -0.789 | 15.06 | 1.53 | 0.00 |
| F31 | 1 | 0.018 0.691 0.071 | 7 | 7.778 | -0.778 | 13.54 | 1.48 | +0.01 |
| F32 | 1 | 0.423 0.005 0.688 | 7 | 7.792 | -0.792 | 16.73 | 1.59 | 0.00 |
| F33 | 1 | 0.140 0.875 0.141 | 7 | 7.773 | -0.773 | 13.42 | 1.47 | +0.01 |
| F34 | 1 | 0.814 0.030 0.067 | 7 | 7.742 | -0.742 | 12.29 | 1.43 | +0.01 |
| F35 | 1 | 0.863 0.588 0.262 | 7 | 7.792 | -0.792 | 13.01 | 1.46 | 0.00 |
| F36 | 1 | 0.327 0.242 0.615 | 7 | 7.808 | -0.808 | 14.05 | 1.50 | 0.00 |

For an error bar the charges were found again in r²SCAN+U with lighter settings: 500 eV, a 2×1×1 mesh, a grid of 72×144×150 points and no rVV10.

```
* Integrated atomic properties
# Integrable properties 1 to 4
# Id   cp   ncp   Name  Z   mult     Volume            Pop             Lap          electrons
  1    1    1      F    9   --   9.65223831E+01  9.67301344E+00 -3.50575439E-02  7.74186881E+00
  2    2    2      F    9   --   8.74911049E+01  9.94852669E+00  1.27983669E-01  7.76047305E+00
  3    3    3      F    9   --   1.07858729E+02  9.73643937E+00  6.41581335E-02  7.75404409E+00
  4    4    4      F    9   --   9.56919891E+01  9.80830744E+00 -1.02403884E-01  7.74676753E+00
  5    5    5      F    9   --   9.43437917E+01  9.79966655E+00 -5.68113004E-02  7.77678573E+00
  6    6    6      F    9   --   1.11769705E+02  9.76355454E+00 -4.53060293E-04  7.78605677E+00
  7    7    7      F    9   --   8.66102501E+01  9.71082626E+00 -7.95459638E-02  7.77565669E+00
  8    8    8      F    9   --   8.61022123E+01  9.69193749E+00 -1.03631227E-01  7.78827520E+00
  9    9    9      F    9   --   9.39365100E+01  9.76032104E+00  1.97211881E-01  7.75744124E+00
  10   10   10     F    9   --   9.95738096E+01  9.81095824E+00 -2.22225398E-01  7.75955280E+00
  11   11   11     F    9   --   9.20468012E+01  9.70001291E+00  1.57106238E-01  7.80644976E+00
  12   12   12     F    9   --   9.51692248E+01  9.77082843E+00  5.70024398E-02  7.77468137E+00
  13   13   13     F    9   --   1.00992531E+02  1.00145918E+01 -2.97079992E-01  7.75822819E+00
  14   14   14     F    9   --   1.06912496E+02  9.71561901E+00 -2.06337920E-01  7.76113725E+00
  15   15   15     F    9   --   1.01247016E+02  9.69700042E+00 -1.54236553E-01  7.78062146E+00
  16   16   16     F    9   --   8.90255629E+01  9.77162459E+00 -7.80584521E-02  7.79991850E+00
  17   17   17     F    9   --   9.49814640E+01  9.77039944E+00  2.26984138E-01  7.77597502E+00
  18   18   18     F    9   --   9.63974018E+01  9.80709275E+00  3.62944245E-01  7.77987101E+00
  19   19   19     F    9   --   1.04279107E+02  9.74389714E+00 -1.20250553E-01  7.75162450E+00
  20   20   20     F    9   --   1.03135401E+02  9.65635310E+00  1.79498908E-01  7.76480382E+00
  21   21   21     F    9   --   9.81481848E+01  9.73886115E+00  1.44542605E-01  7.74650700E+00
  22   22   22     F    9   --   1.02352476E+02  9.61676783E+00  1.84082659E-02  7.73796733E+00
  23   23   23     F    9   --   8.51933704E+01  9.67893456E+00  3.12325260E-01  7.73243399E+00
  24   24   24     F    9   --   9.56275953E+01  9.97287835E+00 -7.55336684E-02  7.76785653E+00
  25   25   25     F    9   --   1.01592985E+02  9.67246099E+00  2.45915846E-01  7.76792384E+00
  26   26   26     F    9   --   1.01312045E+02  9.77903614E+00  4.45995322E-02  7.78054329E+00
  27   27   27     F    9   --   1.05109477E+02  9.83694121E+00 -4.00100534E-02  7.74775465E+00
  28   28   28     F    9   --   1.01379377E+02  9.70294887E+00 -2.57687652E-01  7.79573461E+00
  29   29   29     F    9   --   1.12206182E+02  1.00510554E+01  8.60953871E-03  7.77773231E+00
  30   30   30     F    9   --   1.01604813E+02  9.73519803E+00  6.48759526E-02  7.79074096E+00
  31   31   31     F    9   --   9.13389319E+01  9.65466366E+00  6.20531677E-02  7.77830646E+00
  32   32   32     F    9   --   1.13117155E+02  9.72125217E+00 -9.26114625E-02  7.79325348E+00
  33   33   33     F    9   --   9.03857973E+01  1.01453496E+01  5.82076928E-01  7.77238121E+00
  34   34   34     F    9   --   8.29054719E+01  9.71735577E+00 -1.12074927E-01  7.74086809E+00
  35   35   35     F    9   --   8.76758416E+01  9.79805932E+00  1.01732115E-01  7.79252751E+00
  36   36   36     F    9   --   9.46419446E+01  9.74588346E+00  1.28017913E-01  7.80821224E+00
  37   37   37     S    16  --   1.76295421E+02  1.57894454E+01 -4.86000842E-02  5.94613846E+00
  38   38   38     S    16  --   1.78663034E+02  1.54074534E+01  4.62381593E-02  5.96621866E+00
  39   39   39     S    16  --   1.42784984E+02  1.57184472E+01 -8.46110885E-02  5.97019523E+00
  40   40   40     S    16  --   1.49943427E+02  1.53504398E+01 -4.05776625E-01  5.96395819E+00
  41   41   41     S    16  --   1.67020872E+02  1.64924162E+01 -3.46585823E-01  6.03722930E+00
  42   42   42     S    16  --   1.51026377E+02  1.54059269E+01  1.02988095E-01  6.03138245E+00
  43   43   43     Ca   20  --   8.37156129E+01  1.72270682E+01 -1.32501534E-01  8.30150781E+00
  44   44   44     Ca   20  --   8.40136072E+01  1.82221714E+01 -2.72277041E-01  8.29071215E+00
  45   45   45     Ca   20  --   7.98199425E+01  1.79363136E+01  6.52742672E-02  8.30698307E+00
  46   46   46     Ca   20  --   8.06223710E+01  1.77603654E+01  1.24568865E-01  8.28643182E+00
  47   47   47     Ca   20  --   8.06753730E+01  1.74453069E+01 -7.99400137E-03  8.28430967E+00
  48   48   48     Ca   20  --   8.41334518E+01  1.73234481E+01 -2.83459006E-02  8.29815696E+00
  49   49   49     Sc   21  --   5.70546924E+01  1.79136461E+01 -1.62156520E-01  8.75222843E+00
  50   50   50     Sc   21  --   5.80533639E+01  1.76041896E+01 -3.00903785E-02  8.75299008E+00
  51   51   51     Sc   21  --   5.46840415E+01  1.99524211E+01  5.03328100E-01  8.74107046E+00
  52   52   52     Sc   21  --   5.63513281E+01  1.82806391E+01  1.53482222E-01  8.74702722E+00
  53   53   53     Cr   24  --   4.98792605E+01  2.05561948E+01 -2.68164917E-01  1.18978218E+01
  54   54   54     Cr   24  --   5.10915351E+01  2.12817300E+01 -3.08335029E-01  1.18943574E+01
  55   55   55     Cr   24  --   4.99820531E+01  2.14628738E+01 -1.18160210E-01  1.18996973E+01
  56   56   56     Cr   24  --   5.07960208E+01  2.06072364E+01  1.60931753E-01  1.19002974E+01
  57    --   --    ??   --  --   1.56701273E-01  1.04752569E-04 -1.20220849E-02  1.03631155E-04
  58    --   --    ??   --  --   4.33111941E-01  2.09451573E-04  1.67726096E-02  2.07258482E-04
------------------------------------------------------------------------------------------------
  Sum                            5.39587572E+03  7.09656665E+02  1.93128499E-12  4.48000001E+02
```

critic2 took 4.8 s, reading the grids included, with 16 threads (AMD EPYC).

Then they were found with those settings in the hybrid HSE06, with no U.

```
       N       E                     dE             d eps       ncg     rms          rms(c)
DAV:   1    -0.477375991211E+03   -0.47738E+03   -0.56559E+00  3632   0.171E+01    0.251E+00
DAV:   2    -0.477474290720E+03   -0.98300E-01   -0.74827E-01  4184   0.542E+00    0.257E+00
DAV:   3    -0.477470428159E+03    0.38626E-02   -0.95065E-02  4176   0.190E+00    0.209E+00
DAV:   4    -0.477464959810E+03    0.54683E-02   -0.16346E-02  3488   0.797E-01    0.157E+00
DAV:   5    -0.477461924305E+03    0.30355E-02   -0.21977E-03  1632   0.465E-01    0.119E+00
DAV:   6    -0.477460447592E+03    0.14767E-02   -0.29152E-03  1736   0.410E-01    0.880E-01
DAV:   7    -0.477459734892E+03    0.71270E-03   -0.16377E-03  1536   0.418E-01    0.657E-01
DAV:   8    -0.477459429553E+03    0.30534E-03   -0.18093E-03  1544   0.396E-01    0.486E-01
DAV:   9    -0.477459318442E+03    0.11111E-03   -0.14178E-03  1488   0.398E-01    0.359E-01
DAV:  10    -0.477459307166E+03    0.11276E-04   -0.12706E-03  1440   0.363E-01    0.264E-01
DAV:  11    -0.477459347046E+03   -0.39880E-04   -0.11297E-03  1416   0.357E-01    0.194E-01
DAV:  12    -0.477459407298E+03   -0.60252E-04   -0.99072E-04  1392   0.320E-01    0.141E-01
DAV:  13    -0.477459473620E+03   -0.66322E-04   -0.86119E-04  1352   0.311E-01    0.102E-01
DAV:  14    -0.477459537129E+03   -0.63509E-04   -0.74028E-04  1320   0.277E-01
   1 F= -.47745954E+03 E0= -.47745954E+03  d E =-.135721E-31  mag=    12.0000
```

```
* Integrated atomic properties
# Integrable properties 1 to 4
# Id   cp   ncp   Name  Z   mult     Volume            Pop             Lap          electrons
  1    1    1      F    9   --   9.63714538E+01  9.67388935E+00 -3.89801701E-02  7.74268838E+00
  2    2    2      F    9   --   8.75262567E+01  9.95182902E+00  1.14544712E-01  7.76359968E+00
  3    3    3      F    9   --   1.07952736E+02  9.74500080E+00  5.90124305E-02  7.76241441E+00
  4    4    4      F    9   --   9.57853036E+01  9.81907848E+00 -5.02484380E-02  7.75770936E+00
  5    5    5      F    9   --   9.45479274E+01  9.81417535E+00  3.07200512E-02  7.79186546E+00
  6    6    6      F    9   --   1.12039321E+02  9.77825174E+00 -9.44667920E-03  7.80108699E+00
  7    7    7      F    9   --   8.67556131E+01  9.72572871E+00 -8.17035697E-02  7.79053131E+00
  8    8    8      F    9   --   8.62572467E+01  9.70590994E+00 -5.81917460E-02  7.80215964E+00
  9    9    9      F    9   --   9.39350684E+01  9.76601497E+00  2.21156819E-01  7.76233893E+00
  10   10   10     F    9   --   9.96005530E+01  9.81558203E+00 -2.20227372E-01  7.76336767E+00
  11   11   11     F    9   --   9.22003722E+01  9.71284180E+00  1.53974828E-01  7.81886607E+00
  12   12   12     F    9   --   9.54494663E+01  9.78790618E+00  6.03367918E-02  7.79126324E+00
  13   13   13     F    9   --   1.00952703E+02  1.00169099E+01 -2.92317308E-01  7.76121476E+00
  14   14   14     F    9   --   1.07179515E+02  9.73177154E+00 -2.00262294E-01  7.77775856E+00
  15   15   15     F    9   --   1.01497817E+02  9.71367536E+00 -1.52416328E-01  7.79673859E+00
  16   16   16     F    9   --   8.91398896E+01  9.78403834E+00 -7.14516679E-02  7.81233587E+00
  17   17   17     F    9   --   9.49546512E+01  9.77483755E+00  2.00686512E-01  7.77974677E+00
  18   18   18     F    9   --   9.64685433E+01  9.81551271E+00  3.55545579E-01  7.78844029E+00
  19   19   19     F    9   --   1.04298064E+02  9.74857835E+00 -1.08125286E-01  7.75677343E+00
  20   20   20     F    9   --   1.03067389E+02  9.65985302E+00  1.65366496E-01  7.76756813E+00
  21   21   21     F    9   --   9.81021104E+01  9.74217217E+00  1.47046007E-01  7.75031137E+00
  22   22   22     F    9   --   1.02423345E+02  9.61822583E+00  1.28687492E-02  7.73907264E+00
  23   23   23     F    9   --   8.51175831E+01  9.67976962E+00  3.18882224E-01  7.73305095E+00
  24   24   24     F    9   --   9.56624517E+01  9.97632558E+00 -7.29201721E-02  7.77059983E+00
  25   25   25     F    9   --   1.01660585E+02  9.67771647E+00  2.03412594E-01  7.77317099E+00
  26   26   26     F    9   --   1.01451008E+02  9.78385608E+00  3.29349800E-02  7.78477458E+00
  27   27   27     F    9   --   1.05465733E+02  9.85400094E+00 -2.89364490E-02  7.76531852E+00
  28   28   28     F    9   --   1.01526682E+02  9.71584493E+00 -2.33118079E-01  7.80950174E+00
  29   29   29     F    9   --   1.12516491E+02  1.00669152E+01  8.05339870E-03  7.79355670E+00
  30   30   30     F    9   --   1.01904042E+02  9.74978473E+00  3.18757485E-02  7.80535601E+00
  31   31   31     F    9   --   9.13527089E+01  9.66105012E+00  5.82354585E-02  7.78441525E+00
  32   32   32     F    9   --   1.13389564E+02  9.73695646E+00 -1.00118886E-01  7.80852043E+00
  33   33   33     F    9   --   9.04257025E+01  1.01493354E+01  5.54870284E-01  7.77626532E+00
  34   34   34     F    9   --   8.27853886E+01  9.71788044E+00 -1.07857520E-01  7.74116073E+00
  35   35   35     F    9   --   8.78544921E+01  9.81143747E+00  1.07591530E-01  7.80593642E+00
  36   36   36     F    9   --   9.48309831E+01  9.75824528E+00  1.33344540E-01  7.82017355E+00
  37   37   37     S    16  --   1.76186847E+02  1.57851921E+01 -3.15953697E-02  5.94156219E+00
  38   38   38     S    16  --   1.78633679E+02  1.54041725E+01  2.74395823E-02  5.96234544E+00
  39   39   39     S    16  --   1.42613448E+02  1.57156435E+01 -8.94882439E-02  5.96681451E+00
  40   40   40     S    16  --   1.49808200E+02  1.53474649E+01 -3.96623229E-01  5.96036666E+00
  41   41   41     S    16  --   1.66962040E+02  1.64931823E+01 -3.49025105E-01  6.03734511E+00
  42   42   42     S    16  --   1.50936870E+02  1.54071125E+01  1.20892086E-01  6.03200740E+00
  43   43   43     Ca   20  --   8.34158581E+01  1.72093834E+01 -1.23722687E-01  8.28400515E+00
  44   44   44     Ca   20  --   8.38221839E+01  1.82036321E+01 -2.57459236E-01  8.27356307E+00
  45   45   45     Ca   20  --   7.95371718E+01  1.79177873E+01  6.99496490E-02  8.28862850E+00
  46   46   46     Ca   20  --   8.03773226E+01  1.77427669E+01  1.27373751E-01  8.26961017E+00
  47   47   47     Ca   20  --   8.03882041E+01  1.74280821E+01 -1.41890829E-03  8.26821683E+00
  48   48   48     Ca   20  --   8.39059834E+01  1.73058924E+01 -2.30044077E-02  8.28099672E+00
  49   49   49     Sc   21  --   5.64042510E+01  1.78619771E+01 -1.63625830E-01  8.70132995E+00
  50   50   50     Sc   21  --   5.74016013E+01  1.75519474E+01 -1.47423966E-02  8.70149147E+00
  51   51   51     Sc   21  --   5.41521656E+01  1.99009294E+01  3.25456796E-01  8.69007379E+00
  52   52   52     Sc   21  --   5.57902415E+01  1.82283747E+01  1.31622457E-01  8.69533561E+00
  53   53   53     Cr   24  --   5.00642616E+01  2.05573115E+01 -2.62507943E-01  1.18988334E+01
  54   54   54     Cr   24  --   5.12755183E+01  2.12829269E+01 -2.83168813E-01  1.18953800E+01
  55   55   55     Cr   24  --   5.01576649E+01  2.14633418E+01 -1.15767658E-01  1.19008873E+01
  56   56   56     Cr   24  --   5.09901641E+01  2.06081136E+01  1.57954449E-01  1.19012636E+01
  57    --   --    ??   --  --   1.53841194E-01  9.35307875E-05 -1.23946163E-02  9.41907094E-05
  58    --   --    ??   --  --   4.49442627E-01  1.95978263E-04  1.97179056E-02  1.97423368E-04
------------------------------------------------------------------------------------------------
  Sum                            5.39587572E+03  7.09656426E+02 -2.11166848E-12  4.48000001E+02
```

The error bar is the root of the sum of the squares of the two changes in each element's mean. It covers the settings and the choice between these two functionals, and not the choice of how to divide space.

| Element | First run (e) | Lighter settings (e) | HSE06 (e) | ± |
| --- | --- | --- | --- | --- |
| Ca | +1.705 | +1.705 | +1.722 | 0.017 |
| Sc | +2.250 | +2.252 | +2.303 | 0.051 |
| Cr | +2.105 | +2.102 | +2.101 | 0.003 |
| S | +0.015 | +0.014 | +0.017 | 0.003 |
| F | -0.771 | -0.770 | -0.779 | 0.009 |

Hirshfeld's rule divides space otherwise. It shares the density at each point among the atoms in proportion to their free, neutral densities, and usually gives smaller charges. Here it was applied to the smooth valence density of the first run.

```
* Integrated atomic properties
# Integrable properties 1 to 4
# Id   cp   ncp   Name  Z   mult     Volume            Pop             Lap          electrons
  1    1    1      F    9   --   6.14089213E+01  9.19829490E+00 -2.14111509E+00  7.21700407E+00
  2    2    2      F    9   --   5.78510490E+01  9.18843201E+00 -2.28034859E+00  7.21539683E+00
  3    3    3      F    9   --   6.72221775E+01  9.20694123E+00 -2.10840029E+00  7.24377552E+00
  4    4    4      F    9   --   6.16695027E+01  9.19767793E+00 -2.18252444E+00  7.23056229E+00
  5    5    5      F    9   --   5.84740638E+01  9.19019240E+00 -2.44528715E+00  7.19585173E+00
  6    6    6      F    9   --   6.65485216E+01  9.26085416E+00 -2.23746384E+00  7.24679916E+00
  7    7    7      F    9   --   5.54521715E+01  9.18263458E+00 -2.48308096E+00  7.19356020E+00
  8    8    8      F    9   --   5.61251105E+01  9.17301446E+00 -2.43325871E+00  7.21598041E+00
  9    9    9      F    9   --   6.15275927E+01  9.27364551E+00 -2.08579001E+00  7.26096828E+00
  10   10   10     F    9   --   6.61258316E+01  9.24340974E+00 -1.99581096E+00  7.26980599E+00
  11   11   11     F    9   --   5.75079999E+01  9.20452533E+00 -2.44996705E+00  7.22395173E+00
  12   12   12     F    9   --   6.20804354E+01  9.22913955E+00 -2.18885011E+00  7.25512046E+00
  13   13   13     F    9   --   6.21355475E+01  9.19407919E+00 -2.23494476E+00  7.22031958E+00
  14   14   14     F    9   --   6.48406640E+01  9.21127983E+00 -2.16900120E+00  7.24224252E+00
  15   15   15     F    9   --   6.36160485E+01  9.23054891E+00 -2.18936753E+00  7.25985370E+00
  16   16   16     F    9   --   5.69417553E+01  9.18709367E+00 -2.43885510E+00  7.22400737E+00
  17   17   17     F    9   --   6.21243557E+01  9.23744815E+00 -2.22552764E+00  7.23857907E+00
  18   18   18     F    9   --   6.15357763E+01  9.14180486E+00 -2.32641927E+00  7.21553108E+00
  19   19   19     F    9   --   6.54607465E+01  9.44392557E+00 -2.06079837E+00  7.25370465E+00
  20   20   20     F    9   --   6.47610392E+01  9.21509482E+00 -2.13707560E+00  7.24276421E+00
  21   21   21     F    9   --   6.30986417E+01  9.21526928E+00 -2.04619618E+00  7.25057448E+00
  22   22   22     F    9   --   6.57557883E+01  9.19284852E+00 -2.12842040E+00  7.21394172E+00
  23   23   23     F    9   --   5.71916382E+01  9.20131599E+00 -2.21887296E+00  7.19734444E+00
  24   24   24     F    9   --   6.09795066E+01  9.25896001E+00 -2.24227100E+00  7.22750884E+00
  25   25   25     F    9   --   6.57873137E+01  9.26436867E+00 -2.07006235E+00  7.26065588E+00
  26   26   26     F    9   --   6.26005610E+01  9.19208101E+00 -2.28258556E+00  7.22735553E+00
  27   27   27     F    9   --   6.42049657E+01  9.22061774E+00 -2.24619040E+00  7.21347885E+00
  28   28   28     F    9   --   6.09594522E+01  9.19597374E+00 -2.39013723E+00  7.22674292E+00
  29   29   29     F    9   --   6.88993769E+01  9.24096638E+00 -2.11928771E+00  7.26483252E+00
  30   30   30     F    9   --   6.14800386E+01  9.18114567E+00 -2.37756944E+00  7.22138792E+00
  31   31   31     F    9   --   5.95768800E+01  9.15907371E+00 -2.33580949E+00  7.21628305E+00
  32   32   32     F    9   --   6.68314795E+01  9.43169734E+00 -2.20344952E+00  7.26102283E+00
  33   33   33     F    9   --   5.90176865E+01  9.19325134E+00 -2.28319401E+00  7.22341465E+00
  34   34   34     F    9   --   5.57953979E+01  9.16983389E+00 -2.27152380E+00  7.19579129E+00
  35   35   35     F    9   --   5.60040999E+01  9.20359463E+00 -2.51683164E+00  7.19947286E+00
  36   36   36     F    9   --   5.78599001E+01  9.18519254E+00 -2.46979720E+00  7.22016819E+00
  37   37   37     S    16  --   1.61055087E+02  1.61582685E+01 -5.51116440E-02  5.89393722E+00
  38   38   38     S    16  --   1.59482340E+02  1.55866248E+01 -1.06636845E-01  5.88737501E+00
  39   39   39     S    16  --   1.36465917E+02  1.57261627E+01  3.80930418E-02  5.90765179E+00
  40   40   40     S    16  --   1.42581266E+02  1.56974010E+01  2.31177216E-02  5.92589633E+00
  41   41   41     S    16  --   1.47128548E+02  1.55751473E+01 -1.61096816E-01  5.90614515E+00
  42   42   42     S    16  --   1.38817297E+02  1.57477856E+01 -1.51429732E-01  5.89693997E+00
  43   43   43     Ca   20  --   2.02046612E+02  1.90286367E+01  5.36394160E+00  9.64120468E+00
  44   44   44     Ca   20  --   1.93598368E+02  2.06923853E+01  5.74393120E+00  9.58758842E+00
  45   45   45     Ca   20  --   1.82058839E+02  1.93499032E+01  5.57529249E+00  9.61153224E+00
  46   46   46     Ca   20  --   1.81199594E+02  1.89457529E+01  5.76115284E+00  9.60575983E+00
  47   47   47     Ca   20  --   1.82004244E+02  1.91442178E+01  5.65320156E+00  9.57330668E+00
  48   48   48     Ca   20  --   1.87581443E+02  1.91746846E+01  5.29373216E+00  9.60755545E+00
  49   49   49     Sc   21  --   1.78687293E+02  2.00824639E+01  6.61875633E+00  1.03784869E+01
  50   50   50     Sc   21  --   1.86285030E+02  1.97088927E+01  6.68905065E+00  1.03877494E+01
  51   51   51     Sc   21  --   1.47569425E+02  2.12583568E+01  6.74645277E+00  1.03746819E+01
  52   52   52     Sc   21  --   1.53931985E+02  2.13105179E+01  6.64881919E+00  1.04059027E+01
  53   53   53     Cr   24  --   1.17985723E+02  2.23430106E+01  5.34805035E+00  1.32887897E+01
  54   54   54     Cr   24  --   1.30924701E+02  2.28967595E+01  5.32422704E+00  1.32765300E+01
  55   55   55     Cr   24  --   1.25656732E+02  2.30820316E+01  5.39480965E+00  1.32949056E+01
  56   56   56     Cr   24  --   1.21363237E+02  2.32397873E+01  5.26773201E+00  1.32623165E+01
------------------------------------------------------------------------------------------------
  Sum                            5.39587572E+03  7.16665018E+02  2.09068318E-11  4.48000010E+02
```

critic2 took 16.3 s, reading the grids included, with 16 threads (AMD EPYC).

| Element | Valence | Mean N | Hirshfeld charge (e) | Bader charge (e) |
| --- | --- | --- | --- | --- |
| Ca | 10 | 9.604 | +0.396 | +1.705 |
| Sc | 11 | 10.387 | +0.613 | +2.250 |
| Cr | 14 | 13.281 | +0.719 | +2.105 |
| S | 6 | 5.903 | +0.097 | +0.015 |
| F | 7 | 7.230 | -0.230 | -0.771 |

The nominal charges are oxidation states that were assumed with the composition, and not calculated, so they need not be this structure's. Against them the mean Bader charges are Ca +1.71 for +2 (85%), Sc +2.25 for +3 (75%), Cr +2.11 for +6 (35%), S +0.01 for -2 (the opposite sign) and F -0.77 for -1 (77%).

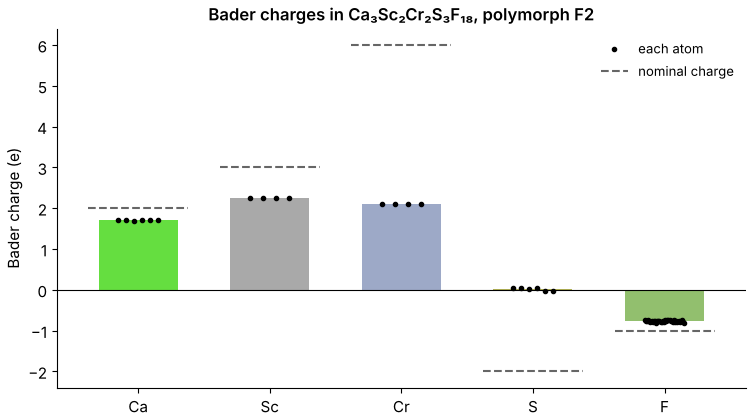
Ordering F2-1 (P1). The Bader charge of each atom (dots) and each element's mean (bars), with the assumed nominal charges (dashed).

Neighbours are pairs with no third atom in the sphere that they span, and within 1.2 times either atom's nearest distance, with each distance scaled by the two covalent radii. A contact with under a fifth of the density of the densest one between the same elements is left out, as is one whose line dips twice. Along each pair's straight line the density of all electrons was interpolated, and its least value found. That lies close to the bond critical point of an unbent bond. It is low where closed shells touch, and higher where electrons are shared. Its place divides the distance into two radii.

| Pair | Distance (Å) | In the cell | Least density (e/Å³) | First radius (Å) | Second radius (Å) |
| --- | --- | --- | --- | --- | --- |
| S1–S5 | 2.036 | 1 | 1.077 | 1.02 | 1.02 |
| S3–S6 | 2.043 | 1 | 1.066 | 1.02 | 1.02 |
| S2–S4 | 2.049 | 1 | 1.051 | 1.02 | 1.02 |
| S2–S6 | 2.066 | 1 | 1.022 | 1.03 | 1.03 |
| S1–S3 | 2.086 | 1 | 0.988 | 1.04 | 1.04 |
| S4–S5 | 2.087 | 1 | 0.987 | 1.04 | 1.04 |
| Cr3–F21 | 1.858 | 1 | 0.709 | 0.91 | 0.95 |
| Cr1–F10 | 1.868 | 1 | 0.692 | 0.92 | 0.95 |
| Cr1–F9 | 1.869 | 1 | 0.681 | 0.92 | 0.95 |
| Cr3–F19 | 1.872 | 1 | 0.681 | 0.92 | 0.95 |
| Cr2–F20 | 1.877 | 1 | 0.672 | 0.92 | 0.96 |
| Cr4–F13 | 1.884 | 1 | 0.668 | 0.92 | 0.96 |
| Cr4–F2 | 1.892 | 1 | 0.647 | 0.93 | 0.96 |
| Cr3–F25 | 1.893 | 1 | 0.650 | 0.93 | 0.97 |
| Cr2–F24 | 1.900 | 1 | 0.636 | 0.93 | 0.97 |
| Cr1–F23 | 1.915 | 1 | 0.586 | 0.94 | 0.98 |
| Cr1–F33 | 1.915 | 1 | 0.607 | 0.94 | 0.98 |
| Cr4–F34 | 1.921 | 1 | 0.574 | 0.94 | 0.98 |
| Cr2–F17 | 1.924 | 1 | 0.589 | 0.94 | 0.98 |
| Cr2–F3 | 1.924 | 1 | 0.575 | 0.94 | 0.98 |
| Cr3–F23 | 1.925 | 1 | 0.564 | 0.94 | 0.98 |
| Cr4–F22 | 1.926 | 1 | 0.572 | 0.94 | 0.98 |
| Cr3–F4 | 1.931 | 1 | 0.548 | 0.95 | 0.98 |
| Cr4–F26 | 1.938 | 1 | 0.566 | 0.95 | 0.99 |
| Cr2–F1 | 1.943 | 1 | 0.539 | 0.95 | 0.99 |
| Cr1–F31 | 1.944 | 1 | 0.546 | 0.95 | 0.99 |
| Cr1–F34 | 1.950 | 1 | 0.520 | 0.96 | 0.99 |
| Cr4–F1 | 1.952 | 1 | 0.529 | 0.96 | 1.00 |
| Cr2–F22 | 1.976 | 1 | 0.493 | 0.97 | 1.01 |
| Cr3–F18 | 1.981 | 1 | 0.485 | 0.97 | 1.01 |
| Sc2–F14 | 1.929 | 1 | 0.679 | 0.98 | 0.95 |
| Sc4–F12 | 1.953 | 1 | 0.637 | 1.00 | 0.96 |
| Sc1–F27 | 1.958 | 1 | 0.616 | 1.00 | 0.96 |
| Sc4–F15 | 1.962 | 1 | 0.619 | 1.00 | 0.96 |
| Sc2–F29 | 1.969 | 1 | 0.614 | 1.00 | 0.96 |
| Sc1–F32 | 1.972 | 1 | 0.601 | 1.01 | 0.97 |
| Sc2–F6 | 1.993 | 1 | 0.575 | 1.02 | 0.98 |
| Sc1–F4 | 2.003 | 1 | 0.539 | 1.02 | 0.98 |
| Sc3–F8 | 2.023 | 1 | 0.533 | 1.03 | 0.99 |
| Sc1–F30 | 2.034 | 1 | 0.514 | 1.04 | 1.00 |
| Sc3–F27 | 2.034 | 1 | 0.501 | 1.04 | 1.00 |
| Sc3–F7 | 2.036 | 1 | 0.501 | 1.04 | 1.00 |
| Sc3–F28 | 2.046 | 1 | 0.497 | 1.02 | 1.02 |
| Sc4–F7 | 2.060 | 1 | 0.466 | 1.03 | 1.03 |
| Sc2–F3 | 2.063 | 1 | 0.454 | 1.05 | 1.01 |
| Sc3–F5 | 2.065 | 1 | 0.470 | 1.03 | 1.03 |
| Sc1–F36 | 2.067 | 1 | 0.467 | 1.05 | 1.01 |
| Sc4–F16 | 2.067 | 1 | 0.469 | 1.05 | 1.01 |
| Sc4–F35 | 2.068 | 1 | 0.458 | 1.05 | 1.01 |
| Sc1–F5 | 2.069 | 1 | 0.464 | 1.06 | 1.01 |
| Sc3–F11 | 2.087 | 1 | 0.443 | 1.04 | 1.04 |
| Sc4–F18 | 2.087 | 1 | 0.435 | 1.04 | 1.04 |
| Sc2–F35 | 2.106 | 1 | 0.412 | 1.05 | 1.05 |
| Sc2–F31 | 2.177 | 1 | 0.338 | 1.09 | 1.09 |
| Sc3–F30 | 2.242 | 1 | 0.289 | 1.12 | 1.12 |
| Ca1–F9 | 2.159 | 1 | 0.358 | 1.10 | 1.06 |
| Ca2–F19 | 2.163 | 1 | 0.355 | 1.10 | 1.06 |
| Ca6–F15 | 2.176 | 1 | 0.347 | 1.11 | 1.07 |
| Ca2–F21 | 2.188 | 1 | 0.334 | 1.12 | 1.07 |
| Ca4–F16 | 2.195 | 1 | 0.336 | 1.12 | 1.08 |
| Ca1–F10 | 2.221 | 1 | 0.307 | 1.13 | 1.09 |
| Ca5–F14 | 2.232 | 1 | 0.299 | 1.14 | 1.09 |
| Ca6–F12 | 2.235 | 1 | 0.297 | 1.14 | 1.10 |
| Ca1–F32 | 2.238 | 1 | 0.294 | 1.14 | 1.10 |
| Ca3–F20 | 2.249 | 1 | 0.284 | 1.15 | 1.10 |
| Ca3–F11 | 2.263 | 1 | 0.280 | 1.15 | 1.11 |
| Ca6–F11 | 2.266 | 1 | 0.277 | 1.16 | 1.11 |
| Ca2–F28 | 2.268 | 1 | 0.274 | 1.16 | 1.11 |
| Ca5–F6 | 2.277 | 1 | 0.266 | 1.16 | 1.12 |
| Ca4–F29 | 2.282 | 1 | 0.265 | 1.16 | 1.12 |
| Ca4–F33 | 2.287 | 1 | 0.264 | 1.17 | 1.12 |
| Ca5–F8 | 2.292 | 1 | 0.257 | 1.17 | 1.12 |
| Ca3–F26 | 2.296 | 1 | 0.257 | 1.17 | 1.13 |
| Ca2–F2 | 2.306 | 1 | 0.246 | 1.18 | 1.13 |
| Ca3–F17 | 2.306 | 1 | 0.253 | 1.18 | 1.13 |
| Ca3–F36 | 2.308 | 1 | 0.253 | 1.18 | 1.13 |
| Ca5–F16 | 2.313 | 1 | 0.241 | 1.18 | 1.13 |
| Ca4–F25 | 2.315 | 1 | 0.244 | 1.18 | 1.13 |
| Ca6–F36 | 2.327 | 1 | 0.233 | 1.19 | 1.14 |
| Ca6–F8 | 2.330 | 1 | 0.232 | 1.19 | 1.14 |
| Ca1–F2 | 2.337 | 1 | 0.227 | 1.19 | 1.15 |
| Ca5–F13 | 2.344 | 1 | 0.217 | 1.20 | 1.15 |
| Ca3–F30 | 2.356 | 1 | 0.221 | 1.20 | 1.15 |
| Ca2–F33 | 2.374 | 1 | 0.205 | 1.21 | 1.16 |
| Ca1–F26 | 2.383 | 1 | 0.207 | 1.22 | 1.17 |
| Ca4–F31 | 2.441 | 1 | 0.176 | 1.22 | 1.22 |
| Ca1–F24 | 2.444 | 1 | 0.169 | 1.25 | 1.20 |
| Ca3–F24 | 2.445 | 1 | 0.179 | 1.22 | 1.22 |
| Ca6–F17 | 2.455 | 1 | 0.170 | 1.25 | 1.20 |
| Ca5–F28 | 2.465 | 1 | 0.166 | 1.23 | 1.23 |
| Ca4–F35 | 2.491 | 1 | 0.151 | 1.25 | 1.25 |
| Ca4–F18 | 2.540 | 1 | 0.133 | 1.27 | 1.27 |
| Ca2–F13 | 2.548 | 1 | 0.134 | 1.27 | 1.27 |
| Ca5–F7 | 2.605 | 1 | 0.111 | 1.30 | 1.30 |
| Ca2–F34 | 2.615 | 1 | 0.107 | 1.31 | 1.31 |
| Ca5–F5 | 2.656 | 1 | 0.097 | 1.33 | 1.33 |

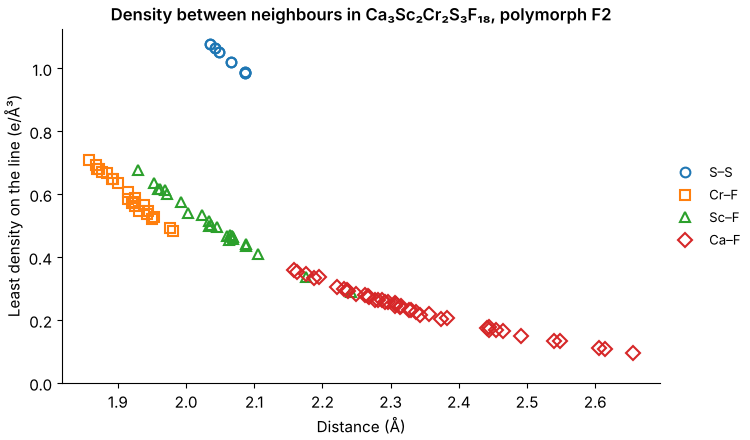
Ordering F2-1 (P1). The least electron density on the straight line between each pair of neighbours, against their distance.

This is the density in e/Å³ along the densest contact of each pair of elements, against the share of the way from the first atom to the second.

| Share | S–S, 2.04 Å | Cr–F, 1.86 Å | Sc–F, 1.93 Å | Ca–F, 2.16 Å |
| --- | --- | --- | --- | --- |
| 0.15 | 15.7 | 17.1 | 13.3 | 8.89 |
| 0.20 | 4.06 | 11.8 | 7.71 | 5.56 |
| 0.25 | 1.78 | 7.36 | 5.72 | 3.99 |
| 0.30 | 1.38 | 3.98 | 3.68 | 2.46 |
| 0.35 | 1.25 | 2.08 | 2.18 | 1.39 |
| 0.40 | 1.16 | 1.16 | 1.28 | 0.776 |
| 0.45 | 1.1 | 0.784 | 0.832 | 0.47 |
| 0.50 | 1.08 | 0.712 | 0.682 | 0.362 |
| 0.55 | 1.1 | 0.84 | 0.744 | 0.394 |
| 0.60 | 1.17 | 1.17 | 1.01 | 0.559 |
| 0.65 | 1.26 | 1.76 | 1.54 | 0.918 |
| 0.70 | 1.4 | 2.73 | 2.46 | 1.61 |
| 0.75 | 1.79 | 4.32 | 4 | 2.86 |
| 0.80 | 4.07 | 6.75 | 6.47 | 5.08 |
| 0.85 | 15.7 | 10 | 9.89 | 8.58 |

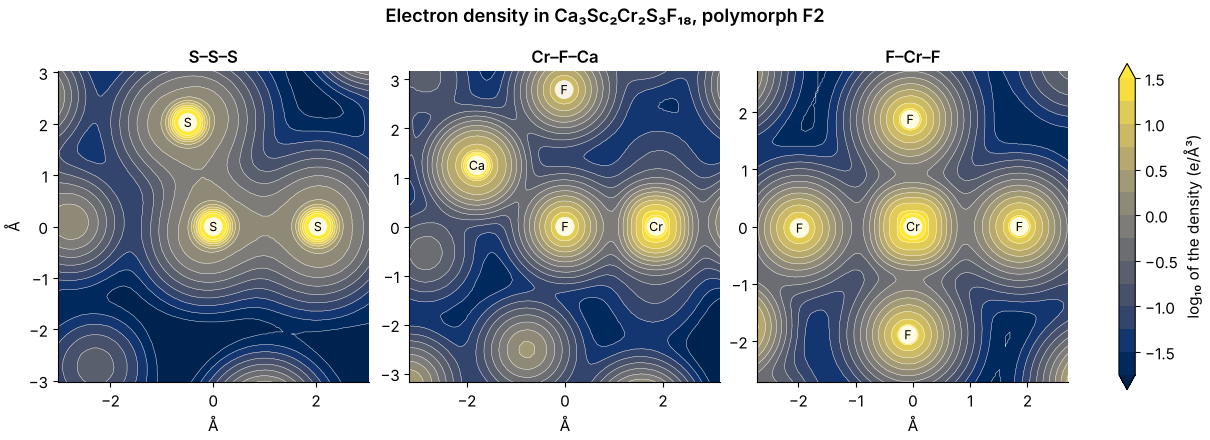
Ordering F2-1 (P1). The density of all electrons in planes through S–S–S, Cr–F–Ca and F–Cr–F, with contours a quarter of a decade apart. Atoms within 0.35 Å of a plane are labelled.

The electron localisation function, ELF, is near 1 where electrons pair, 0.5 in a uniform gas, and near 0 between closed shells. It was found from the smooth valence orbitals, as the mean of the two spins', on a grid of 36×70×80 points, so it is only qualitative near a nucleus, and means nothing inside the cores. These are its values along the same lines.

| Share | S–S | Cr–F | Sc–F | Ca–F |
| --- | --- | --- | --- | --- |
| 0.25 | 0.57 | 0.66 | 0.86 | 0.85 |
| 0.30 | 0.72 | 0.57 | 0.85 | 0.85 |
| 0.35 | 0.79 | 0.40 | 0.73 | 0.77 |
| 0.40 | 0.82 | 0.20 | 0.48 | 0.49 |
| 0.45 | 0.83 | 0.10 | 0.23 | 0.17 |
| 0.50 | 0.83 | 0.16 | 0.15 | 0.07 |
| 0.55 | 0.83 | 0.38 | 0.27 | 0.13 |
| 0.60 | 0.83 | 0.64 | 0.53 | 0.40 |
| 0.65 | 0.80 | 0.79 | 0.74 | 0.69 |
| 0.70 | 0.74 | 0.82 | 0.82 | 0.81 |
| 0.75 | 0.59 | 0.80 | 0.82 | 0.83 |

| Pair | Mean ELF where the density is least |
| --- | --- |
| S–S | 0.83 |
| Cr–F | 0.10 |
| Sc–F | 0.12 |
| Ca–F | 0.05 |

Its maxima above 0.6 that lie over 0.45 Å from every nucleus mark bonding pairs, lone pairs, or the closed outer shell of an anion or a cation. One this close to a heavy atom can lie inside its core. In a void with almost no density the function is unreliable. Those over 0.5 Å beyond the nearest atom's covalent radius aren't listed. This is the highest beside each site.

| Nearest site | ELF | Fractional position | Distance (Å) | Next nearest | Its distance (Å) |
| --- | --- | --- | --- | --- | --- |
| S3 | 0.96 | 0.500 0.800 0.638 | 0.88 | S6 | 2.42 |
| S4 | 0.96 | 0.000 0.686 0.888 | 0.84 | S2 | 2.31 |
| S1 | 0.96 | 0.056 0.729 0.588 | 0.81 | S5 | 2.35 |
| S2 | 0.96 | 0.444 0.743 0.850 | 0.94 | S4 | 2.49 |
| S5 | 0.96 | 0.083 0.871 0.738 | 0.81 | S1 | 2.39 |
| S6 | 0.96 | 0.528 0.557 0.688 | 0.81 | F15 | 2.26 |
| Sc2 | 0.88 | 0.833 0.529 0.150 | 0.52 | F35 | 1.67 |
| Sc4 | 0.88 | 0.639 0.614 0.425 | 0.55 | F18 | 1.80 |
| Sc1 | 0.88 | 0.389 0.057 0.562 | 0.54 | F32 | 1.68 |
| Sc3 | 0.88 | 0.972 0.243 0.475 | 0.53 | F8 | 1.72 |
| Ca1 | 0.88 | 0.333 0.000 0.850 | 0.63 | F24 | 1.98 |
| Ca2 | 0.88 | 0.056 0.114 0.162 | 0.64 | F28 | 2.22 |
| Ca3 | 0.88 | 0.694 0.214 0.725 | 0.59 | F30 | 2.03 |
| Ca4 | 0.87 | 0.306 0.714 0.238 | 0.59 | F18 | 2.04 |
| Ca6 | 0.87 | 0.083 0.486 0.612 | 0.62 | F12 | 2.02 |
| Ca5 | 0.87 | 0.472 0.314 0.300 | 0.60 | F5 | 2.09 |
| F22 | 0.86 | 0.389 0.329 0.988 | 0.55 | Cr4 | 2.12 |
| F23 | 0.86 | 0.583 0.829 0.175 | 0.54 | Cr3 | 2.13 |
| F1 | 0.85 | 0.889 0.257 0.038 | 0.52 | Cr4 | 2.16 |
| F17 | 0.85 | 0.333 0.429 0.788 | 0.58 | Cr2 | 2.18 |
| F34 | 0.85 | 0.861 0.043 0.100 | 0.57 | Ca2 | 2.06 |
| F18 | 0.85 | 0.389 0.757 0.388 | 0.54 | Cr3 | 2.20 |
| F31 | 0.85 | 0.111 0.686 0.050 | 0.55 | Cr1 | 2.16 |
| F24 | 0.85 | 0.167 0.171 0.800 | 0.58 | Cr2 | 2.06 |
| F26 | 0.85 | 0.806 0.100 0.862 | 0.60 | Cr4 | 2.17 |
| F10 | 0.85 | 0.583 0.829 0.988 | 0.54 | Cr1 | 2.17 |
| F21 | 0.85 | 0.750 0.057 0.288 | 0.55 | Cr3 | 2.16 |
| F25 | 0.85 | 0.972 0.800 0.375 | 0.51 | Cr3 | 2.13 |
| F33 | 0.85 | 0.222 0.871 0.112 | 0.54 | Cr1 | 2.10 |
| F3 | 0.85 | 0.000 0.500 0.938 | 0.54 | Cr2 | 2.18 |
| F20 | 0.85 | 0.778 0.371 0.825 | 0.54 | Cr2 | 2.07 |
| F30 | 0.85 | 0.833 0.086 0.588 | 0.57 | F27 | 2.14 |
| F19 | 0.85 | 0.306 0.986 0.338 | 0.55 | Cr3 | 2.05 |
| F9 | 0.85 | 0.083 0.871 0.900 | 0.55 | Cr1 | 2.10 |
| F13 | 0.85 | 0.444 0.243 0.162 | 0.56 | Ca5 | 1.87 |
| F2 | 0.85 | 0.361 0.029 0.050 | 0.57 | Ca2 | 2.09 |
| F4 | 0.85 | 0.639 0.900 0.488 | 0.57 | Cr3 | 2.10 |
| F5 | 0.85 | 0.556 0.200 0.375 | 0.58 | Ca5 | 2.14 |
| F7 | 0.85 | 0.639 0.386 0.362 | 0.58 | Ca5 | 2.03 |
| F27 | 0.85 | 0.139 0.057 0.475 | 0.56 | Sc1 | 2.18 |
| F6 | 0.85 | 0.250 0.443 0.112 | 0.56 | Sc2 | 2.20 |
| F11 | 0.85 | 0.806 0.386 0.588 | 0.55 | Ca6 | 1.97 |
| F14 | 0.85 | 0.778 0.343 0.175 | 0.54 | Sc2 | 2.27 |
| F8 | 0.84 | 0.167 0.371 0.475 | 0.55 | Ca6 | 1.79 |
| F12 | 0.84 | 0.972 0.586 0.475 | 0.53 | Sc4 | 2.21 |
| F28 | 0.84 | 0.000 0.257 0.275 | 0.56 | Sc3 | 2.23 |
| F29 | 0.84 | 0.556 0.657 0.075 | 0.53 | Sc2 | 2.23 |
| F35 | 0.84 | 0.944 0.557 0.275 | 0.57 | Sc4 | 2.20 |
| F16 | 0.84 | 0.333 0.500 0.338 | 0.56 | Ca5 | 1.99 |
| F15 | 0.84 | 0.417 0.557 0.562 | 0.53 | Sc4 | 2.20 |
| F36 | 0.84 | 0.250 0.271 0.600 | 0.55 | Ca6 | 1.89 |
| F32 | 0.84 | 0.333 0.000 0.712 | 0.56 | Ca1 | 2.06 |
| Cr3 | 0.79 | 0.667 0.843 0.312 | 0.49 | F25 | 1.64 |
| Cr2 | 0.79 | 0.111 0.314 0.850 | 0.50 | F17 | 1.61 |
| Cr1 | 0.79 | 0.833 0.829 0.062 | 0.53 | F10 | 1.63 |
| Cr4 | 0.79 | 0.583 0.129 0.038 | 0.50 | F2 | 1.62 |

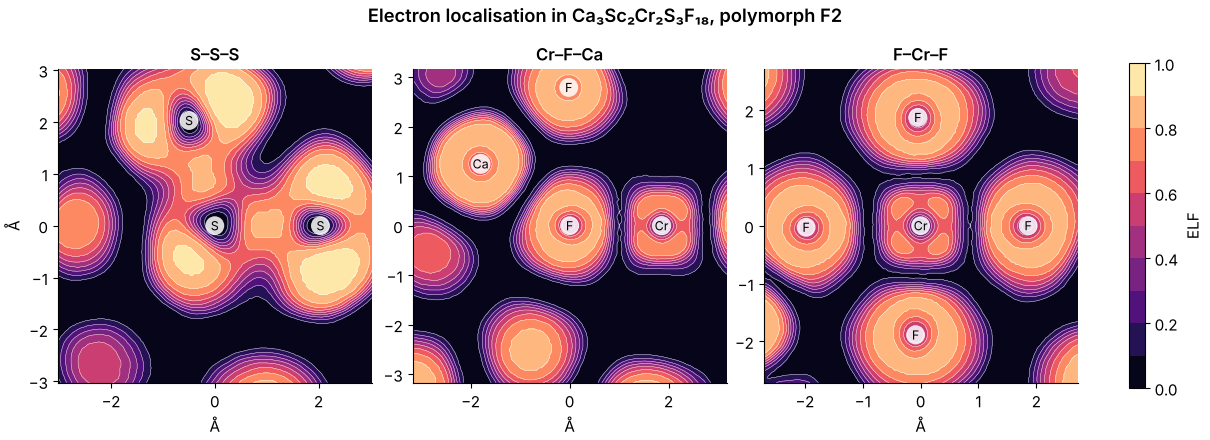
Ordering F2-1 (P1). The electron localisation function of the valence electrons in planes through S–S–S, Cr–F–Ca and F–Cr–F. Atoms within 0.35 Å of a plane are labelled, and values inside their cores mean nothing. Any specks or ragged edges where the density is low are numerical noise.

VASP averages an electron's electrostatic energy in the smooth density over a small sphere round each nucleus. Between atoms of one element, a lower energy tends to bind the core electrons more tightly. It isn't a core level, which also feels exchange and correlation, and the true shape of the atom's own shells inside its sphere. So calculated core levels can split by more or less. These are VASP's values in eV, with the atoms in order of atomic number.

```
 average (electrostatic) potential at core
       1-119.9901       2-119.7591       3-119.5725       4-119.6952       5-119.5065
       6-118.3186       7-119.2687       8-118.9156       9-119.1855      10-118.8563
      11-119.2579      12-118.6103      13-119.3128      14-118.5998      15-118.7401
      16-118.8044      17-119.5668      18-119.5908      19-118.5491      20-119.3981
      21-118.6131      22-119.9642      23-119.7021      24-119.2792      25-118.4993
      26-119.7864      27-119.5230      28-118.8784      29-118.2780      30-119.4637
      31-119.6500      32-119.1355      33-119.2518      34-120.2337      35-119.2551
      36-119.1854      37-142.2394      38-142.3913      39-142.2155      40-142.1927
      41-142.3442      42-142.3130      43 -99.7431      44 -99.4408      45 -99.8154
      46 -99.4758      47 -99.2737      48 -99.6193      49-104.9323      50-104.5156
      51-104.9819      52-104.6832      53-101.2838      54-101.6119      55-100.8744
      56-101.7612
```

| Site | Energy at the core (eV) | Below the element's mean (eV) | Madelung potential of the Bader charges (V) | Of the nominal charges (V) |
| --- | --- | --- | --- | --- |
| Ca1 | -99.743 | +0.18 | -15.20 | -18.44 |
| Ca2 | -99.441 | -0.12 | -16.16 | +6.01 |
| Ca3 | -99.815 | +0.25 | -14.65 | -14.59 |
| Ca4 | -99.476 | -0.09 | -16.08 | -8.24 |
| Ca5 | -99.274 | -0.29 | -16.66 | -10.16 |
| Ca6 | -99.619 | +0.06 | -15.58 | -33.12 |
| Sc1 | -104.932 | +0.15 | -21.38 | -33.11 |
| Sc2 | -104.516 | -0.26 | -22.23 | -21.27 |
| Sc3 | -104.982 | +0.20 | -21.58 | -27.28 |
| Sc4 | -104.683 | -0.10 | -22.05 | -35.29 |
| Cr1 | -101.284 | -0.10 | -22.00 | -33.40 |
| Cr2 | -101.612 | +0.23 | -21.46 | -35.68 |
| Cr3 | -100.874 | -0.51 | -22.60 | -37.96 |
| Cr4 | -101.761 | +0.38 | -21.07 | -21.08 |
| S1 | -142.239 | -0.04 | -2.50 | -28.24 |
| S2 | -142.391 | +0.11 | -2.25 | -23.23 |
| S3 | -142.215 | -0.07 | -1.93 | -30.26 |
| S4 | -142.193 | -0.09 | -2.21 | -25.75 |
| S5 | -142.344 | +0.06 | -1.07 | -27.02 |
| S6 | -142.313 | +0.03 | -1.26 | -30.25 |
| F1 | -119.990 | +0.76 | +10.27 | +50.72 |
| F2 | -119.759 | +0.53 | +10.65 | +46.48 |
| F3 | -119.573 | +0.34 | +9.55 | +21.82 |
| F4 | -119.695 | +0.47 | +9.56 | +12.29 |
| F5 | -119.507 | +0.28 | +10.29 | +18.83 |
| F6 | -118.319 | -0.91 | +8.55 | +21.22 |
| F7 | -119.269 | +0.04 | +10.09 | +13.82 |
| F8 | -118.916 | -0.31 | +9.84 | +11.20 |
| F9 | -119.186 | -0.04 | +9.27 | +19.00 |
| F10 | -118.856 | -0.37 | +9.05 | +22.41 |
| F11 | -119.258 | +0.03 | +10.71 | +5.97 |
| F12 | -118.610 | -0.62 | +8.91 | -5.42 |
| F13 | -119.313 | +0.09 | +9.39 | +43.15 |
| F14 | -118.600 | -0.63 | +8.64 | +25.21 |
| F15 | -118.740 | -0.49 | +9.20 | -7.92 |
| F16 | -118.804 | -0.42 | +9.71 | +13.94 |
| F17 | -119.567 | +0.34 | +10.20 | +12.91 |
| F18 | -119.591 | +0.36 | +10.12 | +19.96 |
| F19 | -118.549 | -0.68 | +8.37 | +34.56 |
| F20 | -119.398 | +0.17 | +9.95 | +22.30 |
| F21 | -118.613 | -0.61 | +8.60 | +37.81 |
| F22 | -119.964 | +0.74 | +10.35 | +45.32 |
| F23 | -119.702 | +0.47 | +10.02 | +46.55 |
| F24 | -119.279 | +0.05 | +10.31 | +32.01 |
| F25 | -118.499 | -0.73 | +8.54 | +21.66 |
| F26 | -119.786 | +0.56 | +11.06 | +34.20 |
| F27 | -119.523 | +0.30 | +9.96 | +13.09 |
| F28 | -118.878 | -0.35 | +9.38 | +24.07 |
| F29 | -118.278 | -0.95 | +8.45 | +17.40 |
| F30 | -119.464 | +0.24 | +10.86 | +8.42 |
| F31 | -119.650 | +0.42 | +10.14 | +24.60 |
| F32 | -119.135 | -0.09 | +10.07 | -2.02 |
| F33 | -119.252 | +0.02 | +9.85 | +40.29 |
| F34 | -120.234 | +1.01 | +10.77 | +54.30 |
| F35 | -119.255 | +0.03 | +10.41 | +20.27 |
| F36 | -119.185 | -0.04 | +10.84 | +10.78 |

The Madelung potentials are Ewald sums over point charges at the other nuclei. A higher one binds electrons more tightly, but it leaves out the atom's own charge and the shapes of its neighbours, so it need not follow small shifts. Their energy, E = ½ Σ qV, is -7.25 eV per atom with the Bader charges and -15.88 with the nominal ones.

### Ordering F2-5 (P1)

The cell has 56 atoms, and these vectors in Å, which fix the axes x, y and z and all fractional coordinates: a₁ = (6.1488, -0.0017, -0.0014); a₂ = (1.4770, 11.1962, -0.0204); a₃ = (1.6851, 1.8181, 11.5725). The density is that of r²SCAN+rVV10 in VASP at 600 eV, on a 3×2×2 mesh of k-points, and is tabulated on a grid of 90×162×180 points. A Hubbard U − J of 2.5 eV on the d shell of Cr is added, as calculated in VASP for this composition, chosen within the range tried to match HSE06's moment, and the structure is kept as it was relaxed, without a U and with the relaxation's own spins. The spins are parallel, as in the relaxation, which need not be the lowest order.

```
       N       E                     dE             d eps       ncg     rms          rms(c)
DAV:   1     0.120377346694E+05    0.12038E+05   -0.20836E+05  9688   0.201E+03
DAV:   2     0.232491953979E+04   -0.97128E+04   -0.93788E+04 12744   0.115E+03
DAV:   3    -0.181270053938E+03   -0.25062E+04   -0.23503E+04 17368   0.615E+02
DAV:   4    -0.681363670315E+03   -0.50009E+03   -0.48595E+03 17920   0.332E+02
DAV:   5    -0.757775367252E+03   -0.76412E+02   -0.75263E+02 17920   0.162E+02
DAV:   6    -0.772068435531E+03   -0.14293E+02   -0.13989E+02 17920   0.705E+01    0.664E+01
DAV:   7    -0.543306881631E+03    0.22876E+03   -0.13592E+02 16040   0.807E+01    0.508E+01
DAV:   8    -0.538916920823E+03    0.43900E+01   -0.16838E+02 17256   0.718E+01    0.464E+01
DAV:   9    -0.524816265192E+03    0.14101E+02   -0.27273E+01 17768   0.301E+01    0.287E+01
DAV:  10    -0.524915504407E+03   -0.99239E-01   -0.19922E+01 17576   0.235E+01    0.224E+01
DAV:  11    -0.525941521335E+03   -0.10260E+01   -0.75680E+00 17648   0.149E+01    0.159E+01
DAV:  12    -0.526549717540E+03   -0.60820E+00   -0.35802E+00 17056   0.124E+01    0.470E+00
DAV:  13    -0.526762021470E+03   -0.21230E+00   -0.11413E+00 17488   0.682E+00    0.188E+00
DAV:  14    -0.526721012099E+03    0.41009E-01   -0.18036E-01 17664   0.377E+00    0.105E+00
DAV:  15    -0.526723995022E+03   -0.29829E-02   -0.76128E-02 17376   0.245E+00    0.681E-01
DAV:  16    -0.526719683265E+03    0.43118E-02   -0.29917E-02 17016   0.135E+00    0.384E-01
DAV:  17    -0.526718775737E+03    0.90753E-03   -0.79757E-03 16944   0.835E-01    0.174E-01
DAV:  18    -0.526718038493E+03    0.73724E-03   -0.61464E-03 17144   0.501E-01    0.144E-01
DAV:  19    -0.526717741753E+03    0.29674E-03   -0.25935E-03 15928   0.381E-01    0.863E-02
DAV:  20    -0.526717460295E+03    0.28146E-03   -0.10454E-03 16152   0.205E-01    0.596E-02
DAV:  21    -0.526717433423E+03    0.26872E-04   -0.51467E-04 16120   0.137E-01    0.376E-02
DAV:  22    -0.526717358522E+03    0.74901E-04   -0.12642E-04 10728   0.911E-02    0.187E-02
DAV:  23    -0.526717352418E+03    0.61035E-05   -0.15934E-04 12344   0.660E-02
   1 F= -.52671735E+03 E0= -.52671735E+03  d E =-.102213E-36  mag=    11.9998
```

This is critic2's table, with the atoms in order of atomic number. Volumes are in bohr³, each of 0.14818 Å³. The last column has the valence electrons in each basin, and the columns cp, ncp and mult, which label the sites, aren't used. Nor are Pop and Lap, the sums of the whole density and its Laplacian, which the cusps spoil.

```
* Integrated atomic properties
# Integrable properties 1 to 4
# Id   cp   ncp   Name  Z   mult     Volume            Pop             Lap          electrons
  1    1    1      F    9   --   8.93496739E+01  9.74942234E+00 -6.24186642E-01  7.76835411E+00
  2    2    2      F    9   --   9.30281308E+01  9.79345679E+00 -2.21396477E-01  7.79785845E+00
  3    3    3      F    9   --   8.91828106E+01  9.82270105E+00  4.81426731E-01  7.73270489E+00
  4    4    4      F    9   --   9.48617450E+01  9.66500492E+00  1.44090778E+00  7.73766144E+00
  5    5    5      F    9   --   8.21495372E+01  9.78218376E+00  1.47660650E-01  7.75956710E+00
  6    6    6      F    9   --   1.01819688E+02  9.70931745E+00  1.22410581E-01  7.75745406E+00
  7    7    7      F    9   --   8.90732128E+01  9.83833488E+00  3.23120655E-02  7.78546324E+00
  8    8    8      F    9   --   8.52657151E+01  9.85596841E+00  1.09146709E-01  7.79126751E+00
  9    9    9      F    9   --   9.99931265E+01  9.69860254E+00 -3.46031016E-02  7.77094838E+00
  10   10   10     F    9   --   1.12905159E+02  9.76725347E+00 -5.68608894E-02  7.76967517E+00
  11   11   11     F    9   --   1.07546524E+02  9.91120249E+00  1.25847317E-01  7.81363280E+00
  12   12   12     F    9   --   9.67906485E+01  9.75128191E+00 -2.85312996E-01  7.83029567E+00
  13   13   13     F    9   --   1.02095274E+02  9.77481788E+00 -2.84261971E-03  7.75926476E+00
  14   14   14     F    9   --   1.05407111E+02  9.70697852E+00  2.20106496E-01  7.75148447E+00
  15   15   15     F    9   --   1.02280231E+02  9.81289005E+00  1.30620095E-01  7.83524661E+00
  16   16   16     F    9   --   9.63837713E+01  9.77327911E+00  2.10247370E-02  7.80882551E+00
  17   17   17     F    9   --   9.55517413E+01  9.81268712E+00 -1.74368717E-01  7.78059881E+00
  18   18   18     F    9   --   1.00263750E+02  9.76540271E+00 -1.49681981E-01  7.79109125E+00
  19   19   19     F    9   --   9.91824382E+01  9.80923487E+00 -3.33348700E-01  7.74196551E+00
  20   20   20     F    9   --   9.41738246E+01  9.77942148E+00  3.60632649E-01  7.77565063E+00
  21   21   21     F    9   --   9.46798901E+01  9.70688935E+00  1.96358465E-01  7.74479504E+00
  22   22   22     F    9   --   9.52472701E+01  9.72829090E+00 -4.43169925E-01  7.76281873E+00
  23   23   23     F    9   --   1.04489899E+02  9.86478816E+00 -1.25645008E+00  7.74686102E+00
  24   24   24     F    9   --   1.04062338E+02  9.73308463E+00 -8.12971371E-02  7.75468301E+00
  25   25   25     F    9   --   8.54707183E+01  9.76570049E+00  1.49334930E-01  7.77402026E+00
  26   26   26     F    9   --   1.06657604E+02  9.79773797E+00 -6.70057995E-01  7.80096484E+00
  27   27   27     F    9   --   1.03086618E+02  9.67370049E+00  6.80929369E-01  7.73525344E+00
  28   28   28     F    9   --   9.90559724E+01  9.70888697E+00 -2.54809654E-02  7.75167728E+00
  29   29   29     F    9   --   1.05578153E+02  9.73056134E+00 -9.97139507E-03  7.73822414E+00
  30   30   30     F    9   --   1.05115344E+02  9.79407095E+00  3.64267028E-01  7.72147262E+00
  31   31   31     F    9   --   9.83573334E+01  9.70052695E+00  7.04236061E-01  7.77327592E+00
  32   32   32     F    9   --   1.04024276E+02  9.72163972E+00 -1.27789640E-02  7.74753454E+00
  33   33   33     F    9   --   9.69143346E+01  9.73288395E+00 -2.52269546E-01  7.78809837E+00
  34   34   34     F    9   --   8.89364416E+01  9.74212373E+00 -1.01157090E-01  7.79325117E+00
  35   35   35     F    9   --   8.39103898E+01  9.81334460E+00  5.80250981E-01  7.76655877E+00
  36   36   36     F    9   --   9.06814143E+01  9.85010371E+00 -5.97201135E-01  7.78316622E+00
  37   37   37     S    16  --   1.73875486E+02  1.58118348E+01 -1.82637048E-01  5.96091045E+00
  38   38   38     S    16  --   1.61864998E+02  1.53885769E+01 -1.05816448E-01  5.85475282E+00
  39   39   39     S    16  --   1.55037960E+02  1.59462178E+01 -5.88917703E-02  6.03450965E+00
  40   40   40     S    16  --   1.45695002E+02  1.57181114E+01  1.24492369E-01  6.00054598E+00
  41   41   41     S    16  --   1.70213548E+02  1.58175106E+01  2.09092636E-02  5.93737238E+00
  42   42   42     S    16  --   1.62766975E+02  1.60936661E+01 -9.91070942E-02  6.11016951E+00
  43   43   43     Ca   20  --   7.72271896E+01  1.78012985E+01  2.97767771E-01  8.30620612E+00
  44   44   44     Ca   20  --   7.85162051E+01  1.86271736E+01  1.35802610E+00  8.31079492E+00
  45   45   45     Ca   20  --   8.00563861E+01  1.79881970E+01 -1.05476889E-01  8.30622003E+00
  46   46   46     Ca   20  --   8.13062506E+01  1.76892820E+01 -2.07524371E-01  8.29868085E+00
  47   47   47     Ca   20  --   7.72855078E+01  1.74938063E+01  1.79112622E-01  8.32687123E+00
  48   48   48     Ca   20  --   8.18705937E+01  1.76445557E+01  1.58981766E-02  8.32168858E+00
  49   49   49     Sc   21  --   5.68353710E+01  1.77696635E+01  1.31983316E-01  8.75072063E+00
  50   50   50     Sc   21  --   5.68922640E+01  1.83080875E+01  2.90712080E-01  8.71629251E+00
  51   51   51     Sc   21  --   5.64132777E+01  1.86056914E+01 -8.74053720E-02  8.73198251E+00
  52   52   52     Sc   21  --   5.70320013E+01  1.78592605E+01  2.98313134E-02  8.72121394E+00
  53   53   53     Cr   24  --   5.03036810E+01  2.21539969E+01 -3.55296829E-01  1.18843200E+01
  54   54   54     Cr   24  --   5.13203047E+01  2.33974718E+01 -1.52249861E+00  1.18960937E+01
  55   55   55     Cr   24  --   4.96068982E+01  2.13047341E+01  4.61462980E-01  1.18994536E+01
  56   56   56     Cr   24  --   5.05000560E+01  2.49310709E+01 -7.20577840E-01  1.18895351E+01
------------------------------------------------------------------------------------------------
  Sum                            5.37819206E+03  7.17993983E+02 -1.04549702E-12  4.48000000E+02
```

critic2 took 8.3 s, reading the grids included, with 16 threads (AMD EPYC).

The basins hold 448.001 of the cell's 448 valence electrons, and fill 796.97 of its 796.97 Å³. An atom's charge is the valence count that the calculation gives it, less the electrons N in its basin. Its radius is that of a sphere of the basin's volume.

The moments are sums of VASP's spin density in soft-edged spheres round the atoms, as large as can be without overlapping (radii Cr 0.84 Å). They miss the spin between the spheres, so they can lie below VASP's projected moments.

| Site | Atoms | Fractional position | Valence | N | Charge (e) | Volume (Å³) | Radius (Å) | Moment in a sphere (μB) |
| --- | --- | --- | --- | --- | --- | --- | --- | --- |
| Ca1 | 1 | 0.881 0.824 0.028 | 10 | 8.306 | +1.694 | 11.44 | 1.40 | 0.00 |
| Ca2 | 1 | 0.632 0.185 0.015 | 10 | 8.311 | +1.689 | 11.63 | 1.41 | 0.00 |
| Ca3 | 1 | 0.568 0.332 0.730 | 10 | 8.306 | +1.694 | 11.86 | 1.41 | 0.00 |
| Ca4 | 1 | 0.135 0.689 0.285 | 10 | 8.299 | +1.701 | 12.05 | 1.42 | 0.00 |
| Ca5 | 1 | 0.641 0.590 0.424 | 10 | 8.327 | +1.673 | 11.45 | 1.40 | 0.00 |
| Ca6 | 1 | 0.158 0.416 0.565 | 10 | 8.322 | +1.678 | 12.13 | 1.43 | 0.00 |
| Sc1 | 1 | 0.383 0.015 0.863 | 11 | 8.751 | +2.249 | 8.42 | 1.26 | 0.00 |
| Sc2 | 1 | 0.070 0.050 0.169 | 11 | 8.716 | +2.284 | 8.43 | 1.26 | 0.00 |
| Sc3 | 1 | 0.903 0.222 0.441 | 11 | 8.732 | +2.268 | 8.36 | 1.26 | 0.00 |
| Sc4 | 1 | 0.449 0.356 0.275 | 11 | 8.721 | +2.279 | 8.45 | 1.26 | 0.00 |
| Cr1 | 1 | 0.456 0.094 0.537 | 14 | 11.884 | +2.116 | 7.45 | 1.21 | +2.39 |
| Cr2 | 1 | 0.934 0.524 0.118 | 14 | 11.896 | +2.104 | 7.60 | 1.22 | +2.39 |
| Cr3 | 1 | 0.086 0.316 0.909 | 14 | 11.899 | +2.101 | 7.35 | 1.21 | +2.38 |
| Cr4 | 1 | 0.567 0.894 0.318 | 14 | 11.889 | +2.111 | 7.48 | 1.21 | +2.39 |
| S1 | 1 | 0.990 0.767 0.580 | 6 | 5.961 | +0.039 | 25.77 | 1.83 | 0.00 |
| S2 | 1 | 0.430 0.663 0.881 | 6 | 5.855 | +0.145 | 23.99 | 1.79 | 0.00 |
| S3 | 1 | 0.658 0.733 0.620 | 6 | 6.035 | -0.035 | 22.97 | 1.76 | 0.00 |
| S4 | 1 | 0.127 0.668 0.828 | 6 | 6.000 | 0.000 | 21.59 | 1.73 | 0.00 |
| S5 | 1 | 0.060 0.832 0.716 | 6 | 5.937 | +0.063 | 25.22 | 1.82 | 0.00 |
| S6 | 1 | 0.657 0.593 0.758 | 6 | 6.110 | -0.110 | 24.12 | 1.79 | 0.00 |
| F1 | 1 | 0.989 0.227 0.058 | 7 | 7.768 | -0.768 | 13.24 | 1.47 | +0.01 |
| F2 | 1 | 0.340 0.061 0.034 | 7 | 7.798 | -0.798 | 13.79 | 1.49 | 0.00 |
| F3 | 1 | 0.021 0.462 0.974 | 7 | 7.733 | -0.733 | 13.22 | 1.47 | +0.03 |
| F4 | 1 | 0.516 0.949 0.470 | 7 | 7.738 | -0.738 | 14.06 | 1.50 | +0.03 |
| F5 | 1 | 0.558 0.191 0.393 | 7 | 7.760 | -0.760 | 12.17 | 1.43 | +0.01 |
| F6 | 1 | 0.180 0.422 0.187 | 7 | 7.758 | -0.758 | 15.09 | 1.53 | +0.02 |
| F7 | 1 | 0.715 0.377 0.382 | 7 | 7.785 | -0.785 | 13.20 | 1.47 | 0.00 |
| F8 | 1 | 0.176 0.327 0.404 | 7 | 7.791 | -0.791 | 12.64 | 1.44 | 0.00 |
| F9 | 1 | 0.161 0.904 0.910 | 7 | 7.771 | -0.771 | 14.82 | 1.52 | 0.00 |
| F10 | 1 | 0.631 0.902 0.909 | 7 | 7.770 | -0.770 | 16.73 | 1.59 | 0.00 |
| F11 | 1 | 0.868 0.307 0.590 | 7 | 7.814 | -0.814 | 15.94 | 1.56 | 0.00 |
| F12 | 1 | 0.993 0.565 0.458 | 7 | 7.830 | -0.830 | 14.34 | 1.51 | 0.00 |
| F13 | 1 | 0.466 0.230 0.180 | 7 | 7.759 | -0.759 | 15.13 | 1.53 | 0.00 |
| F14 | 1 | 0.704 0.415 0.157 | 7 | 7.752 | -0.752 | 15.62 | 1.55 | +0.01 |
| F15 | 1 | 0.477 0.479 0.577 | 7 | 7.835 | -0.835 | 15.16 | 1.54 | 0.00 |
| F16 | 1 | 0.390 0.527 0.324 | 7 | 7.809 | -0.809 | 14.28 | 1.51 | 0.00 |
| F17 | 1 | 0.178 0.397 0.757 | 7 | 7.781 | -0.781 | 14.16 | 1.50 | +0.01 |
| F18 | 1 | 0.387 0.761 0.376 | 7 | 7.791 | -0.791 | 14.86 | 1.53 | +0.01 |
| F19 | 1 | 0.313 0.000 0.274 | 7 | 7.742 | -0.742 | 14.70 | 1.52 | +0.02 |
| F20 | 1 | 0.794 0.327 0.872 | 7 | 7.776 | -0.776 | 13.96 | 1.49 | +0.02 |
| F21 | 1 | 0.772 0.011 0.268 | 7 | 7.745 | -0.745 | 14.03 | 1.50 | +0.01 |
| F22 | 1 | 0.381 0.320 0.930 | 7 | 7.763 | -0.763 | 14.11 | 1.50 | +0.02 |
| F23 | 1 | 0.611 0.840 0.176 | 7 | 7.747 | -0.747 | 15.48 | 1.55 | +0.02 |
| F24 | 1 | 0.154 0.169 0.846 | 7 | 7.755 | -0.755 | 15.42 | 1.54 | +0.01 |
| F25 | 1 | 0.804 0.779 0.365 | 7 | 7.774 | -0.774 | 12.67 | 1.45 | +0.01 |
| F26 | 1 | 0.602 0.142 0.830 | 7 | 7.801 | -0.801 | 15.81 | 1.56 | 0.00 |
| F27 | 1 | 0.160 0.108 0.506 | 7 | 7.735 | -0.735 | 15.28 | 1.54 | +0.02 |
| F28 | 1 | 0.999 0.176 0.285 | 7 | 7.752 | -0.752 | 14.68 | 1.52 | 0.00 |
| F29 | 1 | 0.738 0.641 0.045 | 7 | 7.738 | -0.738 | 15.65 | 1.55 | +0.02 |
| F30 | 1 | 0.757 0.091 0.556 | 7 | 7.721 | -0.721 | 15.58 | 1.55 | +0.01 |
| F31 | 1 | 0.126 0.650 0.096 | 7 | 7.773 | -0.773 | 14.58 | 1.52 | +0.01 |
| F32 | 1 | 0.400 0.010 0.691 | 7 | 7.747 | -0.747 | 15.41 | 1.54 | +0.02 |
| F33 | 1 | 0.102 0.868 0.170 | 7 | 7.788 | -0.788 | 14.36 | 1.51 | 0.00 |
| F34 | 1 | 0.872 0.026 0.048 | 7 | 7.793 | -0.793 | 13.18 | 1.47 | 0.00 |
| F35 | 1 | 0.845 0.588 0.256 | 7 | 7.767 | -0.767 | 12.43 | 1.44 | +0.01 |
| F36 | 1 | 0.401 0.242 0.604 | 7 | 7.783 | -0.783 | 13.44 | 1.47 | +0.01 |

For an error bar the charges were found again in r²SCAN+U with lighter settings: 500 eV, a 2×1×1 mesh, a grid of 80×144×144 points and no rVV10.

```
* Integrated atomic properties
# Integrable properties 1 to 4
# Id   cp   ncp   Name  Z   mult     Volume            Pop             Lap          electrons
  1    1    1      F    9   --   8.91687267E+01  9.69135453E+00  4.62962120E-01  7.76750784E+00
  2    2    2      F    9   --   9.27011652E+01  1.00562677E+01  3.83565364E-01  7.79743167E+00
  3    3    3      F    9   --   8.89014473E+01  9.65305718E+00 -1.26837463E-01  7.73100375E+00
  4    4    4      F    9   --   9.44205271E+01  9.63110575E+00  6.78776206E-01  7.73552704E+00
  5    5    5      F    9   --   8.20022683E+01  9.62519829E+00 -2.57138312E-01  7.75908208E+00
  6    6    6      F    9   --   1.02049279E+02  9.79312164E+00 -3.02088649E-01  7.75866913E+00
  7    7    7      F    9   --   8.90710363E+01  9.88107163E+00  6.74032686E-02  7.78615889E+00
  8    8    8      F    9   --   8.51808282E+01  9.98033250E+00 -2.73598212E-01  7.79243025E+00
  9    9    9      F    9   --   9.99913813E+01  9.98998359E+00  4.55045876E-01  7.77022380E+00
  10   10   10     F    9   --   1.13140336E+02  9.75167073E+00 -1.02095165E-01  7.77069710E+00
  11   11   11     F    9   --   1.07377212E+02  9.78823705E+00 -2.07201174E-02  7.81419420E+00
  12   12   12     F    9   --   9.68907407E+01  9.76654838E+00 -8.58976231E-01  7.83099081E+00
  13   13   13     F    9   --   1.02076273E+02  9.87620488E+00  1.05107196E-01  7.75986085E+00
  14   14   14     F    9   --   1.05380644E+02  9.67499200E+00  3.23103535E-01  7.75241499E+00
  15   15   15     F    9   --   1.02030229E+02  1.02431288E+01 -4.27072778E-01  7.83579589E+00
  16   16   16     F    9   --   9.66860209E+01  9.81106837E+00 -3.77811314E-03  7.81073412E+00
  17   17   17     F    9   --   9.53121757E+01  9.96753016E+00  3.28915497E-01  7.77888246E+00
  18   18   18     F    9   --   1.00624937E+02  9.83812819E+00  5.45612358E-02  7.79281481E+00
  19   19   19     F    9   --   9.92238813E+01  9.75761292E+00 -1.94886467E-01  7.74275785E+00
  20   20   20     F    9   --   9.44671977E+01  9.68193243E+00 -4.58544279E-02  7.77647167E+00
  21   21   21     F    9   --   9.48930943E+01  9.63095208E+00 -1.09618191E-01  7.74609690E+00
  22   22   22     F    9   --   9.52186043E+01  9.78900271E+00  5.15834652E-01  7.76294185E+00
  23   23   23     F    9   --   1.04028857E+02  9.77290533E+00  3.09116941E-01  7.74387123E+00
  24   24   24     F    9   --   1.04245880E+02  9.68979795E+00 -1.09375474E-01  7.75623052E+00
  25   25   25     F    9   --   8.52956856E+01  9.71244129E+00 -1.33407033E-01  7.77317971E+00
  26   26   26     F    9   --   1.06669225E+02  9.70418853E+00 -4.10664139E-01  7.80198081E+00
  27   27   27     F    9   --   1.03446837E+02  9.69600080E+00 -8.68159301E-02  7.73681361E+00
  28   28   28     F    9   --   9.88805291E+01  9.79080469E+00  8.77631706E-02  7.75196931E+00
  29   29   29     F    9   --   1.05762691E+02  9.65544193E+00 -1.25083330E-02  7.73809858E+00
  30   30   30     F    9   --   1.05486972E+02  9.74407630E+00  8.45501306E-02  7.72294066E+00
  31   31   31     F    9   --   9.78648157E+01  9.80799564E+00 -6.53266182E-01  7.77242342E+00
  32   32   32     F    9   --   1.03372887E+02  9.64531976E+00  5.04835373E-01  7.74513425E+00
  33   33   33     F    9   --   9.70505610E+01  9.75220181E+00  4.55239958E-02  7.78926914E+00
  34   34   34     F    9   --   8.89376652E+01  9.87176112E+00 -2.86915846E-01  7.79413102E+00
  35   35   35     F    9   --   8.35052228E+01  9.70037894E+00  5.33365057E-02  7.76401511E+00
  36   36   36     F    9   --   9.06019613E+01  1.00923424E+01 -1.34363037E-01  7.78322271E+00
  37   37   37     S    16  --   1.73682807E+02  1.53125627E+01  3.42107870E-01  5.96160693E+00
  38   38   38     S    16  --   1.61818051E+02  1.53037178E+01  2.72737637E-02  5.85740519E+00
  39   39   39     S    16  --   1.54844489E+02  1.54653554E+01 -1.13274971E-01  6.03450237E+00
  40   40   40     S    16  --   1.45658860E+02  1.57932558E+01 -4.10673461E-02  5.99864782E+00
  41   41   41     S    16  --   1.70417562E+02  1.67800703E+01 -8.26606295E-01  5.93840250E+00
  42   42   42     S    16  --   1.63341316E+02  1.57177590E+01  4.47127700E-01  6.11286601E+00
  43   43   43     Ca   20  --   7.75453522E+01  1.75550548E+01 -9.72839974E-02  8.30602464E+00
  44   44   44     Ca   20  --   7.86397866E+01  1.76970528E+01  5.57986449E-01  8.30963604E+00
  45   45   45     Ca   20  --   8.00009789E+01  1.78203569E+01 -2.32087300E-01  8.30527140E+00
  46   46   46     Ca   20  --   8.15302907E+01  2.05785485E+01  7.85123719E-01  8.29773933E+00
  47   47   47     Ca   20  --   7.75381879E+01  1.97875055E+01  1.50163230E+00  8.32670968E+00
  48   48   48     Ca   20  --   8.19643404E+01  1.80394839E+01 -3.34429353E-01  8.31985570E+00
  49   49   49     Sc   21  --   5.69391642E+01  1.81630351E+01 -5.93561213E-01  8.74942511E+00
  50   50   50     Sc   21  --   5.69126078E+01  1.78856472E+01  2.37765179E-01  8.71202358E+00
  51   51   51     Sc   21  --   5.64077162E+01  1.80249415E+01  5.97830895E-02  8.72858740E+00
  52   52   52     Sc   21  --   5.71256832E+01  1.83307919E+01 -4.75067687E-01  8.71781393E+00
  53   53   53     Cr   24  --   5.03025950E+01  2.04950960E+01  2.61389277E-01  1.18859307E+01
  54   54   54     Cr   24  --   5.13548501E+01  2.13780648E+01 -1.77870545E-01  1.18981514E+01
  55   55   55     Cr   24  --   4.96321719E+01  2.14142817E+01 -4.09324398E-01  1.19016581E+01
  56   56   56     Cr   24  --   5.05774586E+01  2.15277475E+01 -8.30037208E-01  1.18917759E+01
------------------------------------------------------------------------------------------------
  Sum                            5.37819206E+03  7.15584487E+02 -2.79387624E-12  4.48000002E+02
```

critic2 took 4.7 s, reading the grids included, with 16 threads (AMD EPYC).

Then they were found with those settings in the hybrid HSE06, with no U.

```
       N       E                     dE             d eps       ncg     rms          rms(c)
DAV:   1    -0.477277455723E+03   -0.47728E+03   -0.56150E+00  3552   0.170E+01    0.255E+00
DAV:   2    -0.477375145635E+03   -0.97690E-01   -0.75539E-01  4168   0.562E+00    0.258E+00
DAV:   3    -0.477370963809E+03    0.41818E-02   -0.94407E-02  4168   0.192E+00    0.209E+00
DAV:   4    -0.477365494488E+03    0.54693E-02   -0.15447E-02  3376   0.792E-01    0.157E+00
DAV:   5    -0.477362410290E+03    0.30842E-02   -0.26683E-03  1712   0.481E-01    0.119E+00
DAV:   6    -0.477360832804E+03    0.15775E-02   -0.21694E-03  1608   0.408E-01    0.883E-01
DAV:   7    -0.477360086405E+03    0.74640E-03   -0.18039E-03  1536   0.445E-01    0.657E-01
DAV:   8    -0.477359793160E+03    0.29325E-03   -0.20381E-03  1568   0.414E-01    0.482E-01
DAV:   9    -0.477359721236E+03    0.71924E-04   -0.17606E-03  1456   0.433E-01    0.354E-01
DAV:  10    -0.477359741373E+03   -0.20137E-04   -0.14785E-03  1392   0.381E-01    0.259E-01
DAV:  11    -0.477359805543E+03   -0.64170E-04   -0.12990E-03  1368   0.387E-01    0.190E-01
DAV:  12    -0.477359884080E+03   -0.78537E-04   -0.11262E-03  1296   0.335E-01    0.138E-01
DAV:  13    -0.477359963690E+03   -0.79610E-04   -0.96615E-04  1296   0.334E-01    0.100E-01
DAV:  14    -0.477360036276E+03   -0.72586E-04   -0.81668E-04  1296   0.287E-01
   1 F= -.47736004E+03 E0= -.47736004E+03  d E =-.379046E-43  mag=    12.0000
```

```
* Integrated atomic properties
# Integrable properties 1 to 4
# Id   cp   ncp   Name  Z   mult     Volume            Pop             Lap          electrons
  1    1    1      F    9   --   8.91732666E+01  9.69755686E+00  4.51583387E-01  7.77391955E+00
  2    2    2      F    9   --   9.28901692E+01  1.00691423E+01  3.19462134E-01  7.81069265E+00
  3    3    3      F    9   --   8.87468637E+01  9.65516587E+00 -1.24497126E-01  7.73279014E+00
  4    4    4      F    9   --   9.42920332E+01  9.63344653E+00  6.53780878E-01  7.73756799E+00
  5    5    5      F    9   --   8.20238045E+01  9.63336981E+00 -2.76183550E-01  7.76748489E+00
  6    6    6      F    9   --   1.02115138E+02  9.80242864E+00 -3.03549104E-01  7.76826696E+00
  7    7    7      F    9   --   8.93096676E+01  9.89601907E+00  1.32685424E-01  7.80147385E+00
  8    8    8      F    9   --   8.53396699E+01  9.99331334E+00 -2.78479383E-01  7.80585888E+00
  9    9    9      F    9   --   1.00218174E+02  1.00073801E+01  4.66901382E-01  7.78734990E+00
  10   10   10     F    9   --   1.13415551E+02  9.76892554E+00 -8.15297245E-02  7.78756689E+00
  11   11   11     F    9   --   1.07585994E+02  9.79962755E+00 -1.99584415E-02  7.82577114E+00
  12   12   12     F    9   --   9.70402644E+01  9.77809038E+00 -9.63153810E-01  7.84226043E+00
  13   13   13     F    9   --   1.02336571E+02  9.89264936E+00  8.13296689E-02  7.77700284E+00
  14   14   14     F    9   --   1.05578083E+02  9.68441705E+00  3.18976907E-01  7.76218421E+00
  15   15   15     F    9   --   1.02181903E+02  1.02536640E+01 -4.23760253E-01  7.84618146E+00
  16   16   16     F    9   --   9.68610858E+01  9.82275774E+00 -8.96833923E-03  7.82276447E+00
  17   17   17     F    9   --   9.53007959E+01  9.97237543E+00  2.97753426E-01  7.78345098E+00
  18   18   18     F    9   --   1.00634553E+02  9.84360857E+00  8.53412465E-02  7.79813602E+00
  19   19   19     F    9   --   9.93275850E+01  9.76639056E+00 -2.04411397E-01  7.75168947E+00
  20   20   20     F    9   --   9.44376410E+01  9.68685678E+00 -5.72765923E-02  7.78124580E+00
  21   21   21     F    9   --   9.49720829E+01  9.63889720E+00 -1.05528325E-01  7.75411844E+00
  22   22   22     F    9   --   9.53032685E+01  9.79306668E+00  5.20701222E-01  7.76695778E+00
  23   23   23     F    9   --   1.04117238E+02  9.77571898E+00  2.82864662E-01  7.74664769E+00
  24   24   24     F    9   --   1.04495851E+02  9.69684479E+00 -1.12627557E-01  7.76308725E+00
  25   25   25     F    9   --   8.53262661E+01  9.71822564E+00 -1.34353074E-01  7.77860398E+00
  26   26   26     F    9   --   1.06954883E+02  9.71655315E+00 -3.86618701E-01  7.81428686E+00
  27   27   27     F    9   --   1.03519930E+02  9.70422318E+00 -8.90359859E-02  7.74511653E+00
  28   28   28     F    9   --   9.91398737E+01  9.80851085E+00  7.45417218E-02  7.77028458E+00
  29   29   29     F    9   --   1.05828660E+02  9.65983653E+00 -2.58832323E-02  7.74221012E+00
  30   30   30     F    9   --   1.05706019E+02  9.75360410E+00  9.13319185E-02  7.73247176E+00
  31   31   31     F    9   --   9.79805859E+01  9.81373409E+00 -5.69050954E-01  7.77803498E+00
  32   32   32     F    9   --   1.03380510E+02  9.65410560E+00  4.86862221E-01  7.75358452E+00
  33   33   33     F    9   --   9.72394932E+01  9.76619751E+00  7.49603327E-02  7.80333993E+00
  34   34   34     F    9   --   8.90779991E+01  9.88484523E+00 -2.86486697E-01  7.80736182E+00
  35   35   35     F    9   --   8.35029735E+01  9.70470246E+00  3.64313090E-02  7.76824091E+00
  36   36   36     F    9   --   9.06000517E+01  1.00968296E+01 -1.09172156E-01  7.78778141E+00
  37   37   37     S    16  --   1.73734148E+02  1.53108612E+01  3.56894654E-01  5.95896930E+00
  38   38   38     S    16  --   1.61692384E+02  1.52995231E+01  5.13430250E-02  5.85239940E+00
  39   39   39     S    16  --   1.54596324E+02  1.54607833E+01 -1.28016915E-01  6.02891902E+00
  40   40   40     S    16  --   1.45531422E+02  1.57913892E+01 -1.60440479E-02  5.99581123E+00
  41   41   41     S    16  --   1.70339143E+02  1.67779809E+01 -8.18479825E-01  5.93512571E+00
  42   42   42     S    16  --   1.63277296E+02  1.57187775E+01  4.33602198E-01  6.11289528E+00
  43   43   43     Ca   20  --   7.72357298E+01  1.75368978E+01 -1.00793686E-01  8.28835485E+00
  44   44   44     Ca   20  --   7.83325339E+01  1.76783339E+01  5.32612479E-01  8.29182313E+00
  45   45   45     Ca   20  --   7.97287978E+01  1.78025955E+01 -2.19357497E-01  8.28797722E+00
  46   46   46     Ca   20  --   8.12580058E+01  2.05606536E+01  7.20111359E-01  8.28034135E+00
  47   47   47     Ca   20  --   7.72450116E+01  1.97691054E+01  1.50110556E+00  8.30857683E+00
  48   48   48     Ca   20  --   8.16903371E+01  1.80208276E+01 -2.95968196E-01  8.30169006E+00
  49   49   49     Sc   21  --   5.63061155E+01  1.81111373E+01 -5.08807364E-01  8.69779590E+00
  50   50   50     Sc   21  --   5.63449994E+01  1.78336305E+01  2.06421136E-01  8.66050700E+00
  51   51   51     Sc   21  --   5.58281255E+01  1.79719341E+01  5.93236013E-02  8.67620560E+00
  52   52   52     Sc   21  --   5.65371014E+01  1.82787955E+01 -4.46864661E-01  8.66640976E+00
  53   53   53     Cr   24  --   5.04652252E+01  2.04950099E+01  2.39891066E-01  1.18866721E+01
  54   54   54     Cr   24  --   5.15294826E+01  2.13789773E+01 -1.79426504E-01  1.18988939E+01
  55   55   55     Cr   24  --   4.98106193E+01  2.14150370E+01 -4.14460413E-01  1.19021891E+01
  56   56   56     Cr   24  --   5.07547634E+01  2.15287576E+01 -7.88069404E-01  1.18926578E+01
------------------------------------------------------------------------------------------------
  Sum                            5.37819206E+03  7.15584089E+02  8.37108161E-13  4.48000002E+02
```

The error bar is the root of the sum of the squares of the two changes in each element's mean. It covers the settings and the choice between these two functionals, and not the choice of how to divide space.

| Element | First run (e) | Lighter settings (e) | HSE06 (e) | ± |
| --- | --- | --- | --- | --- |
| Ca | +1.688 | +1.689 | +1.707 | 0.018 |
| Sc | +2.270 | +2.273 | +2.325 | 0.052 |
| Cr | +2.108 | +2.106 | +2.105 | 0.002 |
| S | +0.017 | +0.016 | +0.019 | 0.003 |
| F | -0.771 | -0.771 | -0.780 | 0.009 |

Hirshfeld's rule divides space otherwise. It shares the density at each point among the atoms in proportion to their free, neutral densities, and usually gives smaller charges. Here it was applied to the smooth valence density of the first run.

```
* Integrated atomic properties
# Integrable properties 1 to 4
# Id   cp   ncp   Name  Z   mult     Volume            Pop             Lap          electrons
  1    1    1      F    9   --   5.85848050E+01  9.18918659E+00 -2.32817619E+00  7.20910984E+00
  2    2    2      F    9   --   5.79870224E+01  9.19547562E+00 -2.51783538E+00  7.20038816E+00
  3    3    3      F    9   --   6.14954788E+01  9.32715867E+00 -2.04005951E+00  7.23845135E+00
  4    4    4      F    9   --   6.47884193E+01  9.17657524E+00 -1.97909929E+00  7.25043323E+00
  5    5    5      F    9   --   5.57116047E+01  9.22191420E+00 -2.34699764E+00  7.20032506E+00
  6    6    6      F    9   --   6.38204525E+01  9.18507062E+00 -2.16746892E+00  7.23409910E+00
  7    7    7      F    9   --   5.70013721E+01  9.26023142E+00 -2.44733502E+00  7.20783245E+00
  8    8    8      F    9   --   5.52564701E+01  9.26753808E+00 -2.50904052E+00  7.20331936E+00
  9    9    9      F    9   --   6.21166347E+01  9.17850305E+00 -2.20956375E+00  7.25091161E+00
  10   10   10     F    9   --   6.82183750E+01  9.25372331E+00 -2.14221030E+00  7.25622732E+00
  11   11   11     F    9   --   6.16779449E+01  9.32299412E+00 -2.45451492E+00  7.22574786E+00
  12   12   12     F    9   --   5.95340043E+01  9.18638519E+00 -2.36094680E+00  7.26556503E+00
  13   13   13     F    9   --   6.36386974E+01  9.25948961E+00 -2.16296419E+00  7.24423128E+00
  14   14   14     F    9   --   6.45047372E+01  9.18025667E+00 -2.17508319E+00  7.22568691E+00
  15   15   15     F    9   --   6.15919584E+01  9.24564045E+00 -2.35653225E+00  7.26815526E+00
  16   16   16     F    9   --   5.79283309E+01  9.18010711E+00 -2.49611649E+00  7.21611145E+00
  17   17   17     F    9   --   6.10115184E+01  9.26460965E+00 -2.27176507E+00  7.23335896E+00
  18   18   18     F    9   --   6.22695735E+01  9.21081338E+00 -2.28352856E+00  7.23729686E+00
  19   19   19     F    9   --   6.30533992E+01  9.29403887E+00 -2.13786938E+00  7.22763536E+00
  20   20   20     F    9   --   5.99381874E+01  9.23216540E+00 -2.27336339E+00  7.22933632E+00
  21   21   21     F    9   --   6.05092909E+01  9.18293148E+00 -2.17140648E+00  7.22174479E+00
  22   22   22     F    9   --   6.11785646E+01  9.18949586E+00 -2.23136631E+00  7.22502509E+00
  23   23   23     F    9   --   6.42450355E+01  9.34749951E+00 -2.11992291E+00  7.23050187E+00
  24   24   24     F    9   --   6.33509691E+01  9.18795822E+00 -2.25651115E+00  7.21038508E+00
  25   25   25     F    9   --   5.73895130E+01  9.22250027E+00 -2.28445332E+00  7.23168404E+00
  26   26   26     F    9   --   6.31547757E+01  9.22890769E+00 -2.38352224E+00  7.23244351E+00
  27   27   27     F    9   --   6.63168476E+01  9.17158432E+00 -2.06985938E+00  7.23404627E+00
  28   28   28     F    9   --   6.22811605E+01  9.18021673E+00 -2.22183890E+00  7.22338976E+00
  29   29   29     F    9   --   6.88334093E+01  9.25971996E+00 -1.92327726E+00  7.26832439E+00
  30   30   30     F    9   --   6.87696542E+01  9.29946967E+00 -2.02730346E+00  7.22773979E+00
  31   31   31     F    9   --   6.23820041E+01  9.16353095E+00 -2.21977965E+00  7.23720129E+00
  32   32   32     F    9   --   6.61868617E+01  9.21168268E+00 -2.10304502E+00  7.23835696E+00
  33   33   33     F    9   --   5.99613576E+01  9.17167246E+00 -2.37011819E+00  7.22729873E+00
  34   34   34     F    9   --   5.69824388E+01  9.17751473E+00 -2.39646387E+00  7.22901351E+00
  35   35   35     F    9   --   5.52109064E+01  9.25567375E+00 -2.34988145E+00  7.20983268E+00
  36   36   36     F    9   --   5.77421387E+01  9.28013785E+00 -2.37953712E+00  7.21407147E+00
  37   37   37     S    16  --   1.54631918E+02  1.57419477E+01 -5.42200249E-02  5.89235393E+00
  38   38   38     S    16  --   1.52837169E+02  1.53952791E+01  1.22966163E-01  5.86253036E+00
  39   39   39     S    16  --   1.44229387E+02  1.58191049E+01 -9.85353302E-02  5.90974003E+00
  40   40   40     S    16  --   1.38133267E+02  1.56405849E+01  4.32369243E-03  5.92482753E+00
  41   41   41     S    16  --   1.59449039E+02  1.57777833E+01  2.95611584E-02  5.89862493E+00
  42   42   42     S    16  --   1.43310307E+02  1.58890562E+01 -3.10540830E-01  5.90777714E+00
  43   43   43     Ca   20  --   1.85544356E+02  1.91604531E+01  5.62078668E+00  9.66255328E+00
  44   44   44     Ca   20  --   1.80192397E+02  1.99269637E+01  5.65320186E+00  9.60992564E+00
  45   45   45     Ca   20  --   1.84189317E+02  1.92965809E+01  5.36086080E+00  9.61223020E+00
  46   46   46     Ca   20  --   1.86241417E+02  1.89793816E+01  5.50278512E+00  9.58746672E+00
  47   47   47     Ca   20  --   1.69998933E+02  1.88260028E+01  5.37025723E+00  9.65607279E+00
  48   48   48     Ca   20  --   1.84571711E+02  1.89175717E+01  5.24031477E+00  9.59353466E+00
  49   49   49     Sc   21  --   1.84544326E+02  1.94104898E+01  6.67295297E+00  1.03903078E+01
  50   50   50     Sc   21  --   1.59936656E+02  1.99504115E+01  6.92825421E+00  1.03573790E+01
  51   51   51     Sc   21  --   1.64184015E+02  2.02516827E+01  6.92049135E+00  1.03769471E+01
  52   52   52     Sc   21  --   1.63134890E+02  1.94937538E+01  6.87507206E+00  1.03544470E+01
  53   53   53     Cr   24  --   1.31862912E+02  2.35524099E+01  5.40498549E+00  1.32782417E+01
  54   54   54     Cr   24  --   1.28812178E+02  2.47883172E+01  5.31533274E+00  1.32821132E+01
  55   55   55     Cr   24  --   1.21274081E+02  2.26896635E+01  5.27535855E+00  1.32795554E+01
  56   56   56     Cr   24  --   1.26489876E+02  2.63241713E+01  5.33454881E+00  1.32780899E+01
------------------------------------------------------------------------------------------------
  Sum                            5.37819206E+03  7.17993983E+02 -1.41966439E-11  4.48000000E+02
```

critic2 took 17.4 s, reading the grids included, with 16 threads (AMD EPYC).

| Element | Valence | Mean N | Hirshfeld charge (e) | Bader charge (e) |
| --- | --- | --- | --- | --- |
| Ca | 10 | 9.620 | +0.380 | +1.688 |
| Sc | 11 | 10.370 | +0.630 | +2.270 |
| Cr | 14 | 13.280 | +0.720 | +2.108 |
| S | 6 | 5.899 | +0.101 | +0.017 |
| F | 7 | 7.230 | -0.230 | -0.771 |

The nominal charges are oxidation states that were assumed with the composition, and not calculated, so they need not be this structure's. Against them the mean Bader charges are Ca +1.69 for +2 (84%), Sc +2.27 for +3 (76%), Cr +2.11 for +6 (35%), S +0.02 for -2 (the opposite sign) and F -0.77 for -1 (77%).

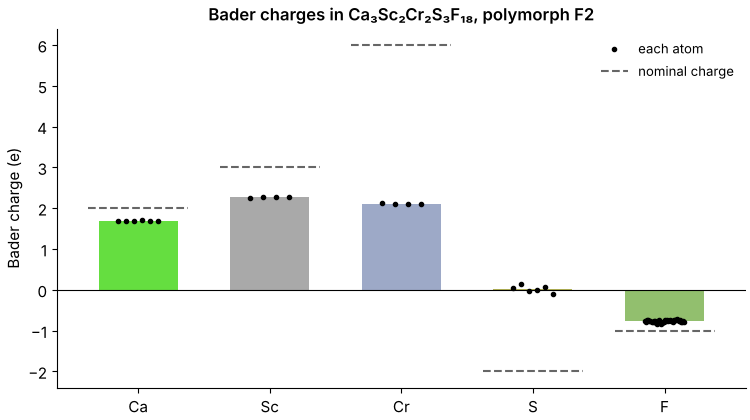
Ordering F2-5 (P1). The Bader charge of each atom (dots) and each element's mean (bars), with the assumed nominal charges (dashed).

Neighbours are pairs with no third atom in the sphere that they span, and within 1.2 times either atom's nearest distance, with each distance scaled by the two covalent radii. A contact with under a fifth of the density of the densest one between the same elements is left out, as is one whose line dips twice. Along each pair's straight line the density of all electrons was interpolated, and its least value found. That lies close to the bond critical point of an unbent bond. It is low where closed shells touch, and higher where electrons are shared. Its place divides the distance into two radii.

| Pair | Distance (Å) | In the cell | Least density (e/Å³) | First radius (Å) | Second radius (Å) |
| --- | --- | --- | --- | --- | --- |
| S1–S5 | 1.999 | 1 | 1.145 | 1.00 | 1.00 |
| S2–S4 | 2.036 | 1 | 1.070 | 1.02 | 1.02 |
| S2–S6 | 2.054 | 1 | 1.034 | 1.01 | 1.05 |
| S3–S6 | 2.073 | 1 | 1.008 | 1.04 | 1.04 |
| S1–S3 | 2.098 | 1 | 0.962 | 1.03 | 1.07 |
| S4–S5 | 2.117 | 1 | 0.936 | 1.06 | 1.06 |
| Cr4–F23 | 1.855 | 1 | 0.725 | 0.91 | 0.95 |
| Cr2–F29 | 1.857 | 1 | 0.733 | 0.91 | 0.95 |
| Cr3–F22 | 1.871 | 1 | 0.684 | 0.92 | 0.95 |
| Cr2–F35 | 1.880 | 1 | 0.655 | 0.92 | 0.96 |
| Cr1–F27 | 1.888 | 1 | 0.639 | 0.93 | 0.96 |
| Cr1–F30 | 1.892 | 1 | 0.645 | 0.93 | 0.96 |
| Cr3–F20 | 1.893 | 1 | 0.634 | 0.93 | 0.97 |
| Cr3–F3 | 1.905 | 1 | 0.600 | 0.93 | 0.97 |
| Cr4–F25 | 1.905 | 1 | 0.616 | 0.93 | 0.97 |
| Cr4–F21 | 1.908 | 1 | 0.601 | 0.93 | 0.97 |
| Cr3–F24 | 1.912 | 1 | 0.600 | 0.94 | 0.98 |
| Cr1–F32 | 1.913 | 1 | 0.591 | 0.94 | 0.98 |
| Cr4–F19 | 1.914 | 1 | 0.586 | 0.94 | 0.98 |
| Cr3–F17 | 1.918 | 1 | 0.590 | 0.94 | 0.98 |
| Cr1–F4 | 1.919 | 1 | 0.579 | 0.94 | 0.98 |
| Cr1–F36 | 1.930 | 1 | 0.570 | 0.95 | 0.98 |
| Cr2–F3 | 1.931 | 1 | 0.548 | 0.95 | 0.98 |
| Cr2–F31 | 1.933 | 1 | 0.584 | 0.95 | 0.99 |
| Cr1–F5 | 1.935 | 1 | 0.560 | 0.95 | 0.99 |
| Cr3–F1 | 1.939 | 1 | 0.553 | 0.95 | 0.99 |
| Cr2–F14 | 1.950 | 1 | 0.529 | 0.96 | 0.99 |
| Cr4–F18 | 1.956 | 1 | 0.530 | 0.96 | 1.00 |
| Cr2–F6 | 1.959 | 1 | 0.518 | 0.96 | 1.00 |
| Cr4–F4 | 1.966 | 1 | 0.500 | 0.96 | 1.00 |
| Sc1–F9 | 1.932 | 1 | 0.669 | 0.99 | 0.95 |
| Sc1–F10 | 1.937 | 1 | 0.664 | 0.99 | 0.95 |
| Sc4–F13 | 1.951 | 1 | 0.644 | 1.00 | 0.96 |
| Sc3–F28 | 1.982 | 1 | 0.580 | 1.01 | 0.97 |
| Sc1–F32 | 2.033 | 1 | 0.491 | 1.04 | 1.00 |
| Sc2–F33 | 2.035 | 1 | 0.513 | 1.02 | 1.02 |
| Sc1–F26 | 2.041 | 1 | 0.501 | 1.04 | 1.00 |
| Sc3–F7 | 2.041 | 1 | 0.505 | 1.02 | 1.02 |
| Sc2–F19 | 2.042 | 1 | 0.486 | 1.04 | 1.00 |
| Sc3–F30 | 2.043 | 1 | 0.501 | 1.02 | 1.02 |
| Sc4–F14 | 2.048 | 1 | 0.481 | 1.04 | 1.00 |
| Sc3–F27 | 2.058 | 1 | 0.466 | 1.05 | 1.01 |
| Sc2–F34 | 2.070 | 1 | 0.469 | 1.03 | 1.03 |
| Sc4–F6 | 2.072 | 1 | 0.447 | 1.04 | 1.04 |
| Sc4–F16 | 2.079 | 1 | 0.452 | 1.04 | 1.04 |
| Sc2–F21 | 2.083 | 1 | 0.435 | 1.04 | 1.04 |
| Sc1–F24 | 2.091 | 1 | 0.427 | 1.07 | 1.02 |
| Sc2–F28 | 2.111 | 1 | 0.403 | 1.06 | 1.06 |
| Sc4–F8 | 2.124 | 1 | 0.390 | 1.06 | 1.06 |
| Sc3–F11 | 2.127 | 1 | 0.397 | 1.06 | 1.06 |
| Sc2–F2 | 2.131 | 1 | 0.387 | 1.07 | 1.07 |
| Sc3–F8 | 2.132 | 1 | 0.383 | 1.07 | 1.07 |
| Sc1–F2 | 2.149 | 1 | 0.367 | 1.07 | 1.07 |
| Sc4–F5 | 2.223 | 1 | 0.294 | 1.11 | 1.11 |
| Sc2–F1 | 2.232 | 1 | 0.289 | 1.12 | 1.12 |
| Sc4–F7 | 2.262 | 1 | 0.275 | 1.13 | 1.13 |
| Sc3–F5 | 2.355 | 1 | 0.213 | 1.15 | 1.20 |
| Ca6–F12 | 2.159 | 1 | 0.372 | 1.10 | 1.06 |
| Ca2–F13 | 2.175 | 1 | 0.348 | 1.11 | 1.07 |
| Ca2–F34 | 2.193 | 1 | 0.339 | 1.12 | 1.07 |
| Ca6–F15 | 2.196 | 1 | 0.339 | 1.12 | 1.08 |
| Ca5–F35 | 2.204 | 1 | 0.315 | 1.12 | 1.08 |
| Ca5–F15 | 2.210 | 1 | 0.322 | 1.13 | 1.08 |
| Ca5–F12 | 2.229 | 1 | 0.308 | 1.14 | 1.09 |
| Ca1–F10 | 2.231 | 1 | 0.297 | 1.14 | 1.09 |
| Ca2–F22 | 2.235 | 1 | 0.297 | 1.14 | 1.10 |
| Ca1–F23 | 2.248 | 1 | 0.284 | 1.15 | 1.10 |
| Ca1–F9 | 2.249 | 1 | 0.283 | 1.15 | 1.10 |
| Ca4–F33 | 2.249 | 1 | 0.288 | 1.15 | 1.10 |
| Ca6–F11 | 2.257 | 1 | 0.287 | 1.15 | 1.11 |
| Ca6–F17 | 2.264 | 1 | 0.273 | 1.15 | 1.11 |
| Ca3–F26 | 2.268 | 1 | 0.277 | 1.16 | 1.11 |
| Ca4–F16 | 2.272 | 1 | 0.272 | 1.16 | 1.11 |
| Ca6–F8 | 2.281 | 1 | 0.266 | 1.16 | 1.12 |
| Ca4–F18 | 2.301 | 1 | 0.252 | 1.17 | 1.13 |
| Ca4–F25 | 2.308 | 1 | 0.243 | 1.18 | 1.13 |
| Ca1–F29 | 2.309 | 1 | 0.252 | 1.18 | 1.13 |
| Ca3–F11 | 2.315 | 1 | 0.241 | 1.18 | 1.13 |
| Ca3–F20 | 2.317 | 1 | 0.235 | 1.18 | 1.14 |
| Ca5–F16 | 2.321 | 1 | 0.240 | 1.18 | 1.14 |
| Ca3–F15 | 2.322 | 1 | 0.243 | 1.18 | 1.14 |
| Ca2–F20 | 2.329 | 1 | 0.235 | 1.19 | 1.14 |
| Ca1–F34 | 2.333 | 1 | 0.228 | 1.19 | 1.14 |
| Ca4–F35 | 2.333 | 1 | 0.234 | 1.19 | 1.14 |
| Ca6–F36 | 2.335 | 1 | 0.231 | 1.19 | 1.14 |
| Ca2–F26 | 2.353 | 1 | 0.224 | 1.20 | 1.15 |
| Ca3–F36 | 2.353 | 1 | 0.218 | 1.20 | 1.15 |
| Ca4–F31 | 2.361 | 1 | 0.219 | 1.20 | 1.16 |
| Ca5–F18 | 2.366 | 1 | 0.215 | 1.21 | 1.16 |
| Ca2–F2 | 2.382 | 1 | 0.203 | 1.21 | 1.17 |
| Ca4–F12 | 2.393 | 1 | 0.200 | 1.22 | 1.17 |
| Ca1–F31 | 2.407 | 1 | 0.195 | 1.23 | 1.18 |
| Ca3–F17 | 2.410 | 1 | 0.194 | 1.23 | 1.18 |
| Ca5–F25 | 2.432 | 1 | 0.182 | 1.24 | 1.19 |
| Ca2–F1 | 2.447 | 1 | 0.175 | 1.22 | 1.22 |
| Ca1–F33 | 2.455 | 1 | 0.169 | 1.25 | 1.20 |
| Ca3–F22 | 2.475 | 1 | 0.163 | 1.24 | 1.24 |
| Ca5–F7 | 2.509 | 1 | 0.142 | 1.28 | 1.23 |
| Ca5–S3 | 3.066 | 1 | 0.107 | 1.35 | 1.72 |
| Ca3–S6 | 3.149 | 1 | 0.084 | 1.39 | 1.76 |
| Ca1–S4 | 3.265 | 1 | 0.066 | 1.44 | 1.83 |

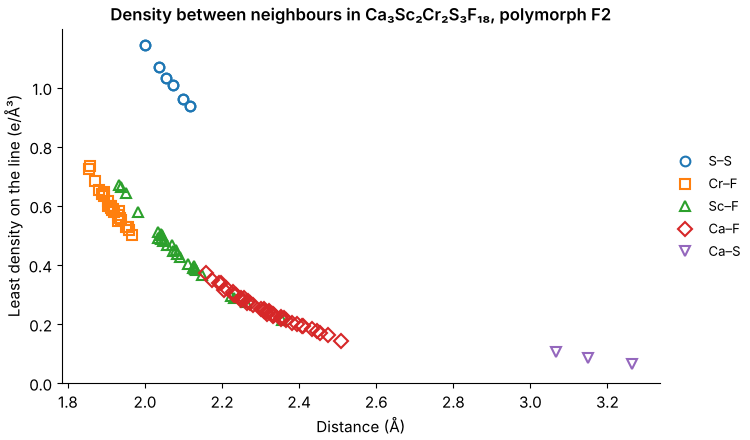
Ordering F2-5 (P1). The least electron density on the straight line between each pair of neighbours, against their distance.

This is the density in e/Å³ along the densest contact of each pair of elements, against the share of the way from the first atom to the second.

| Share | S–S, 2.00 Å | Cr–F, 1.86 Å | Sc–F, 1.93 Å | Ca–F, 2.16 Å | Ca–S, 3.07 Å |
| --- | --- | --- | --- | --- | --- |
| 0.15 | 17 | 17.3 | 13.3 | 8.89 | 5.26 |
| 0.20 | 4.44 | 11.9 | 7.76 | 5.57 | 2.98 |
| 0.25 | 1.9 | 7.43 | 5.75 | 4 | 1.34 |
| 0.30 | 1.45 | 4.03 | 3.7 | 2.47 | 0.553 |
| 0.35 | 1.32 | 2.11 | 2.18 | 1.4 | 0.236 |
| 0.40 | 1.23 | 1.19 | 1.28 | 0.785 | 0.127 |
| 0.45 | 1.17 | 0.812 | 0.825 | 0.481 | 0.107 |
| 0.50 | 1.15 | 0.736 | 0.672 | 0.375 | 0.133 |
| 0.55 | 1.16 | 0.862 | 0.733 | 0.41 | 0.195 |
| 0.60 | 1.22 | 1.19 | 0.997 | 0.58 | 0.306 |
| 0.65 | 1.3 | 1.77 | 1.53 | 0.945 | 0.49 |
| 0.70 | 1.43 | 2.74 | 2.44 | 1.64 | 0.77 |
| 0.75 | 1.89 | 4.32 | 3.99 | 2.9 | 1.14 |
| 0.80 | 4.44 | 6.75 | 6.46 | 5.14 | 1.51 |
| 0.85 | 17 | 9.99 | 9.9 | 8.66 | 2.53 |

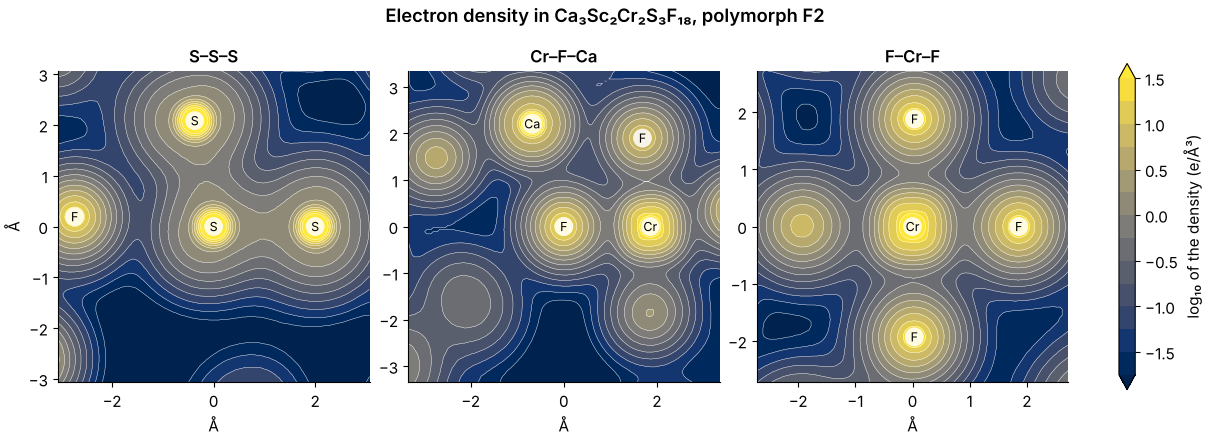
Ordering F2-5 (P1). The density of all electrons in planes through S–S–S, Cr–F–Ca and F–Cr–F, with contours a quarter of a decade apart. Atoms within 0.35 Å of a plane are labelled.

The electron localisation function, ELF, is near 1 where electrons pair, 0.5 in a uniform gas, and near 0 between closed shells. It was found from the smooth valence orbitals, as the mean of the two spins', on a grid of 40×70×72 points, so it is only qualitative near a nucleus, and means nothing inside the cores. These are its values along the same lines.

| Share | S–S | Cr–F | Sc–F | Ca–F | Ca–S |
| --- | --- | --- | --- | --- | --- |
| 0.25 | 0.58 | 0.66 | 0.86 | 0.85 | 0.83 |
| 0.30 | 0.73 | 0.57 | 0.85 | 0.84 | 0.64 |
| 0.35 | 0.80 | 0.40 | 0.74 | 0.76 | 0.23 |
| 0.40 | 0.83 | 0.20 | 0.48 | 0.47 | 0.04 |
| 0.45 | 0.83 | 0.11 | 0.22 | 0.16 | 0.06 |
| 0.50 | 0.83 | 0.16 | 0.14 | 0.08 | 0.33 |
| 0.55 | 0.83 | 0.38 | 0.26 | 0.15 | 0.78 |
| 0.60 | 0.82 | 0.65 | 0.52 | 0.42 | 0.92 |
| 0.65 | 0.79 | 0.79 | 0.74 | 0.70 | 0.95 |
| 0.70 | 0.71 | 0.82 | 0.82 | 0.81 | 0.96 |
| 0.75 | 0.56 | 0.80 | 0.82 | 0.84 | 0.96 |

| Pair | Mean ELF where the density is least |
| --- | --- |
| S–S | 0.82 |
| Cr–F | 0.11 |
| Sc–F | 0.10 |
| Ca–F | 0.05 |
| Ca–S | 0.03 |

Its maxima above 0.6 that lie over 0.45 Å from every nucleus mark bonding pairs, lone pairs, or the closed outer shell of an anion or a cation. One this close to a heavy atom can lie inside its core. In a void with almost no density the function is unreliable. Those over 0.5 Å beyond the nearest atom's covalent radius aren't listed. This is the highest beside each site.

| Nearest site | ELF | Fractional position | Distance (Å) | Next nearest | Its distance (Å) |
| --- | --- | --- | --- | --- | --- |
| S3 | 0.96 | 0.600 0.786 0.653 | 0.78 | S6 | 2.33 |
| S4 | 0.96 | 0.125 0.614 0.792 | 0.81 | S2 | 2.44 |
| S2 | 0.96 | 0.450 0.729 0.889 | 0.79 | S4 | 2.42 |
| S1 | 0.96 | 0.975 0.829 0.528 | 0.85 | S5 | 2.36 |
| S5 | 0.96 | 0.950 0.871 0.750 | 0.85 | S1 | 2.47 |
| S6 | 0.96 | 0.625 0.529 0.736 | 0.87 | Ca3 | 2.31 |
| Sc3 | 0.89 | 0.950 0.257 0.417 | 0.54 | F8 | 1.66 |
| Sc4 | 0.88 | 0.450 0.386 0.236 | 0.52 | F14 | 1.74 |
| Sc1 | 0.88 | 0.400 0.971 0.847 | 0.55 | F10 | 1.73 |
| Sc2 | 0.88 | 0.025 0.029 0.208 | 0.54 | F21 | 1.64 |
| Ca4 | 0.88 | 0.225 0.686 0.250 | 0.64 | F16 | 2.06 |
| Ca5 | 0.88 | 0.700 0.543 0.431 | 0.60 | F12 | 1.93 |
| Ca6 | 0.88 | 0.200 0.429 0.514 | 0.62 | F8 | 1.90 |
| Ca2 | 0.87 | 0.700 0.171 0.972 | 0.64 | F26 | 1.95 |
| Ca1 | 0.87 | 0.925 0.800 0.986 | 0.62 | F9 | 2.01 |
| Ca3 | 0.87 | 0.650 0.300 0.736 | 0.58 | F26 | 1.97 |
| F30 | 0.86 | 0.800 0.057 0.583 | 0.52 | Cr1 | 2.23 |
| F5 | 0.86 | 0.575 0.157 0.361 | 0.57 | Cr1 | 2.14 |
| F4 | 0.86 | 0.475 0.914 0.500 | 0.55 | Cr1 | 2.14 |
| F3 | 0.85 | 0.975 0.500 0.944 | 0.57 | Cr2 | 2.09 |
| F19 | 0.85 | 0.300 0.029 0.306 | 0.53 | Cr4 | 2.09 |
| F29 | 0.85 | 0.650 0.629 0.056 | 0.57 | Cr2 | 2.13 |
| F21 | 0.85 | 0.775 0.029 0.306 | 0.52 | Cr4 | 2.08 |
| F31 | 0.85 | 0.200 0.643 0.069 | 0.52 | Cr2 | 2.20 |
| F27 | 0.85 | 0.125 0.071 0.542 | 0.58 | Cr1 | 2.08 |
| F1 | 0.85 | 0.000 0.257 0.083 | 0.51 | Cr3 | 2.07 |
| F14 | 0.85 | 0.700 0.386 0.125 | 0.55 | Sc4 | 2.19 |
| F24 | 0.85 | 0.075 0.157 0.833 | 0.56 | Cr3 | 2.15 |
| F22 | 0.85 | 0.375 0.357 0.958 | 0.57 | Cr3 | 2.07 |
| F32 | 0.85 | 0.350 0.971 0.694 | 0.56 | Sc1 | 2.18 |
| F23 | 0.85 | 0.550 0.814 0.167 | 0.54 | Cr4 | 2.16 |
| F17 | 0.85 | 0.175 0.443 0.764 | 0.54 | Cr3 | 2.10 |
| F20 | 0.85 | 0.750 0.371 0.875 | 0.55 | Cr3 | 2.15 |
| F18 | 0.85 | 0.350 0.771 0.417 | 0.53 | Cr4 | 2.14 |
| F25 | 0.85 | 0.850 0.800 0.389 | 0.53 | Cr4 | 2.12 |
| F6 | 0.85 | 0.225 0.400 0.153 | 0.54 | Sc4 | 2.10 |
| F35 | 0.85 | 0.800 0.557 0.292 | 0.57 | Ca5 | 1.80 |
| F2 | 0.85 | 0.400 0.029 0.056 | 0.54 | Sc2 | 2.28 |
| F7 | 0.85 | 0.725 0.429 0.375 | 0.59 | Ca5 | 1.99 |
| F26 | 0.85 | 0.675 0.114 0.819 | 0.52 | Sc1 | 2.19 |
| F8 | 0.85 | 0.125 0.371 0.389 | 0.57 | Sc4 | 2.24 |
| F28 | 0.85 | 0.050 0.214 0.264 | 0.57 | Sc3 | 2.17 |
| F36 | 0.85 | 0.450 0.243 0.639 | 0.55 | Ca3 | 1.86 |
| F13 | 0.85 | 0.475 0.186 0.208 | 0.55 | Sc4 | 2.18 |
| F33 | 0.85 | 0.175 0.857 0.139 | 0.55 | Sc2 | 2.26 |
| F34 | 0.84 | 0.875 0.986 0.028 | 0.55 | Ca1 | 1.83 |
| F11 | 0.84 | 0.900 0.271 0.625 | 0.57 | Ca3 | 2.32 |
| F16 | 0.84 | 0.300 0.543 0.319 | 0.56 | Ca4 | 1.83 |
| F10 | 0.84 | 0.600 0.857 0.917 | 0.55 | Sc1 | 2.15 |
| F9 | 0.84 | 0.075 0.900 0.931 | 0.56 | Ca1 | 1.75 |
| F15 | 0.84 | 0.425 0.514 0.597 | 0.55 | Ca6 | 2.20 |
| F12 | 0.84 | 0.975 0.600 0.486 | 0.55 | Ca5 | 2.30 |
| Cr1 | 0.79 | 0.500 0.057 0.556 | 0.50 | F32 | 1.66 |
| Cr2 | 0.79 | 0.875 0.514 0.097 | 0.50 | F29 | 1.64 |
| Cr3 | 0.79 | 0.100 0.329 0.944 | 0.48 | F3 | 1.60 |
| Cr4 | 0.79 | 0.500 0.900 0.347 | 0.50 | F4 | 1.66 |

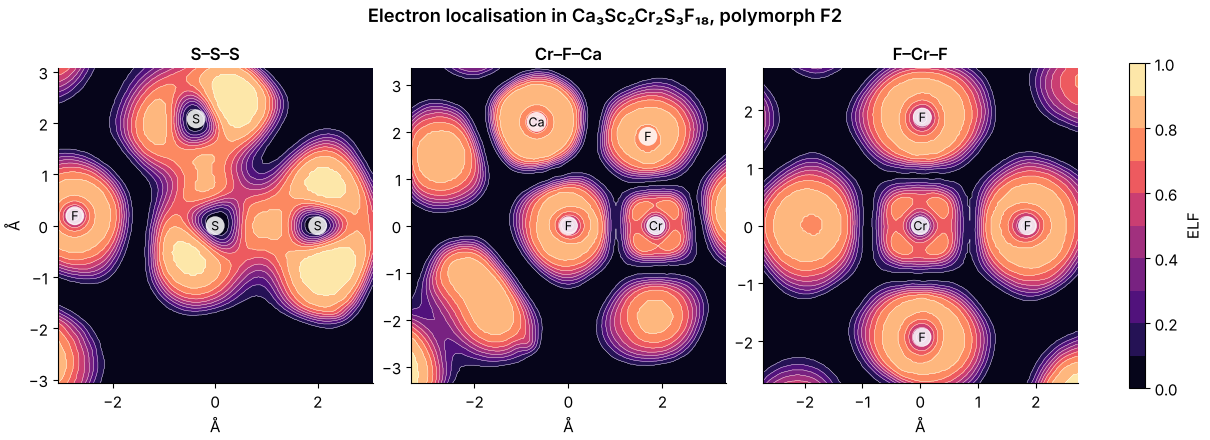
Ordering F2-5 (P1). The electron localisation function of the valence electrons in planes through S–S–S, Cr–F–Ca and F–Cr–F. Atoms within 0.35 Å of a plane are labelled, and values inside their cores mean nothing. Any specks or ragged edges where the density is low are numerical noise.

VASP averages an electron's electrostatic energy in the smooth density over a small sphere round each nucleus. Between atoms of one element, a lower energy tends to bind the core electrons more tightly. It isn't a core level, which also feels exchange and correlation, and the true shape of the atom's own shells inside its sphere. So calculated core levels can split by more or less. These are VASP's values in eV, with the atoms in order of atomic number.

```
 average (electrostatic) potential at core
       1-119.6129       2-119.4889       3-119.6309       4-119.5017       5-119.8506
       6-119.0513       7-119.2868       8-119.7601       9-118.8076      10-118.6288
      11-119.4291      12-118.6352      13-118.9007      14-119.3442      15-118.8232
      16-119.3291      17-119.6085      18-119.3778      19-119.3086      20-119.6446
      21-119.2109      22-119.4520      23-118.6306      24-119.4376      25-119.1856
      26-119.0714      27-119.4642      28-119.3067      29-118.4031      30-119.6157
      31-118.9849      32-119.5759      33-118.8845      34-118.9106      35-119.3807
      36-119.5664      37-142.1832      38-142.1734      39-142.1884      40-141.9464
      41-142.0252      42-142.2946      43 -98.9372      44 -99.3883      45 -99.9455
      46 -99.4972      47 -99.2988      48 -99.5427      49-104.6701      50-105.3553
      51-105.4371      52-105.3987      53-101.4828      54-101.0672      55-101.3895
      56-101.1018
```

| Site | Energy at the core (eV) | Below the element's mean (eV) | Madelung potential of the Bader charges (V) | Of the nominal charges (V) |
| --- | --- | --- | --- | --- |
| Ca1 | -98.937 | -0.50 | -16.49 | -23.68 |
| Ca2 | -99.388 | -0.05 | -15.38 | -6.10 |
| Ca3 | -99.945 | +0.51 | -14.81 | -17.73 |
| Ca4 | -99.497 | +0.06 | -15.79 | -14.21 |
| Ca5 | -99.299 | -0.14 | -15.29 | -21.40 |
| Ca6 | -99.543 | +0.11 | -14.83 | -19.72 |
| Sc1 | -104.670 | -0.55 | -22.00 | -31.15 |
| Sc2 | -105.355 | +0.14 | -22.01 | -14.88 |
| Sc3 | -105.437 | +0.22 | -21.22 | -15.10 |
| Sc4 | -105.399 | +0.18 | -21.75 | -14.17 |
| Cr1 | -101.483 | +0.22 | -21.90 | -40.94 |
| Cr2 | -101.067 | -0.19 | -22.34 | -41.64 |
| Cr3 | -101.389 | +0.13 | -21.62 | -40.79 |
| Cr4 | -101.102 | -0.16 | -22.43 | -40.20 |
| S1 | -142.183 | +0.05 | -2.43 | -20.33 |
| S2 | -142.173 | +0.04 | -3.90 | -21.21 |
| S3 | -142.188 | +0.05 | -1.53 | -22.69 |
| S4 | -141.946 | -0.19 | – | -23.97 |
| S5 | -142.025 | -0.11 | -2.92 | -24.24 |
| S6 | -142.295 | +0.16 | -0.44 | -22.82 |
| F1 | -119.613 | +0.36 | +10.37 | +35.36 |
| F2 | -119.489 | +0.24 | +10.67 | +23.61 |
| F3 | -119.631 | +0.38 | +9.39 | +26.90 |
| F4 | -119.502 | +0.25 | +9.11 | +27.10 |
| F5 | -119.851 | +0.60 | +10.85 | +36.39 |
| F6 | -119.051 | -0.20 | +9.36 | +31.95 |
| F7 | -119.287 | +0.03 | +10.50 | +24.31 |
| F8 | -119.760 | +0.51 | +11.24 | +26.26 |
| F9 | -118.808 | -0.45 | +8.77 | -1.43 |
| F10 | -118.629 | -0.62 | +8.66 | -0.07 |
| F11 | -119.429 | +0.18 | +10.86 | +17.23 |
| F12 | -118.635 | -0.62 | +9.96 | +4.87 |
| F13 | -118.901 | -0.35 | +9.17 | +28.34 |
| F14 | -119.344 | +0.09 | +9.56 | +32.25 |
| F15 | -118.823 | -0.43 | +10.61 | +3.09 |
| F16 | -119.329 | +0.08 | +10.63 | +19.66 |
| F17 | -119.609 | +0.36 | +10.56 | +15.63 |
| F18 | -119.378 | +0.12 | +10.03 | +18.48 |
| F19 | -119.309 | +0.06 | +9.43 | +33.23 |
| F20 | -119.645 | +0.39 | +10.39 | +23.71 |
| F21 | -119.211 | -0.04 | +9.53 | +33.75 |
| F22 | -119.452 | +0.20 | +10.23 | +27.19 |
| F23 | -118.631 | -0.62 | +8.67 | +26.60 |
| F24 | -119.438 | +0.18 | +10.23 | +27.38 |
| F25 | -119.186 | -0.07 | +9.65 | +18.90 |
| F26 | -119.071 | -0.18 | +10.33 | +17.68 |
| F27 | -119.464 | +0.21 | +9.57 | +28.42 |
| F28 | -119.307 | +0.05 | +9.59 | +29.11 |
| F29 | -118.403 | -0.85 | +7.80 | +13.35 |
| F30 | -119.616 | +0.36 | +9.52 | +24.81 |
| F31 | -118.985 | -0.27 | +9.21 | +17.52 |
| F32 | -119.576 | +0.32 | +9.56 | +13.71 |
| F33 | -118.885 | -0.37 | +9.65 | +19.67 |
| F34 | -118.911 | -0.34 | +10.08 | +21.06 |
| F35 | -119.381 | +0.13 | +10.27 | +28.36 |
| F36 | -119.566 | +0.31 | +10.85 | +27.71 |

The Madelung potentials are Ewald sums over point charges at the other nuclei. A higher one binds electrons more tightly, but it leaves out the atom's own charge and the shapes of its neighbours, so it need not follow small shifts. Their energy, E = ½ Σ qV, is -7.27 eV per atom with the Bader charges and -17.36 with the nominal ones.

### Means over the orderings

The weights are scaled to add to one: 0.772 and 0.228. The spread is the weighted standard deviation.

| Element | Bader charge (e) | Spread between orderings (e) | Volume (Å³) |
| --- | --- | --- | --- |
| Ca | +1.701 | 0.007 | 12.05 |
| Sc | +2.255 | 0.008 | 8.37 |
| Cr | +2.106 | 0.001 | 7.47 |
| S | +0.015 | 0.001 | 23.87 |
| F | -0.771 | 0.000 | 14.45 |

| Pair | Distance (Å) | Least density (e/Å³) | Orderings that have it |
| --- | --- | --- | --- |
| S–S | 2.061 | 1.030 | F2-1 (P1) and F2-5 (P1) |
| Cr–F | 1.915 | 0.597 | F2-1 (P1) and F2-5 (P1) |
| Sc–F | 2.053 | 0.491 | F2-1 (P1) and F2-5 (P1) |
| Ca–F | 2.334 | 0.240 | F2-1 (P1) and F2-5 (P1) |
| Ca–S | 3.160 | 0.086 | F2-5 (P1) |

## Thermal expansion and heat capacity of polymorph F2

The phonons here are calculated in the learned interatomic potential that was used for the structure search.

A harmonic crystal doesn't expand. A real one does because its frequencies change with strain, so that straining it can lower the phonons' free energy at the cost of some elastic energy. Two routes are taken. The first expands to first order about the static structure, which gives every direction. The second finds the least of the free energy over several volumes, which also gives the bulk modulus against temperature, but it keeps the static shape of the cell at each volume. Neither includes the change of frequency that the phonons' own amplitudes bring.

Polymorph F2 is an ensemble of orderings. The values are for ordering F2-1 (P1, 56 atoms) and ordering F2-5 (P1, 56 atoms), which stand for 76% and 22% of its weight at 300 K, each for itself and for any uncalculated orderings that are assigned to it. Its values are their averages with those weights, scaled to add up to one, at every temperature, and a spread is their weighted standard deviation. Each is a periodic ordering, so disorder within a crystal isn't included.

### Ordering F2-1

The ordering (P1, 56 atoms) was taken from DFT and relaxed again in the learned potential, since phonons need a structure at rest in the forces that are used. Its volume went from 14.278 to 14.448 Å³ per atom, a change of 1.2%, and the furthest that an atom moved within the cell was 0.085 Å. The conventional cell is then a = 5.689, b = 11.478 and c = 12.729 Å, with α = 84.7°, β = 81.3° and γ = 80.8°.

The force constants come from moving each of the 56 atoms of the primitive cell by ±0.02 Å along three axes, in a supercell of 2744 atoms whose shortest repeat is 36.3 Å. On a mesh of 12×6×4 wave vectors, which avoids Γ, the frequencies reach 19.48 THz and average 8.77 THz. The lowest is 0.23 THz, so none is imaginary.

The mesh's modes are spread as follows, per atom of the crystal. Each mode is divided among the elements by their shares of its kinetic energy.

| Frequency (THz) | All | F | S | Ca | Sc | Cr |
| --- | --- | --- | --- | --- | --- | --- |
| 0.00 to 0.65 | 0.0022 | 0.0010 | 0.0003 | 0.0004 | 0.0003 | 0.0003 |
| 0.65 to 1.30 | 0.0237 | 0.0088 | 0.0071 | 0.0032 | 0.0022 | 0.0025 |
| 1.30 to 1.95 | 0.0823 | 0.0301 | 0.0282 | 0.0111 | 0.0065 | 0.0064 |
| 1.95 to 2.60 | 0.1128 | 0.0534 | 0.0258 | 0.0164 | 0.0086 | 0.0086 |
| 2.60 to 3.25 | 0.1368 | 0.0774 | 0.0203 | 0.0194 | 0.0099 | 0.0098 |
| 3.25 to 3.90 | 0.1388 | 0.0824 | 0.0174 | 0.0217 | 0.0091 | 0.0082 |
| 3.90 to 4.55 | 0.1550 | 0.0977 | 0.0131 | 0.0253 | 0.0097 | 0.0093 |
| 4.55 to 5.20 | 0.1698 | 0.1069 | 0.0178 | 0.0262 | 0.0092 | 0.0096 |
| 5.20 to 5.84 | 0.1586 | 0.1020 | 0.0100 | 0.0287 | 0.0102 | 0.0077 |
| 5.84 to 6.49 | 0.1545 | 0.1048 | 0.0129 | 0.0215 | 0.0088 | 0.0065 |
| 6.49 to 7.14 | 0.1605 | 0.1100 | 0.0140 | 0.0222 | 0.0080 | 0.0062 |
| 7.14 to 7.79 | 0.1486 | 0.1031 | 0.0113 | 0.0212 | 0.0075 | 0.0054 |
| 7.79 to 8.44 | 0.1414 | 0.0934 | 0.0182 | 0.0182 | 0.0067 | 0.0049 |
| 8.44 to 9.09 | 0.1455 | 0.0965 | 0.0170 | 0.0188 | 0.0067 | 0.0064 |
| 9.09 to 9.74 | 0.1350 | 0.1012 | 0.0007 | 0.0176 | 0.0089 | 0.0066 |
| 9.74 to 10.39 | 0.1034 | 0.0732 | 0.0002 | 0.0161 | 0.0067 | 0.0072 |
| 10.39 to 11.04 | 0.0858 | 0.0629 | 0.0001 | 0.0102 | 0.0058 | 0.0069 |
| 11.04 to 11.69 | 0.0893 | 0.0648 | 0.0001 | 0.0067 | 0.0100 | 0.0077 |
| 11.69 to 12.34 | 0.1006 | 0.0797 | 0.0000 | 0.0064 | 0.0076 | 0.0068 |
| 12.34 to 12.99 | 0.0506 | 0.0398 | 0.0001 | 0.0024 | 0.0053 | 0.0030 |
| 12.99 to 13.64 | 0.1040 | 0.0585 | 0.0235 | 0.0018 | 0.0118 | 0.0084 |
| 13.64 to 14.29 | 0.1001 | 0.0535 | 0.0298 | 0.0010 | 0.0094 | 0.0062 |
| 14.29 to 14.94 | 0.0991 | 0.0507 | 0.0319 | 0.0006 | 0.0072 | 0.0087 |
| 14.94 to 15.59 | 0.0952 | 0.0522 | 0.0212 | 0.0006 | 0.0123 | 0.0089 |
| 15.59 to 16.24 | 0.0547 | 0.0377 | 0.0001 | 0.0005 | 0.0067 | 0.0097 |
| 16.24 to 16.88 | 0.0582 | 0.0420 | 0.0001 | 0.0007 | 0.0055 | 0.0100 |
| 16.88 to 17.53 | 0.0698 | 0.0527 | 0.0000 | 0.0008 | 0.0042 | 0.0121 |
| 17.53 to 18.18 | 0.0556 | 0.0428 | 0.0000 | 0.0007 | 0.0045 | 0.0075 |
| 18.18 to 18.83 | 0.0414 | 0.0312 | 0.0000 | 0.0007 | 0.0034 | 0.0061 |
| 18.83 to 19.48 | 0.0268 | 0.0184 | 0.0000 | 0.0004 | 0.0015 | 0.0064 |

#### Heat capacity and entropy

With x = hν/kT, a mode adds k·x²eˣ/(eˣ − 1)² to the heat capacity, k[x/(eˣ − 1) − ln(1 − e⁻ˣ)] to the entropy, and hν/2 + kT ln(1 − e⁻ˣ) to the free energy. These are averaged over the mesh, and given per atom. The mean square frequency is 99.08 THz², which corresponds to a Debye temperature of (h/k)·√(5⟨ν²⟩/3) = 617 K.

| T (K) | Free energy (meV) | Energy (meV) | Entropy (k) | Cv (k) | Cv (J/(g K)) |
| --- | --- | --- | --- | --- | --- |
| 0 | 54.43 | 54.43 | 0.0000 | 0.0000 | 0.0000 |
| 30 | 54.39 | 54.56 | 0.0678 | 0.1696 | 0.0525 |
| 40 | 54.30 | 54.76 | 0.1339 | 0.2989 | 0.0925 |
| 50 | 54.15 | 55.08 | 0.2157 | 0.4413 | 0.1366 |
| 75 | 53.43 | 56.43 | 0.4643 | 0.8085 | 0.2502 |
| 100 | 52.13 | 58.55 | 0.7446 | 1.1496 | 0.3558 |
| 125 | 50.21 | 61.35 | 1.0338 | 1.4463 | 0.4476 |
| 150 | 47.68 | 64.74 | 1.3203 | 1.6961 | 0.5249 |
| 200 | 40.80 | 72.91 | 1.8632 | 2.0711 | 0.6409 |
| 250 | 31.70 | 82.41 | 2.3541 | 2.3208 | 0.7182 |
| 300 | 20.59 | 92.80 | 2.7930 | 2.4885 | 0.7701 |
| 350 | 7.70 | 103.78 | 3.1858 | 2.6040 | 0.8058 |
| 400 | −6.81 | 115.19 | 3.5392 | 2.6858 | 0.8311 |
| 450 | −22.76 | 126.89 | 3.8591 | 2.7454 | 0.8496 |
| 500 | −40.02 | 138.82 | 4.1508 | 2.7899 | 0.8634 |
| 600 | −78.07 | 163.15 | 4.6653 | 2.8505 | 0.8821 |
| 700 | −120.22 | 187.89 | 5.1077 | 2.8885 | 0.8939 |
| 800 | −165.94 | 212.89 | 5.4952 | 2.9138 | 0.9017 |
| 900 | −214.80 | 238.08 | 5.8395 | 2.9314 | 0.9072 |
| 1000 | −266.48 | 263.40 | 6.1490 | 2.9442 | 0.9111 |

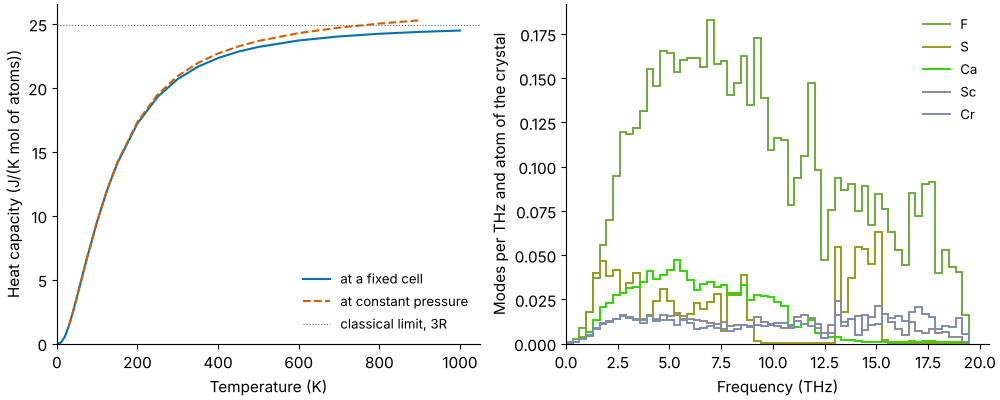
The lattice's heat capacity in ordering F2-1 (left), and the density of the phonons from which it comes, divided among the elements by their shares of each mode's kinetic energy (right). The curve at constant pressure ends before the strain from warming passes 1.7% in the mean or 3% in one direction.

#### Stiffness

The cell was strained by ±0.6% in each of the six Voigt directions, with shears as engineering strains, and its atoms were relaxed each time. x, y and z are the Cartesian axes in which the conventional cell's unit vectors are a = (1.000, 0.001, 0.001), b = (0.160, 0.987, 0.001), c = (0.150, 0.069, 0.986). Stresses are in GPa, and positive in tension.

| Strain | xx | yy | zz | yz | xz | xy | Energy (meV/atom) | Largest shift (Å) |
| --- | --- | --- | --- | --- | --- | --- | --- | --- |
| +xx | 0.351 | 0.176 | 0.211 | −0.034 | 0.011 | −0.028 | 0.099 | 0.022 |
| −xx | −0.363 | −0.185 | −0.221 | 0.033 | −0.014 | 0.026 | 0.101 | 0.022 |
| +yy | 0.176 | 0.414 | 0.244 | −0.008 | 0.011 | −0.028 | 0.116 | 0.026 |
| −yy | −0.184 | −0.423 | −0.252 | 0.008 | −0.012 | 0.026 | 0.118 | 0.027 |
| +zz | 0.211 | 0.243 | 0.488 | −0.005 | 0.006 | −0.036 | 0.136 | 0.027 |
| −zz | −0.222 | −0.253 | −0.499 | 0.009 | −0.008 | 0.039 | 0.138 | 0.027 |
| +yz | −0.035 | −0.008 | −0.007 | 0.155 | −0.009 | 0.000 | 0.046 | 0.015 |
| −yz | 0.032 | 0.008 | 0.008 | −0.156 | 0.010 | 0.001 | 0.046 | 0.015 |
| +xz | 0.011 | 0.010 | 0.005 | −0.010 | 0.126 | −0.030 | 0.034 | 0.015 |
| −xz | −0.014 | −0.013 | −0.008 | 0.009 | −0.127 | 0.029 | 0.034 | 0.015 |
| +xy | −0.028 | −0.028 | −0.038 | −0.001 | −0.029 | 0.126 | 0.038 | 0.014 |
| −xy | 0.026 | 0.025 | 0.038 | 0.001 | 0.029 | −0.127 | 0.034 | 0.014 |

Each column of the stiffness is the difference between two such stresses over 0.012. So C₁₁ = (0.351 − (−0.363))/0.012 = 59.5 GPa. Making the matrix symmetric and giving it the relaxed structure's symmetry changes no entry by more than 0.1 GPa.

| C (GPa) | xx | yy | zz | yz | xz | xy |
| --- | --- | --- | --- | --- | --- | --- |
| xx | 59.5 | 30.0 | 36.0 | −5.6 | 2.1 | −4.5 |
| yy | 30.0 | 69.8 | 41.4 | −1.3 | 2.0 | −4.4 |
| zz | 36.0 | 41.4 | 82.2 | −1.2 | 1.1 | −6.3 |
| yz | −5.6 | −1.3 | −1.2 | 26.0 | −1.6 | −0.1 |
| xz | 2.1 | 2.0 | 1.1 | −1.6 | 21.1 | −4.9 |
| xy | −4.5 | −4.4 | −6.3 | −0.1 | −4.9 | 21.1 |

Its least eigenvalue is 15.8 GPa, so it resists every strain. Its inverse is the compliance S, and one over the sum of S's upper left nine entries is the static bulk modulus under even pressure, 44.0 GPa.

#### Grüneisen parameters

The force constants were calculated again in each of the twelve strained cells. A mode with eigenvector e and angular frequency ω then has γᵢ = −⟨e|∂D/∂εᵢ|e⟩/(2ω²) = −∂ln ω/∂εᵢ, where D is the dynamical matrix, and its volume parameter is the mean of γ along x, y and z. The optical modes at Γ are these. Modes within 0.005 THz share their mean. No separate long-range electric term is added to the phonons, so the splitting of longitudinal from transverse optical modes is missing at Γ and rough near it.

| Mode | THz | Mostly | γ xx | γ yy | γ zz | γ volume |
| --- | --- | --- | --- | --- | --- | --- |
| 4 | 1.18 | S 83% | 2.91 | 7.90 | 4.87 | 5.22 |
| 5 | 1.66 | S 70% | 2.47 | 3.02 | 1.97 | 2.48 |
| 6 | 1.72 | F 58% | 0.12 | −1.29 | 0.46 | −0.24 |
| 7 | 1.89 | F 44% | 3.41 | 1.60 | 2.84 | 2.62 |
| 8 | 1.91 | F 46% | 1.78 | 1.52 | 1.12 | 1.47 |
| 9 | 2.04 | F 40% | 1.77 | 3.62 | −0.23 | 1.72 |
| 10 | 2.25 | F 46% | 4.78 | 1.23 | 2.59 | 2.87 |
| 11 | 2.35 | F 59% | 1.81 | 0.77 | 0.21 | 0.93 |
| 12 | 2.49 | F 61% | 1.97 | 1.14 | 0.22 | 1.11 |
| 13 | 2.57 | F 47% | 0.79 | 1.88 | 1.35 | 1.34 |
| 14 | 2.58 | F 50% | 1.00 | 0.92 | 0.96 | 0.96 |
| 15 | 2.66 | F 65% | 1.15 | 0.49 | 0.03 | 0.56 |
| 16 | 2.75 | F 65% | 0.69 | 0.64 | 0.89 | 0.74 |
| 17 | 2.79 | F 58% | 1.50 | 0.90 | 1.37 | 1.26 |
| 18 | 2.88 | F 59% | 0.88 | 0.65 | 0.52 | 0.68 |
| 19 | 2.96 | F 53% | 1.43 | 2.37 | 1.05 | 1.62 |
| 20 | 3.16 | F 68% | 1.16 | 0.74 | 0.41 | 0.77 |
| 21 | 3.20 | F 53% | 0.49 | 2.18 | 1.82 | 1.50 |
| 22 | 3.29 | F 54% | 1.13 | 0.79 | 0.80 | 0.91 |
| 23 | 3.38 | F 46% | 0.82 | 0.82 | 0.90 | 0.85 |
| 24 | 3.49 | F 39% | 0.94 | 1.40 | 1.40 | 1.25 |
| 25 | 3.55 | F 56% | 0.72 | 1.13 | 1.06 | 0.97 |
| 26 | 3.65 | F 71% | 0.58 | 1.51 | 0.38 | 0.82 |
| 27 | 3.74 | F 57% | 0.01 | 1.22 | 0.94 | 0.72 |
| 28 | 3.90 | F 66% | 0.46 | 1.01 | 0.66 | 0.71 |
| 29 | 3.94 | F 73% | 0.22 | 0.59 | 0.59 | 0.46 |
| 30 | 4.07 | F 53% | 1.07 | 1.13 | 0.68 | 0.96 |
| 31 | 4.10 | F 62% | 0.77 | 0.54 | 0.58 | 0.63 |
| 32 | 4.23 | F 66% | 0.96 | 1.10 | 0.59 | 0.88 |
| 33 | 4.24 | F 50% | 0.96 | 1.10 | 0.59 | 0.88 |
| 34 | 4.27 | F 69% | 0.70 | 0.68 | 0.36 | 0.58 |
| 35 | 4.37 | F 65% | −0.04 | 0.50 | 0.16 | 0.21 |
| 36 | 4.40 | F 61% | 1.02 | 1.22 | 0.92 | 1.05 |
| 37 | 4.55 | F 47% | 0.44 | 0.68 | 0.49 | 0.54 |
| 38 | 4.59 | F 45% | 0.55 | 0.56 | 0.61 | 0.57 |
| 39 | 4.71 | F 79% | 1.50 | 1.01 | 0.63 | 1.05 |
| 40 | 4.77 | F 72% | 0.45 | 0.33 | 0.74 | 0.51 |
| 41 | 4.81 | F 71% | 0.79 | 1.10 | 0.77 | 0.89 |
| 42 | 4.87 | F 73% | 1.20 | 1.15 | 0.34 | 0.90 |
| 43 | 4.92 | F 64% | 1.10 | 0.51 | 0.68 | 0.76 |
| 44 | 4.97 | F 76% | 0.48 | 0.83 | 0.56 | 0.62 |
| 45 | 4.99 | F 52% | 1.00 | 1.11 | 0.88 | 1.00 |
| 46 | 5.09 | F 58% | 0.38 | 0.77 | 0.45 | 0.54 |
| 47 | 5.21 | F 70% | 1.19 | 1.55 | −0.14 | 0.87 |
| 48 | 5.31 | F 71% | 0.95 | 0.81 | 0.74 | 0.84 |
| 49 | 5.39 | F 68% | 0.78 | 0.69 | 0.20 | 0.56 |
| 50 | 5.42 | F 59% | 0.76 | 0.78 | 0.97 | 0.83 |
| 51 | 5.47 | F 57% | 0.73 | 0.79 | 0.45 | 0.66 |
| 52 | 5.59 | F 62% | 0.62 | 0.30 | 0.80 | 0.57 |
| 53 | 5.71 | F 56% | 0.76 | 1.07 | 1.01 | 0.95 |
| 54 | 5.82 | F 80% | 0.85 | 0.64 | 1.40 | 0.97 |
| 55 | 5.83 | F 68% | 0.52 | 0.53 | 0.36 | 0.47 |
| 56 | 5.92 | F 72% | 0.99 | 1.00 | 1.14 | 1.04 |
| 57 | 6.05 | F 76% | 0.79 | 0.58 | 0.72 | 0.70 |
| 58 | 6.10 | F 68% | 1.12 | 1.09 | 0.65 | 0.95 |
| 59 | 6.20 | F 80% | 0.80 | 0.69 | 0.94 | 0.81 |
| 60 | 6.23 | F 71% | 0.56 | 0.65 | 0.29 | 0.50 |
| 61 | 6.32 | F 68% | 0.36 | 0.72 | 0.74 | 0.61 |
| 62 | 6.42 | F 73% | 0.66 | 0.66 | 0.36 | 0.56 |
| 63 | 6.49 | F 72% | 0.58 | 0.68 | 0.56 | 0.61 |
| 64 | 6.57 | F 74% | 0.74 | 0.44 | 0.66 | 0.61 |
| 65 | 6.72 | F 64% | 0.50 | 0.49 | 0.76 | 0.58 |
| 66 | 6.74 | F 80% | 0.80 | 0.50 | 0.49 | 0.60 |
| 67 | 6.78 | F 76% | 0.55 | 0.46 | 0.64 | 0.55 |
| 68 | 6.90 | F 80% | 0.83 | 0.68 | 1.08 | 0.86 |
| 69 | 6.94 | F 75% | 0.60 | 0.63 | 1.13 | 0.79 |
| 70 | 7.04 | F 71% | 0.68 | 0.46 | 0.57 | 0.57 |
| 71 | 7.08 | F 74% | 0.63 | 0.26 | 0.75 | 0.55 |
| 72 | 7.14 | F 73% | 0.79 | 0.73 | 0.59 | 0.71 |
| 73 | 7.19 | F 73% | 0.75 | 0.30 | 0.52 | 0.52 |
| 74 | 7.31 | F 74% | 0.54 | 0.48 | 0.64 | 0.55 |
| 75 | 7.39 | S 63% | 0.78 | 0.50 | 0.36 | 0.55 |
| 76 | 7.41 | F 50% | 0.60 | 0.36 | 0.39 | 0.45 |
| 77 | 7.51 | F 60% | 0.84 | 0.67 | 0.90 | 0.80 |
| 78 | 7.59 | F 52% | 0.58 | 0.51 | 0.52 | 0.54 |
| 79 | 7.63 | F 73% | 0.57 | 0.61 | 0.60 | 0.59 |
| 80 | 7.73 | F 71% | 0.41 | 0.42 | 0.71 | 0.51 |
| 81 | 7.77 | F 65% | 0.70 | 0.68 | 1.00 | 0.79 |
| 82 | 7.90 | F 79% | 0.84 | 0.62 | 0.96 | 0.80 |
| 83 | 7.93 | F 56% | 0.77 | 0.66 | 1.01 | 0.81 |
| 84 | 8.00 | S 73% | 0.50 | 0.34 | 0.62 | 0.49 |
| 85 | 8.06 | F 66% | 0.51 | 0.57 | 0.71 | 0.59 |
| 86 | 8.16 | F 71% | 0.81 | 0.57 | 0.86 | 0.75 |
| 87 | 8.25 | F 72% | 0.35 | 0.44 | 0.50 | 0.43 |
| 88 | 8.35 | F 71% | 0.55 | 0.85 | 0.99 | 0.79 |
| 89 | 8.45 | F 72% | 0.56 | 0.64 | 0.68 | 0.63 |
| 90 | 8.46 | S 69% | 0.77 | 0.36 | 0.29 | 0.48 |
| 91 | 8.59 | F 68% | 0.77 | 0.46 | 0.73 | 0.65 |
| 92 | 8.63 | F 78% | 0.25 | 0.53 | 0.91 | 0.56 |
| 93 | 8.70 | F 72% | 0.57 | 0.79 | 0.94 | 0.76 |
| 94 | 8.83 | F 61% | 0.80 | 0.71 | 1.05 | 0.85 |
| 95 | 8.89 | F 77% | 0.54 | 0.60 | 0.88 | 0.67 |
| 96 | 8.97 | F 81% | 0.79 | 0.60 | 0.94 | 0.78 |
| 97 | 9.10 | F 71% | 1.05 | 0.64 | 0.49 | 0.73 |
| 98 | 9.13 | F 84% | 0.25 | 0.46 | 0.65 | 0.45 |
| 99 | 9.28 | F 77% | 0.47 | 0.70 | 0.74 | 0.64 |
| 100 | 9.34 | F 80% | 0.36 | 0.30 | 0.41 | 0.36 |
| 101 | 9.40 | F 59% | 0.77 | 0.72 | 1.14 | 0.88 |
| 102 | 9.47 | F 64% | 0.40 | 0.62 | 0.85 | 0.62 |
| 103 | 9.62 | F 62% | 0.88 | 0.65 | 0.83 | 0.78 |
| 104 | 9.65 | F 73% | 0.46 | 0.72 | 0.54 | 0.57 |
| 105 | 9.71 | F 74% | 0.70 | 0.82 | 1.00 | 0.84 |
| 106 | 9.82 | F 69% | 0.48 | 0.42 | 0.74 | 0.55 |
| 107 | 9.90 | F 75% | 0.66 | 0.67 | 0.74 | 0.69 |
| 108 | 10.04 | F 75% | 0.63 | 0.68 | 0.99 | 0.76 |
| 109 | 10.18 | F 58% | 0.73 | 0.52 | 1.19 | 0.82 |
| 110 | 10.32 | F 75% | 0.72 | 0.70 | 0.78 | 0.73 |
| 111 | 10.42 | F 79% | 0.52 | 0.56 | 0.87 | 0.65 |
| 112 | 10.51 | F 72% | 0.48 | 0.48 | 0.73 | 0.57 |
| 113 | 10.65 | F 77% | 0.59 | 0.54 | 0.98 | 0.70 |
| 114 | 10.75 | F 81% | 0.52 | 0.88 | 1.15 | 0.85 |
| 115 | 10.91 | F 76% | 0.62 | 0.88 | 1.09 | 0.86 |
| 116 | 11.03 | F 75% | 0.78 | 0.81 | 0.78 | 0.79 |
| 117 | 11.07 | F 70% | 0.70 | 0.92 | 0.77 | 0.79 |
| 118 | 11.17 | F 68% | 0.62 | 0.82 | 0.91 | 0.78 |
| 119 | 11.38 | F 70% | 0.98 | 0.92 | 1.00 | 0.97 |
| 120 | 11.51 | F 73% | 0.68 | 0.89 | 0.90 | 0.82 |
| 121 | 11.81 | F 81% | 0.50 | 0.76 | 0.85 | 0.70 |
| 122 | 11.85 | F 83% | 0.77 | 0.98 | 0.80 | 0.85 |
| 123 | 11.92 | F 75% | 0.74 | 0.98 | 0.92 | 0.88 |
| 124 | 12.00 | F 83% | 0.98 | 0.74 | 0.71 | 0.81 |
| 125 | 12.12 | F 79% | 0.57 | 1.10 | 0.94 | 0.87 |
| 126 | 12.23 | F 81% | 0.60 | 1.13 | 1.15 | 0.96 |
| 127 | 12.51 | F 78% | 0.73 | 0.85 | 1.03 | 0.87 |
| 128 | 12.84 | F 70% | 0.34 | 0.75 | 1.04 | 0.71 |
| 129 | 12.94 | F 79% | 0.37 | 0.82 | 1.47 | 0.89 |
| 130 | 13.08 | S 95% | 0.14 | 0.29 | 0.31 | 0.24 |
| 131 | 13.16 | F 72% | 0.73 | 1.30 | 0.69 | 0.91 |
| 132 | 13.24 | F 65% | 0.60 | 1.04 | 1.01 | 0.88 |
| 133 | 13.38 | F 84% | 0.46 | 0.81 | 0.99 | 0.75 |
| 134 | 13.46 | F 69% | 0.32 | 0.82 | 1.05 | 0.73 |
| 135 | 13.64 | F 76% | 0.87 | 1.22 | 1.02 | 1.04 |
| 136 | 13.76 | S 98% | 0.24 | 0.14 | −0.06 | 0.11 |
| 137 | 13.93 | F 74% | 0.80 | 0.87 | 0.46 | 0.71 |
| 138 | 13.99 | F 80% | 0.76 | 0.96 | 0.91 | 0.88 |
| 139 | 14.10 | S 97% | 0.16 | 0.11 | −0.08 | 0.06 |
| 140 | 14.24 | F 78% | 0.69 | 0.67 | 0.79 | 0.72 |
| 141 | 14.38 | F 82% | 0.87 | 0.54 | 0.84 | 0.75 |
| 142 | 14.53 | F 78% | 0.85 | 0.91 | 0.88 | 0.88 |
| 143 | 14.57 | S 83% | 0.31 | 0.33 | 0.44 | 0.36 |
| 144 | 14.62 | F 59% | 0.69 | 0.82 | 0.95 | 0.82 |
| 145 | 14.81 | F 57% | 0.61 | 0.79 | 0.86 | 0.75 |
| 146 | 14.92 | S 80% | 0.25 | 0.33 | 0.47 | 0.35 |
| 147 | 15.07 | F 67% | 0.63 | 0.71 | 0.93 | 0.75 |
| 148 | 15.10 | F 61% | 0.66 | 0.61 | 0.86 | 0.71 |
| 149 | 15.14 | F 61% | 0.49 | 0.63 | 0.67 | 0.60 |
| 150 | 15.21 | S 81% | 0.24 | 0.38 | 0.73 | 0.45 |
| 151 | 15.43 | F 63% | 0.73 | 0.59 | 0.76 | 0.69 |
| 152 | 15.58 | F 75% | 0.51 | 0.66 | 0.64 | 0.60 |
| 153 | 15.67 | F 72% | 0.90 | 1.14 | 0.86 | 0.97 |
| 154 | 15.85 | F 69% | 0.72 | 0.72 | 0.65 | 0.70 |
| 155 | 16.12 | F 70% | 0.55 | 0.82 | 0.69 | 0.69 |
| 156 | 16.61 | F 72% | 0.70 | 0.80 | 0.94 | 0.81 |
| 157 | 16.72 | F 75% | 0.60 | 0.60 | 0.84 | 0.68 |
| 158 | 16.86 | F 75% | 0.66 | 0.82 | 0.96 | 0.81 |
| 159 | 16.89 | F 62% | 0.75 | 0.55 | 1.00 | 0.77 |
| 160 | 17.22 | F 69% | 0.60 | 0.66 | 0.69 | 0.65 |
| 161 | 17.41 | F 85% | 0.56 | 0.54 | 0.76 | 0.62 |
| 162 | 17.57 | F 87% | 0.45 | 0.70 | 0.72 | 0.62 |
| 163 | 17.62 | F 80% | 0.48 | 0.48 | 0.65 | 0.54 |
| 164 | 17.68 | F 78% | 0.51 | 0.46 | 0.50 | 0.49 |
| 165 | 17.90 | F 79% | 0.67 | 0.63 | 0.61 | 0.64 |
| 166 | 18.40 | F 77% | 0.43 | 0.66 | 0.84 | 0.65 |
| 167 | 19.02 | F 69% | 0.71 | 0.57 | 0.72 | 0.66 |
| 168 | 19.23 | F 74% | 0.59 | 0.50 | 0.63 | 0.57 |

Over the whole mesh, with the branches numbered by frequency at each wave vector:

| Branch | Range (THz) | Mean γ | Its standard deviation | Heat capacity at 300 K (k) | Mostly |
| --- | --- | --- | --- | --- | --- |
| 1 | 0.23 to 1.57 | 1.04 | 0.74 | 0.997 | F 37% |
| 2 | 0.32 to 1.68 | 1.46 | 0.83 | 0.996 | F 39% |
| 3 | 0.61 to 1.84 | 2.17 | 1.07 | 0.995 | S 37% |
| 4 | 1.17 to 1.96 | 1.76 | 0.88 | 0.994 | S 39% |
| 5 | 1.37 to 2.04 | 1.69 | 0.66 | 0.993 | S 37% |
| 6 | 1.49 to 2.14 | 1.65 | 0.57 | 0.993 | F 37% |
| 7 | 1.71 to 2.20 | 1.34 | 0.51 | 0.992 | F 43% |
| 8 | 1.84 to 2.32 | 1.15 | 0.42 | 0.991 | F 47% |
| 9 | 1.99 to 2.40 | 1.27 | 0.56 | 0.990 | F 48% |
| 10 | 2.12 to 2.48 | 1.18 | 0.55 | 0.989 | F 50% |
| 11 | 2.27 to 2.58 | 1.14 | 0.40 | 0.988 | F 48% |
| 12 | 2.35 to 2.72 | 0.99 | 0.38 | 0.987 | F 52% |
| 13 | 2.46 to 2.77 | 1.08 | 0.38 | 0.986 | F 53% |
| 14 | 2.52 to 2.88 | 1.00 | 0.30 | 0.985 | F 55% |
| 15 | 2.58 to 2.94 | 0.98 | 0.28 | 0.984 | F 60% |
| 16 | 2.68 to 3.02 | 1.01 | 0.28 | 0.983 | F 59% |
| 17 | 2.77 to 3.07 | 1.03 | 0.23 | 0.982 | F 57% |
| 18 | 2.87 to 3.15 | 1.08 | 0.24 | 0.981 | F 55% |
| 19 | 2.97 to 3.21 | 1.02 | 0.21 | 0.980 | F 56% |
| 20 | 3.08 to 3.30 | 1.00 | 0.24 | 0.978 | F 56% |
| 21 | 3.17 to 3.41 | 0.97 | 0.21 | 0.977 | F 54% |
| 22 | 3.25 to 3.47 | 0.95 | 0.27 | 0.976 | F 55% |
| 23 | 3.31 to 3.56 | 0.89 | 0.22 | 0.975 | F 55% |
| 24 | 3.44 to 3.61 | 0.83 | 0.22 | 0.974 | F 56% |
| 25 | 3.51 to 3.69 | 0.74 | 0.18 | 0.973 | F 63% |
| 26 | 3.57 to 3.77 | 0.70 | 0.14 | 0.971 | F 65% |
| 27 | 3.70 to 3.86 | 0.69 | 0.14 | 0.970 | F 63% |
| 28 | 3.79 to 3.95 | 0.74 | 0.18 | 0.969 | F 63% |
| 29 | 3.88 to 4.02 | 0.80 | 0.18 | 0.967 | F 65% |
| 30 | 3.93 to 4.09 | 0.82 | 0.18 | 0.966 | F 63% |
| 31 | 4.00 to 4.17 | 0.77 | 0.15 | 0.965 | F 64% |
| 32 | 4.10 to 4.25 | 0.75 | 0.17 | 0.964 | F 64% |
| 33 | 4.18 to 4.34 | 0.63 | 0.14 | 0.963 | F 63% |
| 34 | 4.22 to 4.40 | 0.75 | 0.14 | 0.961 | F 64% |
| 35 | 4.30 to 4.47 | 0.67 | 0.15 | 0.960 | F 63% |
| 36 | 4.35 to 4.54 | 0.69 | 0.19 | 0.959 | F 63% |
| 37 | 4.45 to 4.62 | 0.67 | 0.13 | 0.957 | F 58% |
| 38 | 4.53 to 4.70 | 0.67 | 0.14 | 0.956 | F 62% |
| 39 | 4.63 to 4.74 | 0.74 | 0.19 | 0.954 | F 61% |
| 40 | 4.68 to 4.82 | 0.73 | 0.15 | 0.953 | F 62% |
| 41 | 4.75 to 4.91 | 0.65 | 0.18 | 0.952 | F 65% |
| 42 | 4.82 to 4.99 | 0.60 | 0.16 | 0.951 | F 64% |
| 43 | 4.88 to 5.04 | 0.67 | 0.16 | 0.949 | F 66% |
| 44 | 4.97 to 5.11 | 0.70 | 0.14 | 0.948 | F 64% |
| 45 | 5.00 to 5.19 | 0.69 | 0.15 | 0.947 | F 63% |
| 46 | 5.09 to 5.24 | 0.65 | 0.13 | 0.945 | F 62% |
| 47 | 5.15 to 5.34 | 0.66 | 0.11 | 0.944 | F 63% |
| 48 | 5.22 to 5.36 | 0.71 | 0.12 | 0.942 | F 63% |
| 49 | 5.30 to 5.43 | 0.71 | 0.15 | 0.941 | F 62% |
| 50 | 5.39 to 5.49 | 0.70 | 0.14 | 0.939 | F 63% |
| 51 | 5.46 to 5.60 | 0.78 | 0.13 | 0.937 | F 62% |
| 52 | 5.55 to 5.68 | 0.74 | 0.13 | 0.936 | F 66% |
| 53 | 5.60 to 5.75 | 0.72 | 0.14 | 0.934 | F 66% |
| 54 | 5.68 to 5.81 | 0.75 | 0.15 | 0.932 | F 68% |
| 55 | 5.75 to 5.91 | 0.72 | 0.16 | 0.931 | F 68% |
| 56 | 5.82 to 5.99 | 0.77 | 0.14 | 0.929 | F 64% |
| 57 | 5.87 to 6.06 | 0.73 | 0.13 | 0.927 | F 67% |
| 58 | 5.95 to 6.14 | 0.72 | 0.12 | 0.925 | F 69% |
| 59 | 6.03 to 6.23 | 0.72 | 0.13 | 0.924 | F 71% |
| 60 | 6.08 to 6.32 | 0.72 | 0.11 | 0.922 | F 72% |
| 61 | 6.12 to 6.40 | 0.68 | 0.10 | 0.920 | F 68% |
| 62 | 6.17 to 6.49 | 0.67 | 0.10 | 0.918 | F 67% |
| 63 | 6.24 to 6.56 | 0.66 | 0.10 | 0.917 | F 67% |
| 64 | 6.32 to 6.63 | 0.64 | 0.10 | 0.915 | F 66% |
| 65 | 6.40 to 6.71 | 0.67 | 0.11 | 0.913 | F 66% |
| 66 | 6.48 to 6.82 | 0.69 | 0.13 | 0.911 | F 67% |
| 67 | 6.56 to 6.87 | 0.74 | 0.12 | 0.909 | F 69% |
| 68 | 6.63 to 6.94 | 0.73 | 0.12 | 0.907 | F 68% |
| 69 | 6.76 to 7.01 | 0.73 | 0.12 | 0.905 | F 68% |
| 70 | 6.82 to 7.08 | 0.73 | 0.13 | 0.903 | F 69% |
| 71 | 6.90 to 7.13 | 0.67 | 0.09 | 0.901 | F 69% |
| 72 | 6.95 to 7.21 | 0.69 | 0.09 | 0.900 | F 67% |
| 73 | 7.01 to 7.31 | 0.65 | 0.10 | 0.898 | F 63% |
| 74 | 7.05 to 7.39 | 0.64 | 0.10 | 0.896 | F 67% |
| 75 | 7.18 to 7.41 | 0.63 | 0.09 | 0.894 | F 65% |
| 76 | 7.28 to 7.48 | 0.66 | 0.09 | 0.892 | F 68% |
| 77 | 7.33 to 7.58 | 0.66 | 0.10 | 0.890 | F 72% |
| 78 | 7.42 to 7.63 | 0.65 | 0.10 | 0.888 | F 72% |
| 79 | 7.51 to 7.67 | 0.71 | 0.12 | 0.886 | F 72% |
| 80 | 7.59 to 7.81 | 0.65 | 0.08 | 0.883 | F 74% |
| 81 | 7.67 to 7.87 | 0.63 | 0.08 | 0.881 | F 74% |
| 82 | 7.75 to 7.94 | 0.66 | 0.09 | 0.878 | F 72% |
| 83 | 7.89 to 7.99 | 0.64 | 0.09 | 0.875 | F 71% |
| 84 | 7.98 to 8.08 | 0.63 | 0.10 | 0.873 | F 58% |
| 85 | 8.04 to 8.16 | 0.59 | 0.10 | 0.871 | F 60% |
| 86 | 8.11 to 8.23 | 0.62 | 0.12 | 0.869 | F 56% |
| 87 | 8.19 to 8.33 | 0.65 | 0.08 | 0.867 | F 70% |
| 88 | 8.26 to 8.44 | 0.66 | 0.08 | 0.864 | F 69% |
| 89 | 8.34 to 8.48 | 0.63 | 0.08 | 0.862 | F 68% |
| 90 | 8.42 to 8.59 | 0.64 | 0.10 | 0.860 | F 64% |
| 91 | 8.46 to 8.62 | 0.69 | 0.09 | 0.858 | F 65% |
| 92 | 8.52 to 8.73 | 0.68 | 0.09 | 0.856 | F 65% |
| 93 | 8.63 to 8.78 | 0.68 | 0.08 | 0.853 | F 65% |
| 94 | 8.71 to 8.87 | 0.68 | 0.07 | 0.851 | F 62% |
| 95 | 8.81 to 8.93 | 0.70 | 0.07 | 0.848 | F 66% |
| 96 | 8.87 to 9.08 | 0.75 | 0.07 | 0.845 | F 72% |
| 97 | 8.94 to 9.14 | 0.72 | 0.10 | 0.842 | F 74% |
| 98 | 9.04 to 9.22 | 0.68 | 0.12 | 0.839 | F 75% |
| 99 | 9.13 to 9.29 | 0.65 | 0.10 | 0.837 | F 76% |
| 100 | 9.25 to 9.36 | 0.61 | 0.09 | 0.834 | F 77% |
| 101 | 9.32 to 9.47 | 0.67 | 0.11 | 0.832 | F 75% |
| 102 | 9.39 to 9.56 | 0.68 | 0.10 | 0.829 | F 73% |
| 103 | 9.48 to 9.64 | 0.73 | 0.11 | 0.826 | F 74% |
| 104 | 9.60 to 9.75 | 0.70 | 0.08 | 0.823 | F 75% |
| 105 | 9.70 to 9.85 | 0.73 | 0.08 | 0.820 | F 72% |
| 106 | 9.75 to 9.97 | 0.70 | 0.12 | 0.816 | F 69% |
| 107 | 9.86 to 10.09 | 0.71 | 0.10 | 0.812 | F 67% |
| 108 | 10.00 to 10.20 | 0.74 | 0.08 | 0.809 | F 72% |
| 109 | 10.11 to 10.33 | 0.70 | 0.12 | 0.804 | F 71% |
| 110 | 10.24 to 10.38 | 0.71 | 0.08 | 0.801 | F 74% |
| 111 | 10.35 to 10.50 | 0.70 | 0.06 | 0.798 | F 73% |
| 112 | 10.44 to 10.60 | 0.67 | 0.06 | 0.794 | F 72% |
| 113 | 10.54 to 10.70 | 0.70 | 0.05 | 0.790 | F 75% |
| 114 | 10.70 to 10.86 | 0.78 | 0.04 | 0.786 | F 74% |
| 115 | 10.89 to 11.07 | 0.79 | 0.05 | 0.778 | F 72% |
| 116 | 11.02 to 11.20 | 0.77 | 0.04 | 0.774 | F 75% |
| 117 | 11.10 to 11.33 | 0.81 | 0.04 | 0.769 | F 69% |
| 118 | 11.19 to 11.49 | 0.82 | 0.06 | 0.764 | F 72% |
| 119 | 11.38 to 11.56 | 0.83 | 0.07 | 0.761 | F 73% |
| 120 | 11.50 to 11.66 | 0.86 | 0.05 | 0.757 | F 74% |
| 121 | 11.67 to 11.83 | 0.85 | 0.08 | 0.751 | F 79% |
| 122 | 11.74 to 11.90 | 0.89 | 0.09 | 0.748 | F 81% |
| 123 | 11.85 to 11.95 | 0.88 | 0.08 | 0.745 | F 79% |
| 124 | 11.94 to 12.15 | 0.77 | 0.08 | 0.741 | F 81% |
| 125 | 12.08 to 12.31 | 0.87 | 0.03 | 0.735 | F 78% |
| 126 | 12.22 to 12.44 | 0.91 | 0.04 | 0.731 | F 79% |
| 127 | 12.50 to 12.72 | 0.78 | 0.08 | 0.720 | F 79% |
| 128 | 12.73 to 12.92 | 0.77 | 0.04 | 0.712 | F 81% |
| 129 | 12.94 to 13.09 | 0.83 | 0.05 | 0.706 | F 71% |
| 130 | 13.03 to 13.17 | 0.62 | 0.25 | 0.702 | F 48% |
| 131 | 13.10 to 13.22 | 0.50 | 0.29 | 0.700 | S 53% |
| 132 | 13.20 to 13.28 | 0.84 | 0.21 | 0.697 | F 56% |
| 133 | 13.31 to 13.43 | 0.76 | 0.07 | 0.692 | F 81% |
| 134 | 13.44 to 13.56 | 0.78 | 0.06 | 0.687 | F 75% |
| 135 | 13.59 to 13.73 | 0.53 | 0.32 | 0.682 | S 55% |
| 136 | 13.67 to 13.77 | 0.55 | 0.34 | 0.679 | S 43% |
| 137 | 13.75 to 13.98 | 0.91 | 0.07 | 0.675 | F 77% |
| 138 | 13.90 to 14.09 | 0.74 | 0.23 | 0.669 | F 66% |
| 139 | 14.07 to 14.17 | 0.15 | 0.20 | 0.666 | S 83% |
| 140 | 14.18 to 14.30 | 0.75 | 0.06 | 0.660 | F 75% |
| 141 | 14.36 to 14.47 | 0.81 | 0.04 | 0.654 | F 79% |
| 142 | 14.45 to 14.55 | 0.87 | 0.07 | 0.651 | F 73% |
| 143 | 14.56 to 14.58 | 0.29 | 0.03 | 0.648 | S 90% |
| 144 | 14.62 to 14.83 | 0.82 | 0.06 | 0.641 | F 68% |
| 145 | 14.80 to 14.93 | 0.64 | 0.18 | 0.637 | F 45% |
| 146 | 14.91 to 15.04 | 0.51 | 0.17 | 0.634 | S 55% |
| 147 | 15.00 to 15.14 | 0.75 | 0.07 | 0.630 | F 67% |
| 148 | 15.09 to 15.24 | 0.60 | 0.13 | 0.625 | S 44% |
| 149 | 15.18 to 15.36 | 0.61 | 0.16 | 0.623 | S 48% |
| 150 | 15.22 to 15.50 | 0.74 | 0.09 | 0.618 | F 65% |
| 151 | 15.42 to 15.66 | 0.77 | 0.10 | 0.612 | F 69% |
| 152 | 15.55 to 15.90 | 0.70 | 0.08 | 0.605 | F 70% |
| 153 | 15.70 to 15.99 | 0.74 | 0.07 | 0.599 | F 68% |
| 154 | 15.87 to 16.32 | 0.65 | 0.09 | 0.590 | F 69% |
| 155 | 16.07 to 16.56 | 0.70 | 0.06 | 0.582 | F 71% |
| 156 | 16.54 to 16.76 | 0.71 | 0.04 | 0.572 | F 72% |
| 157 | 16.68 to 16.86 | 0.71 | 0.07 | 0.566 | F 74% |
| 158 | 16.83 to 17.09 | 0.69 | 0.05 | 0.561 | F 71% |
| 159 | 16.92 to 17.24 | 0.66 | 0.06 | 0.555 | F 72% |
| 160 | 17.20 to 17.44 | 0.65 | 0.03 | 0.546 | F 78% |
| 161 | 17.38 to 17.54 | 0.64 | 0.03 | 0.541 | F 80% |
| 162 | 17.49 to 17.69 | 0.60 | 0.03 | 0.537 | F 80% |
| 163 | 17.58 to 17.99 | 0.53 | 0.03 | 0.532 | F 78% |
| 164 | 17.69 to 18.10 | 0.57 | 0.04 | 0.526 | F 75% |
| 165 | 17.90 to 18.40 | 0.60 | 0.03 | 0.514 | F 73% |
| 166 | 18.38 to 18.67 | 0.65 | 0.04 | 0.505 | F 78% |
| 167 | 18.65 to 19.11 | 0.62 | 0.04 | 0.494 | F 72% |
| 168 | 18.95 to 19.48 | 0.54 | 0.03 | 0.482 | F 69% |

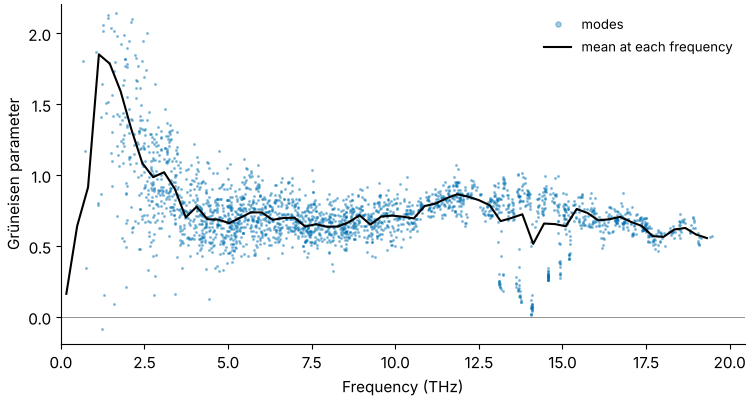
The volume Grüneisen parameters of 2,500 modes of ordering F2-1 picked at random from the mesh, of which 18 lie outside the plot. A positive one softens as the crystal swells. Modes with a negative one hold 0.1% of the heat capacity at 300 K.

#### Expansion to first order

Warming at a fixed cell builds up a thermal pressure, positive in compression, whose slope with temperature is Σ c·γᵢ/V over the modes, where c is a mode's heat capacity. Letting the cell yield turns that into α = S·Σ c·γ/V. At 300 K, Cv = 2.4885 k per atom and V = 14.448 Å³ per atom, so Cv/V = 2.3780 MPa/K.

| Direction | γ, weighted by heat capacity | Thermal pressure's slope (MPa/K) | α (10⁻⁶/K) |
| --- | --- | --- | --- |
| xx | 0.793 | 1.887 | 22.82 |
| yy | 0.793 | 1.886 | 14.90 |
| zz | 0.762 | 1.813 | 6.38 |
| yz | 0.042 | 0.100 | 10.38 |
| xz | 0.041 | 0.097 | 6.82 |
| xy | 0.103 | 0.244 | 23.15 |

The first three add up to a volume coefficient of 44.1×10⁻⁶/K, and the shears are engineering strains. The tensor's principal values are 3.5, 8.2, 32.4×10⁻⁶/K. Zero-point motion alone swells the static cell by 0.94% in volume. The heat capacity at constant pressure adds T·V·α·C·α, which is 0.0283 k per atom at 300 K.

| T (K) | γ = αBV/Cv | α along a (10⁻⁶/K) | along b | along c | α volume | Volume over the static one (%) | Cp (J/(K mol of atoms)) |
| --- | --- | --- | --- | --- | --- | --- | --- |
| 30 | 1.515 | 4.14 | 3.08 | −0.02 | 5.59 | 0.943 | 1.410 |
| 40 | 1.342 | 6.23 | 4.68 | 0.21 | 8.72 | 0.950 | 2.487 |
| 50 | 1.222 | 8.12 | 6.18 | 0.51 | 11.72 | 0.960 | 3.673 |
| 75 | 1.050 | 11.98 | 9.25 | 1.58 | 18.46 | 0.998 | 6.735 |
| 100 | 0.964 | 14.83 | 11.52 | 2.86 | 24.09 | 1.052 | 9.585 |
| 125 | 0.914 | 16.92 | 13.28 | 4.09 | 28.74 | 1.118 | 12.071 |
| 150 | 0.882 | 18.50 | 14.67 | 5.19 | 32.53 | 1.195 | 14.170 |
| 200 | 0.846 | 20.64 | 16.66 | 6.86 | 38.08 | 1.372 | 17.340 |
| 250 | 0.827 | 21.97 | 17.94 | 7.99 | 41.70 | 1.572 | 19.473 |
| 300 | 0.815 | 22.83 | 18.78 | 8.74 | 44.10 | 1.787 | 20.925 |
| 350 | 0.808 | 23.42 | 19.35 | 9.26 | 45.75 | 2.012 | 21.944 |
| 400 | 0.803 | 23.82 | 19.75 | 9.63 | 46.90 | 2.244 | 22.682 |
| 450 | 0.800 | 24.12 | 20.04 | 9.90 | 47.75 | 2.480 | 23.235 |
| 500 | 0.798 | 24.34 | 20.25 | 10.10 | 48.37 | 2.721 | 23.662 |
| 600 | 0.794 | 24.63 | 20.54 | 10.37 | 49.22 | 3.209 | 24.278 |
| 700 | 0.792 | 24.82 | 20.72 | 10.54 | 49.76 | 3.704 | 24.703 |
| 800 | 0.791 | 24.94 | 20.85 | 10.66 | 50.11 | 4.204 | 25.022 |
| 900 | 0.790 | 25.03 | 20.93 | 10.74 | 50.36 | 4.706 | 25.277 |

Under 30 K the mesh is too coarse for the few modes that count. By 1000 K the strain from warming has passed 1.7% in the mean or 3% in one direction, and a theory of first order gives no value.

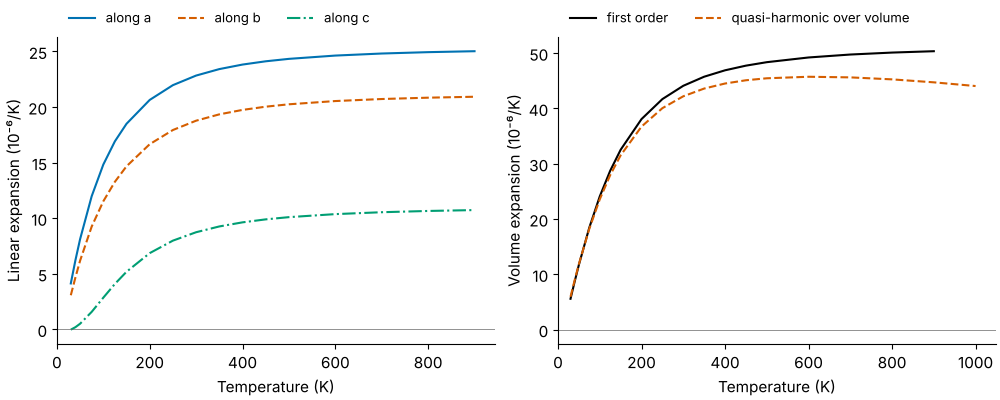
The coefficients of thermal expansion of ordering F2-1, along the conventional cell's axes to first order (left) and of its volume (right). The first-order curves end before the strain from warming passes 1.7% in the mean or 3% in one direction. The quasi-harmonic curve ends where its least free energy leaves the volumes in the fit, or at 1,000 K.

#### The quasi-harmonic approximation over volume

At each of these volumes the cell's shape and the atoms were relaxed in the static potential, and the phonons were calculated again. Energies are in meV per atom, the static one being measured from the static minimum.

| Change (%) | Volume (Å³/atom) | Static energy | Static pressure (GPa) | Lowest mode (THz) | Mean (THz) | Phonons' free energy at 0 K | 300 K | 600 K | 900 K | In the fit |
| --- | --- | --- | --- | --- | --- | --- | --- | --- | --- | --- |
| −3.5 | 13.942 | 2.61 | 1.703 | 0.23 | 8.983 | 55.73 | 22.82 | −74.13 | −209.06 | no |
| −2.0 | 14.159 | 0.83 | 0.934 | 0.23 | 8.895 | 55.18 | 21.94 | −75.66 | −211.28 | yes |
| −1.0 | 14.303 | 0.20 | 0.454 | 0.23 | 8.834 | 54.80 | 21.27 | −76.85 | −213.02 | yes |
| 0.0 | 14.448 | 0.00 | 0.000 | 0.23 | 8.775 | 54.43 | 20.59 | −78.07 | −214.80 | yes |
| 1.0 | 14.592 | 0.19 | −0.426 | 0.23 | 8.716 | 54.07 | 19.89 | −79.32 | −216.64 | yes |
| 2.0 | 14.737 | 0.76 | −0.825 | 0.23 | 8.662 | 53.73 | 19.26 | −80.44 | −218.29 | yes |
| 3.5 | 14.953 | 2.25 | −1.364 | 0.22 | 8.582 | 53.24 | 18.24 | −82.30 | −221.01 | yes |
| 5.0 | 15.170 | 4.41 | −1.814 | 0.20 | 8.511 | 52.80 | 17.33 | −83.96 | −223.47 | yes |
| 7.0 | 15.459 | 8.15 | −2.311 | 0.20 | 8.430 | 52.29 | 16.31 | −85.80 | −226.16 | yes |
| 9.5 | 15.820 | 13.95 | −2.835 | 0.22 | 8.342 | 51.75 | 15.28 | −87.65 | −228.88 | yes |

Modes that are imaginary or under 0.1 THz are left out of the sums, and take their entropy with them. So the fit uses the longest run of volumes round the static one in which a real lowest mode keeps a third of its frequency, the share that is left out changes by under 0.05%, the cell relaxed, and the results lie on smooth curves.

The static energy is fitted by a third-order Birch–Murnaghan curve, which gives the calculated pressures within 0.05 GPa, and the phonons' free energy by a parabola, which misses it at 300 K by at most 0.075 meV per atom. Their sum F is least at the equilibrium volume. There B = V·∂²F/∂V², α = (∂s/∂V)/B with s the entropy, and Cp = Cv + T·V·B·α².

| T (K) | Volume (Å³/atom) | B (GPa) | α volume (10⁻⁶/K) | The same to first order | Cp (J/(K mol of atoms)) |
| --- | --- | --- | --- | --- | --- |
| 0 | 14.5748 | 43.9 | 0.0 | 0.0 | 0.000 |
| 50 | 14.5786 | 43.8 | 11.9 | 11.7 | 3.727 |
| 75 | 14.5840 | 43.8 | 18.2 | 18.5 | 6.801 |
| 100 | 14.5915 | 43.7 | 23.6 | 24.1 | 9.658 |
| 125 | 14.6010 | 43.5 | 28.0 | 28.7 | 12.148 |
| 150 | 14.6118 | 43.4 | 31.5 | 32.5 | 14.247 |
| 200 | 14.6371 | 43.2 | 36.7 | 38.1 | 17.410 |
| 250 | 14.6654 | 42.9 | 40.1 | 41.7 | 19.529 |
| 300 | 14.6957 | 42.6 | 42.2 | 44.1 | 20.966 |
| 350 | 14.7273 | 42.3 | 43.6 | 45.7 | 21.967 |
| 400 | 14.7597 | 42.0 | 44.5 | 46.9 | 22.688 |
| 450 | 14.7929 | 41.8 | 45.1 | 47.7 | 23.223 |
| 500 | 14.8261 | 41.5 | 45.5 | 48.4 | 23.630 |
| 600 | 14.8943 | 41.0 | 45.7 | 49.2 | 24.205 |
| 700 | 14.9624 | 40.6 | 45.6 | 49.8 | 24.586 |
| 800 | 15.0305 | 40.3 | 45.3 | 50.1 | 24.856 |
| 900 | 15.0982 | 40.0 | 44.7 | 50.4 | 25.055 |
| 1000 | 15.1655 | 39.7 | 44.1 | none | 25.208 |

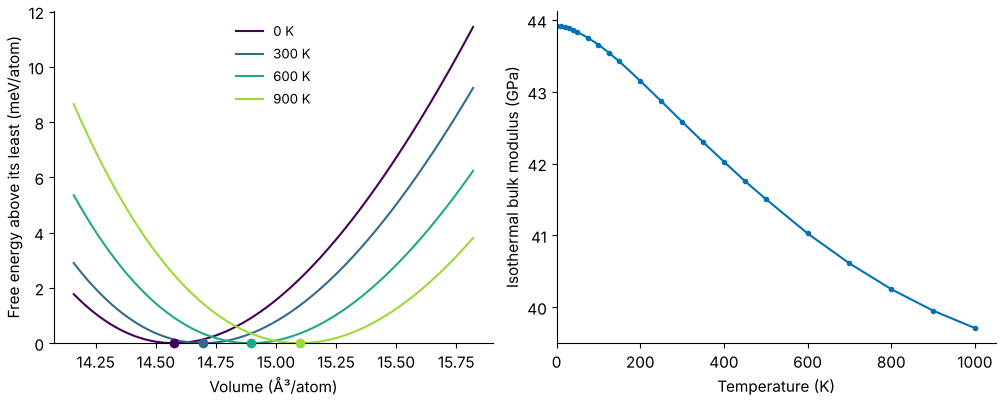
The fitted quasi-harmonic free energy of ordering F2-1 against volume, each curve measured from its own lowest value, with a dot on each minimum that lies inside the range (left). The bulk modulus is the curvature at the minimum (right).

#### Error bars

The first-order calculation was repeated with a supercell of 1176 atoms, a mesh of 8×4×4 and strains of ±1.0%. Its lowest mode is 0.32 THz. At 300 K the two runs give the following.

| Run | α along a (10⁻⁶/K) | along b | along c | α volume | γ = αBV/Cv | Static B (GPa) | Cp (J/(K mol of atoms)) | Entropy (J/(K mol of atoms)) |
| --- | --- | --- | --- | --- | --- | --- | --- | --- |
| Main | 22.83 | 18.78 | 8.74 | 44.10 | 0.82 | 43.96 | 20.93 | 23.22 |
| Repeated | 22.75 | 18.17 | 7.83 | 43.25 | 0.80 | 43.89 | 20.91 | 23.23 |

The fit over volume was repeated without an outer volume.

| Fit | B (GPa) | α volume (10⁻⁶/K) |
| --- | --- | --- |
| All volumes | 42.58 | 42.20 |
| Without the smallest | 43.34 | 42.60 |
| Without the largest | 41.55 | 43.18 |

| Value | Source | Arithmetic | Change |
| --- | --- | --- | --- |
| Volume expansion, first order (10⁻⁶/K) | supercell, mesh and strain | 43.25 − 44.10 | −0.85 |
| Volume expansion, first order (10⁻⁶/K) | the two theories | 42.20 − 44.10 | −1.90 |
| Volume expansion, quasi-harmonic over volume (10⁻⁶/K) | the two theories | 44.10 − 42.20 | 1.90 |
| Volume expansion, quasi-harmonic over volume (10⁻⁶/K) | the fit's range | 43.18 − 42.20 | 0.98 |
| Grüneisen parameter, αBV/Cv | supercell, mesh and strain | 0.80 − 0.82 | −0.02 |
| Grüneisen parameter, αBV/Cv | the two theories | −1.90 × 0.0185, which is BV/Cv in 10⁶ K | −0.04 |
| Cp (J/(K mol of atoms)) | supercell, mesh and strain | 20.91 − 20.93 | −0.02 |
| Cp (J/(K mol of atoms)) | the expansion's bar | 2 × 2.08/44.10 × 0.24, which is Cp − Cv | 0.02 |
| Vibrational entropy (J/(K mol of atoms)) | supercell, mesh and strain | 23.23 − 23.22 | 0.01 |
| Static bulk modulus (GPa) | supercell, mesh and strain | 43.89 − 43.96 | −0.07 |
| Bulk modulus, quasi-harmonic over volume (GPa) | the fit's range | 41.55 − 42.58 | −1.03 |

A value's bar is the root of the sum of the squares of its changes, and at least one in the last place that is printed.

### Ordering F2-5

The ordering (P1, 56 atoms) was taken from DFT and relaxed again in the learned potential, since phonons need a structure at rest in the forces that are used. Its volume went from 14.232 to 14.335 Å³ per atom, a change of 0.7%, and the furthest that an atom moved within the cell was 0.080 Å. The conventional cell is then a = 6.175, b = 11.333 and c = 11.845 Å, with α = 80.0°, β = 81.7° and γ = 82.4°.

The force constants come from moving each of the 56 atoms of the primitive cell by ±0.02 Å along three axes, in a supercell of 3024 atoms whose shortest repeat is 37.3 Å. On a mesh of 10×6×6 wave vectors, which avoids Γ, the frequencies reach 19.45 THz and average 8.81 THz. The lowest is 0.29 THz, so none is imaginary.

The mesh's modes are spread as follows, per atom of the crystal. Each mode is divided among the elements by their shares of its kinetic energy.

| Frequency (THz) | All | F | S | Ca | Sc | Cr |
| --- | --- | --- | --- | --- | --- | --- |
| 0.00 to 0.65 | 0.0013 | 0.0006 | 0.0002 | 0.0002 | 0.0002 | 0.0002 |
| 0.65 to 1.30 | 0.0178 | 0.0064 | 0.0059 | 0.0021 | 0.0016 | 0.0018 |
| 1.30 to 1.95 | 0.0629 | 0.0222 | 0.0251 | 0.0060 | 0.0049 | 0.0048 |
| 1.95 to 2.59 | 0.0943 | 0.0410 | 0.0290 | 0.0105 | 0.0067 | 0.0071 |
| 2.59 to 3.24 | 0.1281 | 0.0713 | 0.0218 | 0.0178 | 0.0081 | 0.0090 |
| 3.24 to 3.89 | 0.1432 | 0.0879 | 0.0183 | 0.0182 | 0.0083 | 0.0105 |
| 3.89 to 4.54 | 0.1626 | 0.1028 | 0.0157 | 0.0255 | 0.0092 | 0.0093 |
| 4.54 to 5.19 | 0.1521 | 0.0947 | 0.0147 | 0.0260 | 0.0092 | 0.0075 |
| 5.19 to 5.84 | 0.1692 | 0.1110 | 0.0121 | 0.0261 | 0.0116 | 0.0085 |
| 5.84 to 6.49 | 0.1723 | 0.1129 | 0.0180 | 0.0234 | 0.0102 | 0.0079 |
| 6.49 to 7.13 | 0.1611 | 0.1068 | 0.0161 | 0.0218 | 0.0094 | 0.0070 |
| 7.13 to 7.78 | 0.1642 | 0.1051 | 0.0188 | 0.0245 | 0.0099 | 0.0059 |
| 7.78 to 8.43 | 0.1429 | 0.0949 | 0.0142 | 0.0191 | 0.0092 | 0.0055 |
| 8.43 to 9.08 | 0.1430 | 0.0991 | 0.0041 | 0.0218 | 0.0120 | 0.0060 |
| 9.08 to 9.73 | 0.1386 | 0.1048 | 0.0003 | 0.0172 | 0.0106 | 0.0058 |
| 9.73 to 10.38 | 0.1474 | 0.1115 | 0.0002 | 0.0157 | 0.0107 | 0.0095 |
| 10.38 to 11.03 | 0.1075 | 0.0760 | 0.0001 | 0.0142 | 0.0098 | 0.0075 |
| 11.03 to 11.67 | 0.0907 | 0.0626 | 0.0001 | 0.0086 | 0.0102 | 0.0093 |
| 11.67 to 12.32 | 0.0721 | 0.0500 | 0.0001 | 0.0056 | 0.0106 | 0.0058 |
| 12.32 to 12.97 | 0.0639 | 0.0425 | 0.0002 | 0.0060 | 0.0091 | 0.0062 |
| 12.97 to 13.62 | 0.1109 | 0.0596 | 0.0353 | 0.0047 | 0.0077 | 0.0036 |
| 13.62 to 14.27 | 0.0850 | 0.0540 | 0.0178 | 0.0018 | 0.0066 | 0.0048 |
| 14.27 to 14.92 | 0.0873 | 0.0548 | 0.0179 | 0.0009 | 0.0048 | 0.0090 |
| 14.92 to 15.57 | 0.0754 | 0.0416 | 0.0177 | 0.0005 | 0.0044 | 0.0111 |
| 15.57 to 16.21 | 0.0722 | 0.0387 | 0.0164 | 0.0006 | 0.0047 | 0.0118 |
| 16.21 to 16.86 | 0.0402 | 0.0267 | 0.0014 | 0.0004 | 0.0037 | 0.0081 |
| 16.86 to 17.51 | 0.0424 | 0.0319 | 0.0001 | 0.0005 | 0.0036 | 0.0063 |
| 17.51 to 18.16 | 0.0612 | 0.0491 | 0.0000 | 0.0008 | 0.0033 | 0.0080 |
| 18.16 to 18.81 | 0.0636 | 0.0500 | 0.0000 | 0.0008 | 0.0026 | 0.0102 |
| 18.81 to 19.46 | 0.0267 | 0.0183 | 0.0000 | 0.0003 | 0.0015 | 0.0066 |

#### Heat capacity and entropy

With x = hν/kT, a mode adds k·x²eˣ/(eˣ − 1)² to the heat capacity, k[x/(eˣ − 1) − ln(1 − e⁻ˣ)] to the entropy, and hν/2 + kT ln(1 − e⁻ˣ) to the free energy. These are averaged over the mesh, and given per atom. The mean square frequency is 98.56 THz², which corresponds to a Debye temperature of (h/k)·√(5⟨ν²⟩/3) = 615 K.

| T (K) | Free energy (meV) | Energy (meV) | Entropy (k) | Cv (k) | Cv (J/(g K)) |
| --- | --- | --- | --- | --- | --- |
| 0 | 54.62 | 54.62 | 0.0000 | 0.0000 | 0.0000 |
| 30 | 54.59 | 54.73 | 0.0562 | 0.1465 | 0.0453 |
| 40 | 54.51 | 54.91 | 0.1145 | 0.2687 | 0.0832 |
| 50 | 54.38 | 55.20 | 0.1892 | 0.4082 | 0.1263 |
| 75 | 53.73 | 56.48 | 0.4247 | 0.7791 | 0.2411 |
| 100 | 52.53 | 58.54 | 0.6977 | 1.1295 | 0.3495 |
| 125 | 50.72 | 61.31 | 0.9835 | 1.4345 | 0.4439 |
| 150 | 48.29 | 64.68 | 1.2683 | 1.6899 | 0.5230 |
| 200 | 41.64 | 72.84 | 1.8103 | 2.0703 | 0.6407 |
| 250 | 32.76 | 82.34 | 2.3012 | 2.3216 | 0.7184 |
| 300 | 21.89 | 92.73 | 2.7403 | 2.4897 | 0.7705 |
| 350 | 9.22 | 103.72 | 3.1333 | 2.6052 | 0.8062 |
| 400 | −5.06 | 115.13 | 3.4868 | 2.6870 | 0.8315 |
| 450 | −20.78 | 126.84 | 3.8069 | 2.7464 | 0.8499 |
| 500 | −37.82 | 138.78 | 4.0987 | 2.7908 | 0.8637 |
| 600 | −75.42 | 163.11 | 4.6133 | 2.8512 | 0.8823 |
| 700 | −117.13 | 187.85 | 5.0559 | 2.8890 | 0.8940 |
| 800 | −162.40 | 212.86 | 5.4434 | 2.9142 | 0.9018 |
| 900 | −210.82 | 238.05 | 5.7877 | 2.9317 | 0.9073 |
| 1000 | −262.05 | 263.38 | 6.0973 | 2.9444 | 0.9112 |

#### Stiffness

The cell was strained by ±0.6% in each of the six Voigt directions, with shears as engineering strains, and its atoms were relaxed each time. x, y and z are the Cartesian axes in which the conventional cell's unit vectors are a = (1.000, 0.001, 0.001), b = (0.132, 0.991, 0.000), c = (0.144, 0.156, 0.977). Stresses are in GPa, and positive in tension.

| Strain | xx | yy | zz | yz | xz | xy | Energy (meV/atom) | Largest shift (Å) |
| --- | --- | --- | --- | --- | --- | --- | --- | --- |
| +xx | 0.440 | 0.233 | 0.262 | −0.046 | −0.023 | −0.015 | 0.123 | 0.055 |
| −xx | −0.515 | −0.236 | −0.284 | 0.044 | 0.011 | 0.019 | 0.136 | 0.034 |
| +yy | 0.230 | 0.500 | 0.238 | 0.007 | 0.013 | −0.014 | 0.139 | 0.022 |
| −yy | −0.239 | −0.518 | −0.249 | −0.004 | −0.013 | 0.015 | 0.142 | 0.022 |
| +zz | 0.269 | 0.239 | 0.594 | −0.002 | 0.002 | −0.016 | 0.160 | 0.031 |
| −zz | −0.280 | −0.248 | −0.599 | 0.005 | −0.003 | 0.016 | 0.161 | 0.034 |
| +yz | −0.045 | 0.005 | −0.003 | 0.155 | −0.005 | 0.018 | 0.045 | 0.015 |
| −yz | 0.044 | −0.006 | 0.003 | −0.155 | 0.004 | −0.018 | 0.045 | 0.016 |
| +xz | −0.018 | 0.013 | 0.001 | −0.004 | 0.182 | −0.036 | 0.052 | 0.016 |
| −xz | 0.014 | −0.013 | −0.004 | 0.004 | −0.182 | 0.037 | 0.052 | 0.016 |
| +xy | −0.017 | −0.014 | −0.016 | 0.018 | −0.037 | 0.151 | 0.044 | 0.015 |
| −xy | 0.017 | 0.015 | 0.015 | −0.018 | 0.036 | −0.150 | 0.044 | 0.015 |

Each column of the stiffness is the difference between two such stresses over 0.012. So C₁₁ = (0.440 − (−0.515))/0.012 = 79.6 GPa. Making the matrix symmetric and giving it the relaxed structure's symmetry changes no entry by more than 0.2 GPa.

| C (GPa) | xx | yy | zz | yz | xz | xy |
| --- | --- | --- | --- | --- | --- | --- |
| xx | 79.6 | 39.1 | 45.6 | −7.5 | −2.8 | −2.8 |
| yy | 39.1 | 84.9 | 40.6 | 0.9 | 2.1 | −2.4 |
| zz | 45.6 | 40.6 | 99.5 | −0.6 | 0.5 | −2.7 |
| yz | −7.5 | 0.9 | −0.6 | 25.8 | −0.7 | 3.0 |
| xz | −2.8 | 2.1 | 0.5 | −0.7 | 30.3 | −6.1 |
| xy | −2.8 | −2.4 | −2.7 | 3.0 | −6.1 | 25.1 |

Its least eigenvalue is 20.2 GPa, so it resists every strain. Its inverse is the compliance S, and one over the sum of S's upper left nine entries is the static bulk modulus under even pressure, 56.0 GPa.

#### Grüneisen parameters

The force constants were calculated again in each of the twelve strained cells. A mode with eigenvector e and angular frequency ω then has γᵢ = −⟨e|∂D/∂εᵢ|e⟩/(2ω²) = −∂ln ω/∂εᵢ, where D is the dynamical matrix, and its volume parameter is the mean of γ along x, y and z. The optical modes at Γ are these. Modes within 0.005 THz share their mean. No separate long-range electric term is added to the phonons, so the splitting of longitudinal from transverse optical modes is missing at Γ and rough near it.

| Mode | THz | Mostly | γ xx | γ yy | γ zz | γ volume |
| --- | --- | --- | --- | --- | --- | --- |
| 4 | 1.32 | S 78% | 2.90 | 2.22 | 4.17 | 3.10 |
| 5 | 1.64 | S 79% | 1.24 | 1.59 | −1.05 | 0.59 |
| 6 | 2.02 | F 43% | 1.09 | 0.60 | 0.80 | 0.83 |
| 7 | 2.06 | F 40% | 1.81 | 1.08 | 1.37 | 1.42 |
| 8 | 2.23 | F 44% | 1.07 | 0.27 | −0.35 | 0.33 |
| 9 | 2.40 | F 59% | 0.09 | 0.88 | −0.89 | 0.03 |
| 10 | 2.55 | F 53% | 1.80 | 0.22 | 0.96 | 1.00 |
| 11 | 2.64 | F 64% | 2.61 | 0.66 | 0.71 | 1.33 |
| 12 | 2.73 | F 53% | 0.68 | 0.16 | −0.13 | 0.24 |
| 13 | 2.80 | S 47% | 0.54 | 0.74 | 0.22 | 0.50 |
| 14 | 2.85 | F 64% | 5.86 | 0.43 | 0.33 | 2.21 |
| 15 | 2.93 | F 57% | 0.16 | −0.47 | −0.07 | −0.13 |
| 16 | 3.04 | F 55% | 2.79 | 0.64 | 0.15 | 1.19 |
| 17 | 3.15 | F 61% | −0.20 | 0.66 | 0.17 | 0.21 |
| 18 | 3.26 | F 66% | 2.24 | 0.96 | 0.35 | 1.18 |
| 19 | 3.29 | F 55% | 0.94 | 0.87 | 0.31 | 0.71 |
| 20 | 3.37 | F 48% | 1.74 | 1.22 | 0.79 | 1.25 |
| 21 | 3.44 | F 64% | 0.45 | −0.13 | 0.09 | 0.13 |
| 22 | 3.54 | F 73% | 0.31 | 0.46 | 0.28 | 0.35 |
| 23 | 3.63 | F 37% | 3.84 | 0.04 | 0.76 | 1.55 |
| 24 | 3.72 | F 62% | 0.82 | 0.53 | 0.21 | 0.52 |
| 25 | 3.82 | F 69% | 0.55 | 0.58 | 0.11 | 0.41 |
| 26 | 3.89 | F 62% | −0.14 | 0.51 | 0.82 | 0.40 |
| 27 | 3.97 | F 65% | 2.69 | 0.56 | 0.59 | 1.28 |
| 28 | 4.05 | F 75% | 0.97 | 0.55 | 0.86 | 0.79 |
| 29 | 4.08 | F 56% | 0.98 | 0.87 | 0.03 | 0.63 |
| 30 | 4.14 | F 67% | 1.19 | 0.80 | 0.70 | 0.90 |
| 31 | 4.16 | F 42% | 2.62 | 1.04 | 1.06 | 1.57 |
| 32 | 4.30 | F 74% | 1.58 | 1.07 | 1.23 | 1.29 |
| 33 | 4.36 | F 55% | 1.97 | 0.63 | 0.68 | 1.09 |
| 34 | 4.46 | F 72% | 0.53 | 0.41 | 0.46 | 0.47 |
| 35 | 4.49 | F 68% | 0.02 | 0.71 | 0.40 | 0.38 |
| 36 | 4.67 | F 65% | −0.40 | 1.20 | 0.42 | 0.41 |
| 37 | 4.76 | F 76% | 2.01 | 0.36 | 0.64 | 1.00 |
| 38 | 4.89 | F 61% | −0.25 | 0.12 | 0.42 | 0.10 |
| 39 | 4.90 | F 67% | 0.50 | 0.50 | 0.79 | 0.60 |
| 40 | 4.97 | F 74% | 0.10 | 0.57 | 0.38 | 0.35 |
| 41 | 5.04 | S 45% | 0.37 | 0.64 | 1.15 | 0.72 |
| 42 | 5.07 | F 64% | 1.44 | 0.42 | 0.50 | 0.78 |
| 43 | 5.13 | F 58% | 0.30 | 0.71 | 0.67 | 0.56 |
| 44 | 5.19 | F 66% | 0.62 | 0.85 | 0.85 | 0.77 |
| 45 | 5.31 | F 75% | 0.19 | 0.71 | 0.42 | 0.44 |
| 46 | 5.42 | F 61% | 0.85 | 0.67 | 0.74 | 0.75 |
| 47 | 5.44 | F 60% | 0.37 | 0.86 | 1.01 | 0.75 |
| 48 | 5.53 | F 68% | 1.17 | 0.62 | 0.49 | 0.76 |
| 49 | 5.60 | F 62% | 0.21 | 0.38 | 0.56 | 0.38 |
| 50 | 5.65 | F 61% | 0.52 | 1.05 | 1.02 | 0.86 |
| 51 | 5.75 | F 82% | 1.03 | 0.18 | 0.35 | 0.52 |
| 52 | 5.79 | F 73% | 0.62 | 0.70 | 0.00 | 0.44 |
| 53 | 5.84 | F 73% | 0.87 | 0.21 | −0.06 | 0.34 |
| 54 | 5.97 | F 72% | 0.79 | 0.65 | 0.74 | 0.73 |
| 55 | 6.04 | F 61% | 0.46 | 0.75 | 1.13 | 0.78 |
| 56 | 6.10 | F 70% | 0.65 | 0.64 | 0.27 | 0.52 |
| 57 | 6.12 | F 73% | 0.53 | 0.66 | 0.72 | 0.64 |
| 58 | 6.21 | F 71% | 1.39 | 0.47 | 0.93 | 0.93 |
| 59 | 6.31 | F 80% | 0.94 | 0.67 | 0.91 | 0.84 |
| 60 | 6.39 | F 60% | 0.87 | 0.38 | 0.75 | 0.67 |
| 61 | 6.51 | F 66% | 0.48 | 0.71 | 0.50 | 0.57 |
| 62 | 6.55 | F 74% | 0.87 | 0.63 | 0.72 | 0.74 |
| 63 | 6.62 | F 58% | 1.11 | 0.39 | 0.58 | 0.69 |
| 64 | 6.64 | F 52% | 0.80 | 0.50 | 0.13 | 0.48 |
| 65 | 6.76 | F 78% | 0.76 | 0.61 | 0.49 | 0.62 |
| 66 | 6.80 | F 53% | 0.92 | 0.55 | 0.52 | 0.66 |
| 67 | 6.82 | F 78% | 0.60 | 0.81 | 0.92 | 0.78 |
| 68 | 6.97 | F 59% | 1.29 | 0.54 | 1.01 | 0.94 |
| 69 | 7.02 | F 72% | 1.07 | 0.98 | 1.13 | 1.06 |
| 70 | 7.07 | F 64% | 0.55 | 0.66 | 0.62 | 0.61 |
| 71 | 7.10 | F 71% | 0.61 | 0.64 | 0.31 | 0.52 |
| 72 | 7.17 | F 68% | 0.86 | 0.92 | 0.71 | 0.83 |
| 73 | 7.23 | S 45% | 0.81 | 0.34 | 0.34 | 0.50 |
| 74 | 7.31 | F 56% | 0.72 | 0.52 | 0.43 | 0.56 |
| 75 | 7.46 | S 49% | 1.18 | 0.45 | 0.03 | 0.56 |
| 76 | 7.49 | F 68% | 0.57 | 0.64 | 0.75 | 0.65 |
| 77 | 7.59 | F 64% | 1.37 | 0.73 | 1.36 | 1.16 |
| 78 | 7.62 | F 79% | 1.26 | 0.91 | 0.90 | 1.02 |
| 79 | 7.72 | F 80% | 0.87 | 0.48 | 0.70 | 0.68 |
| 80 | 7.81 | F 61% | 1.05 | 0.68 | 0.61 | 0.78 |
| 81 | 7.82 | F 71% | 0.90 | 1.05 | 1.18 | 1.04 |
| 82 | 7.95 | F 71% | 0.79 | 0.83 | 1.14 | 0.92 |
| 83 | 8.06 | F 66% | 1.02 | 0.96 | 1.07 | 1.02 |
| 84 | 8.10 | F 84% | 0.98 | 0.73 | 0.80 | 0.84 |
| 85 | 8.17 | F 64% | 0.98 | 0.97 | 0.86 | 0.94 |
| 86 | 8.24 | F 66% | 0.54 | 0.94 | 0.81 | 0.76 |
| 87 | 8.27 | F 42% | 0.81 | 0.76 | 1.23 | 0.93 |
| 88 | 8.31 | S 47% | 0.79 | 0.61 | 0.84 | 0.74 |
| 89 | 8.42 | F 69% | 0.68 | 0.69 | 0.98 | 0.78 |
| 90 | 8.45 | F 57% | 0.39 | 0.88 | 1.11 | 0.79 |
| 91 | 8.53 | F 77% | 0.85 | 0.78 | 0.82 | 0.82 |
| 92 | 8.59 | F 77% | 0.52 | 0.60 | 0.74 | 0.62 |
| 93 | 8.68 | F 74% | 0.96 | 0.59 | 0.95 | 0.83 |
| 94 | 8.80 | F 76% | 0.51 | 1.11 | 1.30 | 0.97 |
| 95 | 8.94 | F 72% | 0.77 | 0.98 | 1.11 | 0.95 |
| 96 | 9.07 | F 59% | 1.04 | 0.79 | 1.23 | 1.02 |
| 97 | 9.08 | F 71% | 1.04 | 0.79 | 1.23 | 1.02 |
| 98 | 9.18 | F 78% | 1.15 | 0.73 | 1.08 | 0.99 |
| 99 | 9.31 | F 54% | 0.71 | 1.12 | 0.92 | 0.92 |
| 100 | 9.34 | F 77% | 0.73 | 0.63 | 0.59 | 0.65 |
| 101 | 9.41 | F 81% | 0.77 | 0.74 | 0.86 | 0.79 |
| 102 | 9.51 | F 67% | 0.65 | 0.42 | 0.81 | 0.63 |
| 103 | 9.56 | F 84% | 0.28 | 0.34 | 0.31 | 0.31 |
| 104 | 9.63 | F 73% | 1.11 | 0.89 | 1.27 | 1.09 |
| 105 | 9.73 | F 80% | 0.55 | 0.78 | 0.79 | 0.71 |
| 106 | 9.88 | F 80% | 0.58 | 0.76 | 0.94 | 0.76 |
| 107 | 9.94 | F 77% | 0.88 | 1.02 | 0.97 | 0.96 |
| 108 | 10.02 | F 76% | 0.95 | 1.04 | 1.36 | 1.11 |
| 109 | 10.06 | F 78% | 0.76 | 0.60 | 0.70 | 0.69 |
| 110 | 10.13 | F 79% | 0.49 | 0.66 | 0.77 | 0.64 |
| 111 | 10.29 | F 73% | 0.96 | 0.81 | 0.89 | 0.89 |
| 112 | 10.33 | F 80% | 0.49 | 0.71 | 0.80 | 0.66 |
| 113 | 10.37 | F 74% | 0.85 | 0.86 | 0.94 | 0.88 |
| 114 | 10.46 | F 70% | 0.77 | 0.86 | 1.42 | 1.02 |
| 115 | 10.49 | F 70% | 0.76 | 0.79 | 0.96 | 0.84 |
| 116 | 10.75 | F 68% | 0.83 | 1.02 | 1.55 | 1.13 |
| 117 | 10.83 | F 75% | 0.67 | 0.95 | 1.24 | 0.95 |
| 118 | 10.89 | F 72% | 0.81 | 0.78 | 0.99 | 0.86 |
| 119 | 10.94 | F 62% | 0.43 | 0.63 | 1.25 | 0.77 |
| 120 | 11.21 | F 64% | 1.33 | 0.37 | 1.30 | 1.00 |
| 121 | 11.31 | F 76% | 0.77 | 0.83 | 1.18 | 0.93 |
| 122 | 11.32 | F 65% | 0.77 | 0.83 | 1.18 | 0.93 |
| 123 | 11.52 | F 74% | 0.99 | 0.90 | 1.06 | 0.98 |
| 124 | 11.72 | F 58% | 0.97 | 0.90 | 0.95 | 0.94 |
| 125 | 11.87 | F 75% | 1.36 | 0.96 | 1.10 | 1.14 |
| 126 | 12.04 | F 66% | 1.06 | 1.14 | 1.55 | 1.25 |
| 127 | 12.19 | F 72% | −0.05 | 1.49 | 1.18 | 0.87 |
| 128 | 12.34 | F 71% | 0.78 | 1.59 | 1.26 | 1.21 |
| 129 | 12.47 | F 70% | 0.44 | 1.32 | 1.22 | 0.99 |
| 130 | 12.69 | F 68% | 1.01 | 0.90 | 1.10 | 1.00 |
| 131 | 13.04 | F 63% | 1.00 | 0.87 | 1.07 | 0.98 |
| 132 | 13.08 | F 72% | 1.00 | 1.40 | 1.51 | 1.30 |
| 133 | 13.29 | F 54% | 0.39 | 0.68 | 0.78 | 0.62 |
| 134 | 13.35 | S 66% | 0.34 | 0.43 | 0.58 | 0.45 |
| 135 | 13.46 | F 80% | 1.29 | 0.95 | 1.14 | 1.13 |
| 136 | 13.54 | S 86% | 0.26 | 0.16 | 0.11 | 0.18 |
| 137 | 13.58 | F 69% | 0.96 | 0.92 | 0.89 | 0.92 |
| 138 | 13.60 | F 84% | 1.22 | 0.92 | 1.04 | 1.06 |
| 139 | 13.85 | F 78% | 0.57 | 0.96 | 1.17 | 0.90 |
| 140 | 13.88 | F 83% | 1.00 | 1.40 | 0.85 | 1.09 |
| 141 | 14.14 | S 97% | 0.14 | 0.07 | 0.02 | 0.08 |
| 142 | 14.23 | F 82% | 0.92 | 1.30 | 1.64 | 1.29 |
| 143 | 14.29 | F 76% | 0.72 | 1.28 | 0.85 | 0.95 |
| 144 | 14.42 | S 96% | 0.40 | 0.35 | 0.45 | 0.40 |
| 145 | 14.52 | F 84% | 0.65 | 1.00 | 1.32 | 0.99 |
| 146 | 14.85 | F 67% | 0.57 | 1.11 | 0.46 | 0.71 |
| 147 | 14.88 | F 70% | 0.77 | 1.18 | 1.28 | 1.08 |
| 148 | 15.03 | F 67% | 1.01 | 0.79 | 1.09 | 0.97 |
| 149 | 15.07 | S 89% | 0.29 | 0.07 | 0.23 | 0.19 |
| 150 | 15.34 | F 73% | 0.96 | 1.06 | 1.03 | 1.02 |
| 151 | 15.47 | F 72% | 1.15 | 1.25 | 1.61 | 1.34 |
| 152 | 15.65 | F 70% | 0.89 | 1.16 | 0.93 | 0.99 |
| 153 | 15.99 | F 69% | 1.19 | 1.11 | 1.25 | 1.18 |
| 154 | 16.07 | F 55% | 0.81 | 0.77 | 0.85 | 0.81 |
| 155 | 16.16 | S 67% | 0.70 | 0.58 | 0.91 | 0.73 |
| 156 | 16.35 | F 62% | 1.45 | 0.51 | 0.47 | 0.81 |
| 157 | 16.48 | F 62% | 0.83 | 1.00 | 0.86 | 0.90 |
| 158 | 16.52 | F 72% | 1.30 | 0.68 | 0.71 | 0.90 |
| 159 | 16.94 | F 81% | 0.68 | 0.68 | 0.84 | 0.73 |
| 160 | 17.03 | F 71% | 1.43 | 0.68 | 0.84 | 0.99 |
| 161 | 17.33 | F 76% | 1.00 | 0.92 | 1.07 | 1.00 |
| 162 | 17.84 | F 78% | 0.51 | 0.70 | 0.75 | 0.66 |
| 163 | 18.06 | F 83% | 0.71 | 0.72 | 1.13 | 0.85 |
| 164 | 18.21 | F 88% | 1.14 | 0.73 | 0.74 | 0.87 |
| 165 | 18.43 | F 83% | 0.47 | 0.46 | 0.55 | 0.49 |
| 166 | 18.65 | F 81% | 0.60 | 1.12 | 0.99 | 0.90 |
| 167 | 18.78 | F 78% | 0.54 | 0.62 | 0.62 | 0.59 |
| 168 | 18.90 | F 72% | 0.52 | 0.87 | 0.95 | 0.78 |

Over the whole mesh, with the branches numbered by frequency at each wave vector:

| Branch | Range (THz) | Mean γ | Its standard deviation | Heat capacity at 300 K (k) | Mostly |
| --- | --- | --- | --- | --- | --- |
| 1 | 0.29 to 1.49 | 3.40 | 2.02 | 0.997 | S 49% |
| 2 | 0.31 to 1.68 | 4.23 | 3.89 | 0.996 | F 41% |
| 3 | 0.57 to 1.97 | 2.63 | 1.48 | 0.995 | S 39% |
| 4 | 1.30 to 2.12 | 1.73 | 1.47 | 0.994 | F 37% |
| 5 | 1.48 to 2.18 | 0.95 | 0.85 | 0.992 | S 41% |
| 6 | 1.69 to 2.25 | 1.13 | 0.82 | 0.991 | F 39% |
| 7 | 1.96 to 2.40 | 1.17 | 0.62 | 0.990 | F 41% |
| 8 | 2.07 to 2.46 | 1.16 | 0.62 | 0.989 | F 43% |
| 9 | 2.25 to 2.57 | 0.90 | 0.59 | 0.988 | F 49% |
| 10 | 2.40 to 2.73 | 0.82 | 0.55 | 0.986 | F 50% |
| 11 | 2.49 to 2.78 | 0.57 | 0.48 | 0.985 | F 53% |
| 12 | 2.65 to 2.88 | 0.64 | 0.50 | 0.984 | F 54% |
| 13 | 2.74 to 3.02 | 0.60 | 0.56 | 0.983 | F 57% |
| 14 | 2.82 to 3.07 | 0.57 | 0.46 | 0.982 | F 57% |
| 15 | 2.88 to 3.13 | 0.49 | 0.34 | 0.981 | F 56% |
| 16 | 2.98 to 3.23 | 0.71 | 0.45 | 0.980 | F 56% |
| 17 | 3.06 to 3.32 | 0.58 | 0.33 | 0.978 | F 58% |
| 18 | 3.12 to 3.38 | 0.57 | 0.26 | 0.977 | F 60% |
| 19 | 3.23 to 3.49 | 0.61 | 0.23 | 0.976 | F 61% |
| 20 | 3.30 to 3.53 | 0.59 | 0.21 | 0.975 | F 61% |
| 21 | 3.37 to 3.62 | 0.60 | 0.22 | 0.974 | F 63% |
| 22 | 3.46 to 3.72 | 0.60 | 0.18 | 0.973 | F 62% |
| 23 | 3.55 to 3.80 | 0.64 | 0.20 | 0.972 | F 61% |
| 24 | 3.58 to 3.85 | 0.66 | 0.20 | 0.971 | F 62% |
| 25 | 3.66 to 3.93 | 0.66 | 0.20 | 0.969 | F 63% |
| 26 | 3.80 to 3.99 | 0.82 | 0.33 | 0.968 | F 64% |
| 27 | 3.91 to 4.05 | 0.90 | 0.24 | 0.967 | F 65% |
| 28 | 4.00 to 4.14 | 0.93 | 0.29 | 0.966 | F 63% |
| 29 | 4.06 to 4.20 | 0.81 | 0.25 | 0.964 | F 64% |
| 30 | 4.12 to 4.26 | 0.80 | 0.29 | 0.963 | F 62% |
| 31 | 4.17 to 4.35 | 0.81 | 0.33 | 0.962 | F 60% |
| 32 | 4.25 to 4.43 | 0.67 | 0.23 | 0.961 | F 64% |
| 33 | 4.33 to 4.49 | 0.62 | 0.21 | 0.959 | F 63% |
| 34 | 4.42 to 4.55 | 0.63 | 0.16 | 0.958 | F 63% |
| 35 | 4.50 to 4.62 | 0.66 | 0.17 | 0.957 | F 65% |
| 36 | 4.57 to 4.70 | 0.59 | 0.13 | 0.955 | F 65% |
| 37 | 4.64 to 4.79 | 0.65 | 0.13 | 0.954 | F 64% |
| 38 | 4.69 to 4.88 | 0.59 | 0.15 | 0.952 | F 62% |
| 39 | 4.81 to 4.93 | 0.56 | 0.15 | 0.951 | F 63% |
| 40 | 4.88 to 5.03 | 0.57 | 0.14 | 0.949 | F 65% |
| 41 | 4.95 to 5.08 | 0.56 | 0.12 | 0.948 | F 62% |
| 42 | 5.02 to 5.16 | 0.57 | 0.13 | 0.946 | F 58% |
| 43 | 5.08 to 5.24 | 0.59 | 0.11 | 0.945 | F 57% |
| 44 | 5.17 to 5.32 | 0.60 | 0.12 | 0.943 | F 61% |
| 45 | 5.26 to 5.39 | 0.59 | 0.13 | 0.942 | F 63% |
| 46 | 5.34 to 5.47 | 0.65 | 0.13 | 0.940 | F 61% |
| 47 | 5.38 to 5.53 | 0.63 | 0.15 | 0.939 | F 67% |
| 48 | 5.43 to 5.57 | 0.63 | 0.14 | 0.938 | F 67% |
| 49 | 5.51 to 5.64 | 0.60 | 0.11 | 0.936 | F 68% |
| 50 | 5.59 to 5.73 | 0.61 | 0.11 | 0.935 | F 67% |
| 51 | 5.66 to 5.80 | 0.57 | 0.16 | 0.933 | F 69% |
| 52 | 5.72 to 5.87 | 0.57 | 0.16 | 0.931 | F 69% |
| 53 | 5.80 to 5.97 | 0.63 | 0.11 | 0.930 | F 68% |
| 54 | 5.84 to 6.05 | 0.65 | 0.11 | 0.928 | F 66% |
| 55 | 5.90 to 6.11 | 0.63 | 0.12 | 0.927 | F 66% |
| 56 | 5.97 to 6.17 | 0.64 | 0.11 | 0.925 | F 65% |
| 57 | 6.03 to 6.22 | 0.66 | 0.10 | 0.924 | F 67% |
| 58 | 6.07 to 6.28 | 0.68 | 0.12 | 0.922 | F 66% |
| 59 | 6.14 to 6.36 | 0.65 | 0.11 | 0.920 | F 66% |
| 60 | 6.23 to 6.44 | 0.63 | 0.11 | 0.919 | F 63% |
| 61 | 6.27 to 6.53 | 0.61 | 0.11 | 0.917 | F 61% |
| 62 | 6.34 to 6.59 | 0.66 | 0.09 | 0.915 | F 64% |
| 63 | 6.41 to 6.64 | 0.67 | 0.11 | 0.914 | F 65% |
| 64 | 6.44 to 6.70 | 0.67 | 0.13 | 0.912 | F 67% |
| 65 | 6.52 to 6.77 | 0.71 | 0.12 | 0.911 | F 69% |
| 66 | 6.61 to 6.85 | 0.78 | 0.10 | 0.909 | F 69% |
| 67 | 6.70 to 6.94 | 0.73 | 0.11 | 0.907 | F 69% |
| 68 | 6.76 to 6.98 | 0.68 | 0.12 | 0.905 | F 67% |
| 69 | 6.81 to 7.07 | 0.73 | 0.13 | 0.903 | F 62% |
| 70 | 6.89 to 7.12 | 0.75 | 0.14 | 0.901 | F 64% |
| 71 | 6.99 to 7.19 | 0.83 | 0.13 | 0.899 | F 66% |
| 72 | 7.08 to 7.25 | 0.82 | 0.11 | 0.897 | F 67% |
| 73 | 7.18 to 7.33 | 0.83 | 0.12 | 0.895 | F 67% |
| 74 | 7.27 to 7.41 | 0.85 | 0.13 | 0.893 | F 67% |
| 75 | 7.36 to 7.48 | 0.84 | 0.15 | 0.890 | F 63% |
| 76 | 7.42 to 7.54 | 0.80 | 0.17 | 0.889 | F 60% |
| 77 | 7.49 to 7.61 | 0.79 | 0.15 | 0.887 | F 58% |
| 78 | 7.55 to 7.67 | 0.76 | 0.15 | 0.885 | F 62% |
| 79 | 7.59 to 7.78 | 0.81 | 0.13 | 0.883 | F 65% |
| 80 | 7.66 to 7.85 | 0.83 | 0.11 | 0.881 | F 69% |
| 81 | 7.73 to 7.93 | 0.86 | 0.11 | 0.879 | F 71% |
| 82 | 7.82 to 8.01 | 0.82 | 0.11 | 0.876 | F 72% |
| 83 | 7.90 to 8.12 | 0.85 | 0.11 | 0.874 | F 73% |
| 84 | 7.99 to 8.18 | 0.86 | 0.10 | 0.871 | F 73% |
| 85 | 8.10 to 8.29 | 0.86 | 0.11 | 0.869 | F 69% |
| 86 | 8.18 to 8.34 | 0.83 | 0.11 | 0.866 | F 60% |
| 87 | 8.27 to 8.39 | 0.81 | 0.13 | 0.864 | F 57% |
| 88 | 8.31 to 8.48 | 0.85 | 0.13 | 0.862 | F 56% |
| 89 | 8.39 to 8.54 | 0.90 | 0.14 | 0.860 | F 63% |
| 90 | 8.45 to 8.59 | 0.95 | 0.13 | 0.858 | F 68% |
| 91 | 8.52 to 8.67 | 0.91 | 0.09 | 0.856 | F 69% |
| 92 | 8.60 to 8.75 | 0.90 | 0.12 | 0.853 | F 68% |
| 93 | 8.69 to 8.83 | 0.90 | 0.08 | 0.851 | F 71% |
| 94 | 8.78 to 8.94 | 0.91 | 0.11 | 0.848 | F 71% |
| 95 | 8.88 to 9.01 | 0.91 | 0.09 | 0.845 | F 72% |
| 96 | 8.96 to 9.11 | 0.94 | 0.08 | 0.843 | F 72% |
| 97 | 9.06 to 9.24 | 0.90 | 0.09 | 0.840 | F 72% |
| 98 | 9.10 to 9.32 | 0.92 | 0.10 | 0.837 | F 73% |
| 99 | 9.22 to 9.40 | 0.89 | 0.10 | 0.834 | F 76% |
| 100 | 9.30 to 9.46 | 0.90 | 0.12 | 0.831 | F 75% |
| 101 | 9.39 to 9.58 | 0.87 | 0.11 | 0.829 | F 76% |
| 102 | 9.48 to 9.62 | 0.80 | 0.16 | 0.826 | F 76% |
| 103 | 9.57 to 9.71 | 0.67 | 0.14 | 0.824 | F 80% |
| 104 | 9.64 to 9.78 | 0.74 | 0.12 | 0.821 | F 78% |
| 105 | 9.69 to 9.84 | 0.77 | 0.10 | 0.819 | F 78% |
| 106 | 9.79 to 9.91 | 0.79 | 0.08 | 0.816 | F 76% |
| 107 | 9.85 to 10.00 | 0.78 | 0.10 | 0.814 | F 76% |
| 108 | 9.93 to 10.11 | 0.81 | 0.09 | 0.811 | F 76% |
| 109 | 10.02 to 10.17 | 0.78 | 0.09 | 0.809 | F 76% |
| 110 | 10.07 to 10.25 | 0.77 | 0.09 | 0.806 | F 73% |
| 111 | 10.19 to 10.32 | 0.75 | 0.06 | 0.803 | F 75% |
| 112 | 10.27 to 10.38 | 0.78 | 0.05 | 0.800 | F 74% |
| 113 | 10.35 to 10.51 | 0.85 | 0.08 | 0.797 | F 73% |
| 114 | 10.45 to 10.61 | 0.88 | 0.07 | 0.794 | F 74% |
| 115 | 10.53 to 10.70 | 0.86 | 0.07 | 0.790 | F 72% |
| 116 | 10.65 to 10.82 | 0.89 | 0.09 | 0.787 | F 68% |
| 117 | 10.75 to 10.98 | 0.96 | 0.07 | 0.783 | F 68% |
| 118 | 10.85 to 11.07 | 0.95 | 0.08 | 0.779 | F 70% |
| 119 | 10.92 to 11.26 | 0.97 | 0.10 | 0.775 | F 67% |
| 120 | 11.12 to 11.37 | 0.97 | 0.08 | 0.770 | F 67% |
| 121 | 11.22 to 11.43 | 0.98 | 0.11 | 0.766 | F 69% |
| 122 | 11.33 to 11.53 | 1.00 | 0.11 | 0.762 | F 71% |
| 123 | 11.50 to 11.70 | 1.03 | 0.09 | 0.758 | F 70% |
| 124 | 11.59 to 11.82 | 0.96 | 0.10 | 0.752 | F 67% |
| 125 | 11.72 to 11.99 | 0.98 | 0.08 | 0.747 | F 66% |
| 126 | 12.01 to 12.21 | 1.14 | 0.11 | 0.738 | F 71% |
| 127 | 12.17 to 12.32 | 0.98 | 0.15 | 0.734 | F 73% |
| 128 | 12.26 to 12.51 | 1.05 | 0.10 | 0.729 | F 69% |
| 129 | 12.40 to 12.64 | 1.10 | 0.11 | 0.725 | F 69% |
| 130 | 12.54 to 12.87 | 0.99 | 0.07 | 0.718 | F 64% |
| 131 | 12.72 to 13.06 | 1.06 | 0.06 | 0.710 | F 65% |
| 132 | 13.07 to 13.25 | 1.25 | 0.07 | 0.700 | F 75% |
| 133 | 13.29 to 13.37 | 0.41 | 0.19 | 0.693 | S 70% |
| 134 | 13.33 to 13.46 | 0.76 | 0.21 | 0.692 | F 57% |
| 135 | 13.43 to 13.54 | 0.96 | 0.15 | 0.688 | F 75% |
| 136 | 13.51 to 13.57 | 0.35 | 0.20 | 0.686 | S 67% |
| 137 | 13.55 to 13.63 | 0.79 | 0.19 | 0.685 | F 64% |
| 138 | 13.62 to 13.80 | 0.98 | 0.07 | 0.680 | F 81% |
| 139 | 13.80 to 14.03 | 1.02 | 0.10 | 0.674 | F 82% |
| 140 | 13.88 to 14.11 | 0.73 | 0.30 | 0.669 | F 59% |
| 141 | 14.05 to 14.16 | 0.31 | 0.30 | 0.665 | S 72% |
| 142 | 14.16 to 14.36 | 1.09 | 0.10 | 0.660 | F 77% |
| 143 | 14.29 to 14.42 | 0.89 | 0.18 | 0.655 | F 64% |
| 144 | 14.40 to 14.47 | 0.53 | 0.17 | 0.653 | S 75% |
| 145 | 14.48 to 14.65 | 1.00 | 0.05 | 0.649 | F 79% |
| 146 | 14.66 to 14.86 | 0.97 | 0.08 | 0.641 | F 75% |
| 147 | 14.78 to 14.99 | 1.05 | 0.14 | 0.636 | F 75% |
| 148 | 14.89 to 15.08 | 0.86 | 0.34 | 0.631 | F 57% |
| 149 | 15.07 to 15.16 | 0.45 | 0.31 | 0.628 | S 63% |
| 150 | 15.11 to 15.38 | 0.89 | 0.20 | 0.624 | F 62% |
| 151 | 15.27 to 15.71 | 1.01 | 0.09 | 0.616 | F 71% |
| 152 | 15.55 to 15.90 | 1.07 | 0.09 | 0.607 | F 70% |
| 153 | 15.74 to 16.04 | 1.07 | 0.08 | 0.599 | F 67% |
| 154 | 15.92 to 16.15 | 0.92 | 0.14 | 0.593 | F 50% |
| 155 | 16.12 to 16.26 | 0.72 | 0.11 | 0.589 | S 65% |
| 156 | 16.21 to 16.43 | 0.98 | 0.09 | 0.583 | F 67% |
| 157 | 16.40 to 16.68 | 0.91 | 0.06 | 0.575 | F 67% |
| 158 | 16.56 to 17.16 | 0.80 | 0.11 | 0.559 | F 75% |
| 159 | 16.96 to 17.51 | 0.74 | 0.07 | 0.547 | F 76% |
| 160 | 17.08 to 17.74 | 0.79 | 0.09 | 0.539 | F 81% |
| 161 | 17.30 to 17.84 | 0.85 | 0.09 | 0.534 | F 80% |
| 162 | 17.71 to 18.00 | 0.78 | 0.09 | 0.528 | F 79% |
| 163 | 18.00 to 18.18 | 0.85 | 0.07 | 0.519 | F 78% |
| 164 | 18.22 to 18.41 | 0.96 | 0.09 | 0.512 | F 81% |
| 165 | 18.43 to 18.61 | 0.63 | 0.09 | 0.504 | F 78% |
| 166 | 18.60 to 18.69 | 0.75 | 0.10 | 0.500 | F 80% |
| 167 | 18.68 to 19.19 | 0.66 | 0.03 | 0.491 | F 72% |
| 168 | 18.84 to 19.45 | 0.69 | 0.04 | 0.482 | F 68% |

#### Expansion to first order

Warming at a fixed cell builds up a thermal pressure, positive in compression, whose slope with temperature is Σ c·γᵢ/V over the modes, where c is a mode's heat capacity. Letting the cell yield turns that into α = S·Σ c·γ/V. At 300 K, Cv = 2.4897 k per atom and V = 14.335 Å³ per atom, so Cv/V = 2.3980 MPa/K.

| Direction | γ, weighted by heat capacity | Thermal pressure's slope (MPa/K) | α (10⁻⁶/K) |
| --- | --- | --- | --- |
| xx | 1.053 | 2.524 | 28.64 |
| yy | 0.715 | 1.714 | 5.21 |
| zz | 0.762 | 1.828 | 3.21 |
| yz | 0.006 | 0.015 | 8.62 |
| xz | 0.097 | 0.233 | 10.86 |
| xy | −0.018 | −0.044 | 3.90 |

The first three add up to a volume coefficient of 37.1×10⁻⁶/K, and the shears are engineering strains. The tensor's principal values are −0.6, 7.6, 30.1×10⁻⁶/K. Zero-point motion alone swells the static cell by 0.89% in volume. The heat capacity at constant pressure adds T·V·α·C·α, which is 0.0279 k per atom at 300 K.

| T (K) | γ = αBV/Cv | α along a (10⁻⁶/K) | along b | along c | α volume | Volume over the static one (%) | Cp (J/(K mol of atoms)) |
| --- | --- | --- | --- | --- | --- | --- | --- |
| 30 | 1.661 | 8.00 | −1.85 | −0.78 | 4.19 | 0.897 | 1.219 |
| 40 | 1.355 | 11.08 | −2.08 | −0.92 | 6.27 | 0.902 | 2.237 |
| 50 | 1.185 | 13.52 | −2.00 | −0.85 | 8.33 | 0.909 | 3.398 |
| 75 | 0.998 | 17.92 | −1.12 | −0.12 | 13.39 | 0.936 | 6.491 |
| 100 | 0.932 | 20.84 | 0.11 | 0.99 | 18.13 | 0.976 | 9.418 |
| 125 | 0.904 | 22.91 | 1.34 | 2.15 | 22.31 | 1.026 | 11.971 |
| 150 | 0.889 | 24.44 | 2.44 | 3.20 | 25.85 | 1.087 | 14.116 |
| 200 | 0.875 | 26.52 | 4.17 | 4.85 | 31.16 | 1.230 | 17.330 |
| 250 | 0.868 | 27.81 | 5.34 | 5.96 | 34.69 | 1.395 | 19.476 |
| 300 | 0.865 | 28.65 | 6.13 | 6.72 | 37.06 | 1.575 | 20.933 |
| 350 | 0.863 | 29.22 | 6.67 | 7.24 | 38.68 | 1.765 | 21.952 |
| 400 | 0.861 | 29.62 | 7.05 | 7.60 | 39.83 | 1.961 | 22.690 |
| 450 | 0.860 | 29.91 | 7.33 | 7.87 | 40.67 | 2.163 | 23.243 |
| 500 | 0.860 | 30.13 | 7.54 | 8.07 | 41.30 | 2.368 | 23.670 |
| 600 | 0.859 | 30.42 | 7.83 | 8.34 | 42.15 | 2.785 | 24.285 |
| 700 | 0.858 | 30.61 | 8.01 | 8.52 | 42.68 | 3.210 | 24.711 |
| 800 | 0.858 | 30.73 | 8.12 | 8.63 | 43.03 | 3.638 | 25.030 |
| 900 | 0.858 | 30.82 | 8.21 | 8.71 | 43.28 | 4.070 | 25.285 |
| 1000 | 0.858 | 30.88 | 8.27 | 8.76 | 43.46 | 4.504 | 25.499 |

Under 30 K the mesh is too coarse for the few modes that count.

#### The quasi-harmonic approximation over volume

At each of these volumes the cell's shape and the atoms were relaxed in the static potential, and the phonons were calculated again. Energies are in meV per atom, the static one being measured from the static minimum.

| Change (%) | Volume (Å³/atom) | Static energy | Static pressure (GPa) | Lowest mode (THz) | Mean (THz) | Phonons' free energy at 0 K | 300 K | 600 K | 900 K | In the fit |
| --- | --- | --- | --- | --- | --- | --- | --- | --- | --- | --- |
| −3.5 | 13.833 | 3.31 | 2.182 | 0.30 | 9.065 | 56.24 | 24.53 | −70.82 | −204.11 | yes |
| −2.0 | 14.048 | 1.05 | 1.195 | 0.30 | 8.953 | 55.54 | 23.42 | −72.72 | −206.88 | yes |
| −1.0 | 14.192 | 0.26 | 0.580 | 0.30 | 8.878 | 55.08 | 22.66 | −74.06 | −208.83 | yes |
| 0.0 | 14.335 | 0.00 | 0.000 | 0.29 | 8.805 | 54.62 | 21.89 | −75.42 | −210.82 | yes |
| 1.0 | 14.478 | 0.25 | −0.540 | 0.26 | 8.734 | 54.18 | 21.05 | −76.91 | −213.00 | yes |
| 2.0 | 14.622 | 0.94 | −0.979 | 0.24i | 8.669 | 53.78 | 20.04 | −78.76 | −215.73 | no |
| 3.5 | 14.837 | 2.67 | −1.624 | 0.28 | 8.582 | 53.24 | 19.44 | −79.76 | −217.17 | no |
| 5.0 | 15.052 | 5.30 | −2.290 | 0.28 | 8.488 | 52.66 | 18.49 | −81.43 | −219.60 | no |
| 7.0 | 15.338 | 10.15 | −3.122 | 0.28 | 8.364 | 51.88 | 17.19 | −83.71 | −222.93 | no |
| 9.5 | 15.697 | 18.20 | −4.055 | 0.27 | 8.210 | 50.93 | 15.47 | −86.78 | −227.42 | no |

Modes that are imaginary or under 0.1 THz are left out of the sums, and take their entropy with them. So the fit uses the longest run of volumes round the static one in which a real lowest mode keeps a third of its frequency, the share that is left out changes by under 0.05%, the cell relaxed, and the results lie on smooth curves.

The static energy is fitted by a third-order Birch–Murnaghan curve, which gives the calculated pressures within 0.01 GPa, and the phonons' free energy by a parabola, which misses it at 300 K by at most 0.012 meV per atom. Their sum F is least at the equilibrium volume. There B = V·∂²F/∂V², α = (∂s/∂V)/B with s the entropy, and Cp = Cv + T·V·B·α².

| T (K) | Volume (Å³/atom) | B (GPa) | α volume (10⁻⁶/K) | The same to first order | Cp (J/(K mol of atoms)) |
| --- | --- | --- | --- | --- | --- |
| 0 | 14.4650 | 54.5 | 0.0 | 0.0 | 0.000 |
| 50 | 14.4685 | 54.2 | 11.4 | 8.3 | 3.447 |
| 75 | 14.4737 | 53.7 | 17.2 | 13.4 | 6.559 |

By 100 K the least free energy has left the volumes in the fit, and no value is given.

#### Error bars

The first-order calculation was repeated with a supercell of 1120 atoms, a mesh of 8×4×4 and strains of ±1.0%. Its lowest mode is 0.45 THz. At 300 K the two runs give the following.

| Run | α along a (10⁻⁶/K) | along b | along c | α volume | γ = αBV/Cv | Static B (GPa) | Cp (J/(K mol of atoms)) | Entropy (J/(K mol of atoms)) |
| --- | --- | --- | --- | --- | --- | --- | --- | --- |
| Main | 28.65 | 6.13 | 6.72 | 37.06 | 0.86 | 55.96 | 20.93 | 22.78 |
| Repeated | 27.83 | 6.40 | 7.13 | 36.96 | 0.86 | 55.50 | 20.92 | 22.79 |

| Value | Source | Arithmetic | Change |
| --- | --- | --- | --- |
| Volume expansion, first order (10⁻⁶/K) | supercell, mesh and strain | 36.96 − 37.06 | −0.10 |
| Grüneisen parameter, αBV/Cv | supercell, mesh and strain | 0.86 − 0.86 | 0.00 |
| Cp (J/(K mol of atoms)) | supercell, mesh and strain | 20.92 − 20.93 | −0.01 |
| Cp (J/(K mol of atoms)) | the expansion's bar | 2 × 0.10/38.18 × 0.23, which is Cp − Cv; 38.18 is the sum of the principal expansions without their signs | 0.00 |
| Vibrational entropy (J/(K mol of atoms)) | supercell, mesh and strain | 22.79 − 22.78 | 0.01 |
| Static bulk modulus (GPa) | supercell, mesh and strain | 55.50 − 55.96 | −0.46 |

A value's bar is the root of the sum of the squares of its changes, and at least one in the last place that is printed.

### The polymorph's values

| At 300 K | Value | Error bar | The bar covers | Spread among orderings |
| --- | --- | --- | --- | --- |
| Volume expansion, first order (10⁻⁶/K) | 42.5 | ±1.6 | supercell, mesh and strain; the two theories (for some orderings) | 3.0 |
| Grüneisen parameter, αBV/Cv | 0.83 | ±0.03 | supercell, mesh and strain; the two theories (for some orderings) | 0.02 |
| Cp (J/(K mol of atoms)) | 20.93 | ±0.02 | supercell, mesh and strain; the expansion's bar | 0.00 |
| Vibrational entropy (J/(K mol of atoms)) | 23.12 | ±0.01 | supercell, mesh and strain | 0.18 |
| Static bulk modulus (GPa) | 46.7 | ±0.2 | supercell, mesh and strain | 5.0 |
| Cp (J/(g K)) | 0.779 | ±0.001 | supercell, mesh and strain; the expansion's bar | 0.000 |
| Debye temperature of the hot limit, from the mean square frequency (K) | 616 | not calculated | nothing | 1 |

The linear expansion of ordering F2-1 at 300 K, to first order and in 10⁻⁶/K, is:

| Run | Along a | Along b | Along c | Least principal value | Middle | Greatest |
| --- | --- | --- | --- | --- | --- | --- |
| Main | 22.8 | 18.8 | 8.7 | 3.5 | 8.2 | 32.4 |
| Repeated with other settings | 22.7 | 18.2 | 7.8 | 3.8 | 8.8 | 30.7 |

As a test, six supercells were drawn from the harmonic phonons' own distribution of displacements, with zero-point motion. This is the rms force that the harmonic constants miss in them, as a share of the whole, at the first of 100, 300 and 600 K where it passes 40%. The test's supercell is smaller than the phonons', and has harmonic constants of its own. A large share need not shift an element's mean frequency much.

| T (K) | All atoms of ordering F2-1 | F | S | Ca | Sc | Cr |
| --- | --- | --- | --- | --- | --- | --- |
| 600 | 40% | 40% | 31% | 55% | 35% | 31% |

| T (K) | All atoms of ordering F2-5 | F | S | Ca | Sc | Cr |
| --- | --- | --- | --- | --- | --- | --- |
| 300 | 30% | 29% | 27% | 31% | 43% | 23% |
| 600 | 45% | 44% | 38% | 43% | 62% | 28% |

Each error bar is the weighted mean of the orderings' own. No bar covers anharmonicity beyond the quasi-harmonic level or the functional's error. For ordering F2-5 the route over volume gave too little to compare with, so the expansion's bar lacks the two theories' difference, which may be its largest part. The potential has no spins, so magnetic order, its heat capacity and its coupling to the lattice are left out. For Ca in ordering F2-1 55% of the rms force isn't harmonic at 600 K, so that element's motion is rough from there. In ordering F2-5 45% of the rms force at 600 K isn't harmonic, so its values at that temperature and above are rough. For Sc in ordering F2-5 43% of the rms force isn't harmonic at 300 K, so that element's motion is rough from there. No separate long-range electric term is added to the phonons, so the splitting of longitudinal from transverse optical modes is missing at Γ and rough near it. Values above room temperature assume that the phase survives.

## Thermal conductivity of the lattice of polymorph F2

The phonons here are calculated in the learned interatomic potential that was used for the structure search.

Phonons carry heat in two ways. Each mode travels as a particle until it is scattered, which gives κ = Σ c·v·v·τ/V from its heat capacity c, group velocity v and lifetime τ. Where branches lie closer together than their widths, heat also passes between them like a wave. That second part, the coherence, comes from the terms of the Green–Kubo formula that join two different branches at one wave vector, each weighted by a Lorentzian of their difference in frequency with the sum of their widths. It is negligible in simple crystals, but its share grows with temperature, and it can dominate in large or soft cells. Both need the modes' widths, and so the cubic part of the energy.

Polymorph F2 is an ensemble of orderings. The values are for ordering F2-1 (P1, 56 atoms) and ordering F2-5 (P1, 56 atoms), which stand for 76% and 22% of its weight at 300 K, each for itself and for any uncalculated orderings that are assigned to it. Its values are their averages with those weights, scaled to add up to one, at every temperature, and a spread is their weighted standard deviation. Each is a periodic ordering, so disorder within a crystal isn't included.

### Ordering F2-1

The structure (56 atoms in the primitive cell) is at rest in the potential, and its harmonic constants come from a supercell of 2744 atoms.

#### How anharmonic it is

Six supercells were drawn at each temperature from the harmonic phonons' own distribution of displacements, with zero-point motion and without modes under 0.3 THz. The measure is the rms of the force that the harmonic constants miss, over the rms of the whole force. The test's supercell is smaller than the phonons', and has harmonic constants of its own. Perturbation theory is taken here to be rough where that passes 0.4.

| T (K) | All atoms | F | S | Ca | Sc | Cr |
| --- | --- | --- | --- | --- | --- | --- |
| 100 | 0.187 | 0.184 | 0.166 | 0.232 | 0.200 | 0.179 |
| 300 | 0.262 | 0.260 | 0.237 | 0.335 | 0.286 | 0.227 |
| 600 | 0.395 | 0.398 | 0.314 | 0.550 | 0.355 | 0.315 |

#### Third-order force constants

Each atom of the primitive cell was moved by ±0.03 Å along each axis, together with each atom within 5.39 Å of it, in a supercell of 168 atoms. That took 92,016 supercells. From the force F on a third atom, Φ = −[F(+,+) − F(+,−) − F(−,+) + F(−,−)]/(4h²), where h is the step. The constants were kept for the 56,792 ordered sets of three atoms, the first in the primitive cell, that all lie within that range of one another. They should not depend on the order of the three, and averaging over the orders changed them by 0.61%. They should also sum to zero over any one atom, since moving the whole crystal costs nothing. The cut-off breaks that rule slightly, and restoring it changed them by 1.03%.

#### Widths

A mode decays into two others, or merges with one, at a rate given by the golden rule, and its width is that rate over 2π. The sum runs over a mesh of 63 wave vectors, of which 32 are distinct, with tetrahedra for the conservation of energy. Natural isotopes add a width that doesn't depend on temperature. Widths here are full widths in THz, and a lifetime is τ = 1/(2π × width). These are the optical modes at Γ. The rule fails for a mode that is wider than its frequency, and overstates the isotopes' width in a flat branch. No separate long-range electric term is added to the phonons, so the splitting of longitudinal from transverse optical modes is missing at Γ and rough near it.

| Mode | THz | Width at 100 K | 300 K | 600 K | From isotopes | Lifetime at 300 K (ps) |
| --- | --- | --- | --- | --- | --- | --- |
| 4 | 1.18 | 0.0120 | 0.0422 | 0.0860 | 0.0000 | 3.77 |
| 5 | 1.66 | 0.0155 | 0.0583 | 0.1199 | 0.0001 | 2.73 |
| 6 | 1.72 | 0.0155 | 0.0636 | 0.1327 | 0.0000 | 2.50 |
| 7 | 1.89 | 0.0188 | 0.0727 | 0.1504 | 0.0001 | 2.19 |
| 8 | 1.91 | 0.0204 | 0.0841 | 0.1753 | 0.0001 | 1.89 |
| 9 | 2.04 | 0.0251 | 0.0994 | 0.2063 | 0.0001 | 1.60 |
| 10 | 2.25 | 0.0339 | 0.1301 | 0.2689 | 0.0002 | 1.22 |
| 11 | 2.35 | 0.0266 | 0.1090 | 0.2276 | 0.0001 | 1.46 |
| 12 | 2.49 | 0.0191 | 0.0802 | 0.1676 | 0.0001 | 1.98 |
| 13 | 2.57 | 0.0222 | 0.0911 | 0.1903 | 0.0002 | 1.74 |
| 14 | 2.58 | 0.0239 | 0.1008 | 0.2108 | 0.0001 | 1.58 |
| 15 | 2.66 | 0.0164 | 0.0715 | 0.1509 | 0.0001 | 2.22 |
| 16 | 2.75 | 0.0228 | 0.0991 | 0.2089 | 0.0001 | 1.60 |
| 17 | 2.79 | 0.0290 | 0.1147 | 0.2382 | 0.0001 | 1.39 |
| 18 | 2.88 | 0.0221 | 0.0916 | 0.1915 | 0.0001 | 1.74 |
| 19 | 2.96 | 0.0327 | 0.1305 | 0.2716 | 0.0002 | 1.22 |
| 20 | 3.16 | 0.0303 | 0.1312 | 0.2753 | 0.0002 | 1.21 |
| 21 | 3.20 | 0.0440 | 0.1859 | 0.3886 | 0.0003 | 0.855 |
| 22 | 3.29 | 0.0249 | 0.1058 | 0.2220 | 0.0003 | 1.50 |
| 23 | 3.38 | 0.0320 | 0.1190 | 0.2453 | 0.0005 | 1.33 |
| 24 | 3.49 | 0.0219 | 0.0870 | 0.1815 | 0.0006 | 1.82 |
| 25 | 3.55 | 0.0516 | 0.1988 | 0.4109 | 0.0004 | 0.799 |
| 26 | 3.65 | 0.0388 | 0.1544 | 0.3211 | 0.0001 | 1.03 |
| 27 | 3.74 | 0.0381 | 0.1554 | 0.3243 | 0.0001 | 1.02 |
| 28 | 3.90 | 0.0467 | 0.1837 | 0.3815 | 0.0002 | 0.866 |
| 29 | 3.94 | 0.0410 | 0.1588 | 0.3299 | 0.0002 | 1.00 |
| 30 | 4.07 | 0.0466 | 0.1743 | 0.3604 | 0.0001 | 0.912 |
| 31 | 4.10 | 0.0375 | 0.1528 | 0.3192 | 0.0005 | 1.04 |
| 32 | 4.23 | 0.0491 | 0.1802 | 0.3717 | 0.0004 | 0.881 |
| 33 | 4.24 | 0.0411 | 0.1543 | 0.3185 | 0.0006 | 1.03 |
| 34 | 4.27 | 0.0574 | 0.2114 | 0.4361 | 0.0002 | 0.752 |
| 35 | 4.37 | 0.0365 | 0.1424 | 0.2959 | 0.0002 | 1.12 |
| 36 | 4.40 | 0.0418 | 0.1590 | 0.3293 | 0.0004 | 0.999 |
| 37 | 4.55 | 0.0474 | 0.1770 | 0.3660 | 0.0005 | 0.897 |
| 38 | 4.59 | 0.0340 | 0.1296 | 0.2688 | 0.0006 | 1.22 |
| 39 | 4.71 | 0.0505 | 0.1932 | 0.4025 | 0.0002 | 0.823 |
| 40 | 4.77 | 0.0387 | 0.1474 | 0.3067 | 0.0002 | 1.08 |
| 41 | 4.81 | 0.0623 | 0.2233 | 0.4598 | 0.0004 | 0.711 |
| 42 | 4.87 | 0.0561 | 0.2003 | 0.4126 | 0.0003 | 0.794 |
| 43 | 4.92 | 0.0463 | 0.1753 | 0.3636 | 0.0003 | 0.906 |
| 44 | 4.97 | 0.0444 | 0.1714 | 0.3563 | 0.0001 | 0.928 |
| 45 | 4.99 | 0.0568 | 0.2120 | 0.4389 | 0.0017 | 0.745 |
| 46 | 5.09 | 0.0485 | 0.1749 | 0.3608 | 0.0003 | 0.908 |
| 47 | 5.21 | 0.0665 | 0.2355 | 0.4852 | 0.0011 | 0.673 |
| 48 | 5.31 | 0.0576 | 0.2083 | 0.4303 | 0.0006 | 0.762 |
| 49 | 5.39 | 0.0500 | 0.1847 | 0.3835 | 0.0005 | 0.859 |
| 50 | 5.42 | 0.0658 | 0.2328 | 0.4797 | 0.0001 | 0.683 |
| 51 | 5.47 | 0.0785 | 0.2705 | 0.5549 | 0.0001 | 0.588 |
| 52 | 5.59 | 0.0585 | 0.2044 | 0.4225 | 0.0014 | 0.773 |
| 53 | 5.71 | 0.0599 | 0.2153 | 0.4450 | 0.0016 | 0.734 |
| 54 | 5.82 | 0.0836 | 0.2807 | 0.5748 | 0.0003 | 0.566 |
| 55 | 5.83 | 0.0488 | 0.1691 | 0.3488 | 0.0004 | 0.939 |
| 56 | 5.92 | 0.0857 | 0.2797 | 0.5711 | 0.0003 | 0.568 |
| 57 | 6.05 | 0.0754 | 0.2555 | 0.5254 | 0.0004 | 0.622 |
| 58 | 6.10 | 0.0694 | 0.2384 | 0.4906 | 0.0011 | 0.664 |
| 59 | 6.20 | 0.0798 | 0.2613 | 0.5340 | 0.0001 | 0.609 |
| 60 | 6.23 | 0.0579 | 0.2007 | 0.4137 | 0.0004 | 0.791 |
| 61 | 6.32 | 0.0484 | 0.1697 | 0.3513 | 0.0009 | 0.933 |
| 62 | 6.42 | 0.0572 | 0.2010 | 0.4151 | 0.0005 | 0.790 |
| 63 | 6.49 | 0.0689 | 0.2296 | 0.4711 | 0.0007 | 0.691 |
| 64 | 6.57 | 0.0834 | 0.2746 | 0.5622 | 0.0008 | 0.578 |
| 65 | 6.72 | 0.0576 | 0.1969 | 0.4058 | 0.0007 | 0.805 |
| 66 | 6.74 | 0.0577 | 0.1966 | 0.4059 | 0.0002 | 0.809 |
| 67 | 6.78 | 0.0791 | 0.2605 | 0.5337 | 0.0002 | 0.610 |
| 68 | 6.90 | 0.0805 | 0.2696 | 0.5547 | 0.0005 | 0.589 |
| 69 | 6.94 | 0.0909 | 0.2875 | 0.5860 | 0.0008 | 0.552 |
| 70 | 7.04 | 0.0710 | 0.2357 | 0.4855 | 0.0008 | 0.673 |
| 71 | 7.08 | 0.0726 | 0.2296 | 0.4681 | 0.0006 | 0.691 |
| 72 | 7.14 | 0.0726 | 0.2440 | 0.5030 | 0.0008 | 0.650 |
| 73 | 7.19 | 0.0777 | 0.2436 | 0.4971 | 0.0003 | 0.653 |
| 74 | 7.31 | 0.0741 | 0.2382 | 0.4879 | 0.0007 | 0.666 |
| 75 | 7.39 | 0.0532 | 0.1654 | 0.3372 | 0.0039 | 0.940 |
| 76 | 7.41 | 0.0595 | 0.1847 | 0.3758 | 0.0019 | 0.853 |
| 77 | 7.51 | 0.1025 | 0.3225 | 0.6580 | 0.0006 | 0.493 |
| 78 | 7.59 | 0.0651 | 0.2051 | 0.4189 | 0.0009 | 0.773 |
| 79 | 7.63 | 0.0682 | 0.2350 | 0.4880 | 0.0006 | 0.676 |
| 80 | 7.73 | 0.0725 | 0.2390 | 0.4931 | 0.0006 | 0.664 |
| 81 | 7.77 | 0.0779 | 0.2613 | 0.5399 | 0.0008 | 0.607 |
| 82 | 7.90 | 0.0885 | 0.2832 | 0.5813 | 0.0002 | 0.562 |
| 83 | 7.93 | 0.0657 | 0.2209 | 0.4580 | 0.0004 | 0.719 |
| 84 | 8.00 | 0.0483 | 0.1547 | 0.3181 | 0.0017 | 1.02 |
| 85 | 8.06 | 0.0742 | 0.2404 | 0.4944 | 0.0007 | 0.660 |
| 86 | 8.16 | 0.0900 | 0.2788 | 0.5697 | 0.0022 | 0.566 |
| 87 | 8.25 | 0.0963 | 0.2982 | 0.6078 | 0.0009 | 0.532 |
| 88 | 8.35 | 0.0847 | 0.2643 | 0.5415 | 0.0007 | 0.601 |
| 89 | 8.45 | 0.0884 | 0.2651 | 0.5380 | 0.0013 | 0.598 |
| 90 | 8.46 | 0.0624 | 0.1817 | 0.3675 | 0.0085 | 0.837 |
| 91 | 8.59 | 0.0977 | 0.2817 | 0.5707 | 0.0017 | 0.562 |
| 92 | 8.63 | 0.1011 | 0.3042 | 0.6167 | 0.0005 | 0.522 |
| 93 | 8.70 | 0.0895 | 0.2728 | 0.5589 | 0.0012 | 0.581 |
| 94 | 8.83 | 0.1007 | 0.2967 | 0.6033 | 0.0008 | 0.535 |
| 95 | 8.89 | 0.0946 | 0.2893 | 0.5900 | 0.0005 | 0.549 |
| 96 | 8.97 | 0.1240 | 0.3460 | 0.6970 | 0.0004 | 0.459 |
| 97 | 9.10 | 0.1305 | 0.3818 | 0.7763 | 0.0019 | 0.415 |
| 98 | 9.13 | 0.0998 | 0.2764 | 0.5544 | 0.0003 | 0.575 |
| 99 | 9.28 | 0.1010 | 0.2938 | 0.5953 | 0.0002 | 0.541 |
| 100 | 9.34 | 0.0760 | 0.2117 | 0.4258 | 0.0002 | 0.751 |
| 101 | 9.40 | 0.1420 | 0.3985 | 0.8041 | 0.0027 | 0.397 |
| 102 | 9.47 | 0.1112 | 0.3151 | 0.6366 | 0.0011 | 0.503 |
| 103 | 9.62 | 0.1595 | 0.4190 | 0.8333 | 0.0000 | 0.380 |
| 104 | 9.65 | 0.1136 | 0.3202 | 0.6454 | 0.0012 | 0.495 |
| 105 | 9.71 | 0.1312 | 0.3554 | 0.7108 | 0.0003 | 0.447 |
| 106 | 9.82 | 0.1003 | 0.2707 | 0.5419 | 0.0010 | 0.586 |
| 107 | 9.90 | 0.1315 | 0.3438 | 0.6846 | 0.0009 | 0.462 |
| 108 | 10.04 | 0.1077 | 0.2933 | 0.5879 | 0.0007 | 0.541 |
| 109 | 10.18 | 0.1018 | 0.2758 | 0.5530 | 0.0028 | 0.571 |
| 110 | 10.32 | 0.1093 | 0.2931 | 0.5873 | 0.0031 | 0.537 |
| 111 | 10.42 | 0.1293 | 0.3338 | 0.6615 | 0.0014 | 0.475 |
| 112 | 10.51 | 0.1197 | 0.3135 | 0.6243 | 0.0020 | 0.505 |
| 113 | 10.65 | 0.1713 | 0.4232 | 0.8331 | 0.0019 | 0.374 |
| 114 | 10.75 | 0.1355 | 0.3535 | 0.7022 | 0.0009 | 0.449 |
| 115 | 10.91 | 0.1598 | 0.4171 | 0.8294 | 0.0001 | 0.382 |
| 116 | 11.03 | 0.1348 | 0.3371 | 0.6657 | 0.0006 | 0.471 |
| 117 | 11.07 | 0.1620 | 0.4231 | 0.8408 | 0.0006 | 0.376 |
| 118 | 11.17 | 0.1513 | 0.3811 | 0.7535 | 0.0003 | 0.417 |
| 119 | 11.38 | 0.1475 | 0.3710 | 0.7332 | 0.0011 | 0.428 |
| 120 | 11.51 | 0.1482 | 0.3662 | 0.7220 | 0.0003 | 0.434 |
| 121 | 11.81 | 0.1180 | 0.3105 | 0.6191 | 0.0010 | 0.511 |
| 122 | 11.85 | 0.1580 | 0.4239 | 0.8468 | 0.0003 | 0.375 |
| 123 | 11.92 | 0.1248 | 0.3076 | 0.6068 | 0.0033 | 0.512 |
| 124 | 12.00 | 0.1293 | 0.3325 | 0.6591 | 0.0008 | 0.477 |
| 125 | 12.12 | 0.1494 | 0.3587 | 0.7039 | 0.0012 | 0.442 |
| 126 | 12.23 | 0.1870 | 0.4452 | 0.8707 | 0.0001 | 0.357 |
| 127 | 12.51 | 0.1628 | 0.4090 | 0.8077 | 0.0000 | 0.389 |
| 128 | 12.84 | 0.1270 | 0.3112 | 0.6135 | 0.0014 | 0.509 |
| 129 | 12.94 | 0.1689 | 0.3961 | 0.7728 | 0.0002 | 0.402 |
| 130 | 13.08 | 0.0579 | 0.1352 | 0.2631 | 0.0448 | 0.884 |
| 131 | 13.16 | 0.1558 | 0.3739 | 0.7316 | 0.0015 | 0.424 |
| 132 | 13.24 | 0.1376 | 0.3255 | 0.6372 | 0.0078 | 0.477 |
| 133 | 13.38 | 0.1024 | 0.2454 | 0.4813 | 0.0038 | 0.639 |
| 134 | 13.46 | 0.1392 | 0.3219 | 0.6268 | 0.0000 | 0.494 |
| 135 | 13.64 | 0.1448 | 0.3398 | 0.6630 | 0.0003 | 0.468 |
| 136 | 13.76 | 0.0243 | 0.0533 | 0.1025 | 0.0517 | 1.52 |
| 137 | 13.93 | 0.1216 | 0.2901 | 0.5669 | 0.0001 | 0.548 |
| 138 | 13.99 | 0.1411 | 0.3315 | 0.6473 | 0.0005 | 0.479 |
| 139 | 14.10 | 0.0212 | 0.0446 | 0.0851 | 0.1344 | 0.889 |
| 140 | 14.24 | 0.1734 | 0.3770 | 0.7241 | 0.0001 | 0.422 |
| 141 | 14.38 | 0.1466 | 0.3240 | 0.6255 | 0.0001 | 0.491 |
| 142 | 14.53 | 0.1362 | 0.3030 | 0.5849 | 0.0002 | 0.525 |
| 143 | 14.57 | 0.0343 | 0.0789 | 0.1531 | the rule fails | none |
| 144 | 14.62 | 0.1338 | 0.3052 | 0.5921 | 0.0000 | 0.521 |
| 145 | 14.81 | 0.1373 | 0.3031 | 0.5838 | 0.0009 | 0.524 |
| 146 | 14.92 | 0.0570 | 0.1216 | 0.2325 | 0.2767 | 0.400 |
| 147 | 15.07 | 0.1656 | 0.3469 | 0.6614 | 0.0019 | 0.456 |
| 148 | 15.10 | 0.1293 | 0.2741 | 0.5242 | 0.0001 | 0.580 |
| 149 | 15.14 | 0.1542 | 0.3173 | 0.6030 | 0.0016 | 0.499 |
| 150 | 15.21 | 0.0574 | 0.1187 | 0.2255 | 0.1681 | 0.555 |
| 151 | 15.43 | 0.1284 | 0.2711 | 0.5179 | 0.0018 | 0.583 |
| 152 | 15.58 | 0.1649 | 0.3309 | 0.6255 | 0.0005 | 0.480 |
| 153 | 15.67 | 0.1253 | 0.2831 | 0.5482 | 0.0020 | 0.558 |
| 154 | 15.85 | 0.1927 | 0.3995 | 0.7588 | 0.0006 | 0.398 |
| 155 | 16.12 | 0.1399 | 0.2904 | 0.5521 | 0.0014 | 0.545 |
| 156 | 16.61 | 0.1884 | 0.3666 | 0.6864 | 0.0023 | 0.431 |
| 157 | 16.72 | 0.1640 | 0.3270 | 0.6155 | 0.0003 | 0.486 |
| 158 | 16.86 | 0.1710 | 0.3316 | 0.6199 | 0.0000 | 0.480 |
| 159 | 16.89 | 0.1389 | 0.2594 | 0.4824 | 0.0115 | 0.588 |
| 160 | 17.22 | 0.1367 | 0.2576 | 0.4788 | 0.0067 | 0.602 |
| 161 | 17.41 | 0.1974 | 0.3667 | 0.6785 | 0.0005 | 0.433 |
| 162 | 17.57 | 0.2106 | 0.3868 | 0.7135 | 0.0005 | 0.411 |
| 163 | 17.62 | 0.1803 | 0.3350 | 0.6193 | 0.0011 | 0.474 |
| 164 | 17.68 | 0.2496 | 0.4460 | 0.8182 | 0.0008 | 0.356 |
| 165 | 17.90 | 0.2400 | 0.4315 | 0.7918 | 0.0002 | 0.369 |
| 166 | 18.40 | 0.2061 | 0.3803 | 0.7005 | 0.0000 | 0.418 |
| 167 | 19.02 | 0.1892 | 0.3297 | 0.5993 | 0.0015 | 0.481 |
| 168 | 19.23 | 0.1935 | 0.3330 | 0.6035 | 0.0029 | 0.474 |

Over the whole mesh at 300 K, with the branches numbered by frequency and the means weighted by heat capacity:

| Branch | Mean THz | Heat capacity (kJ/(m³ K)) | Mean speed (km/s) | Mean width (THz) | Particle conductivity (mW/(m K)) |
| --- | --- | --- | --- | --- | --- |
| 1 | 1.17 | 16.7 | 1.403 | 0.0370 | 100.8 |
| 2 | 1.29 | 16.7 | 1.463 | 0.0501 | 116.1 |
| 3 | 1.47 | 16.7 | 1.018 | 0.0617 | 31.9 |
| 4 | 1.61 | 17.0 | 1.060 | 0.0570 | 29.4 |
| 5 | 1.74 | 17.0 | 0.856 | 0.0649 | 14.2 |
| 6 | 1.86 | 16.9 | 0.878 | 0.0626 | 17.8 |
| 7 | 1.98 | 16.9 | 0.657 | 0.0743 | 6.9 |
| 8 | 2.09 | 16.9 | 0.686 | 0.0823 | 6.3 |
| 9 | 2.20 | 16.9 | 0.611 | 0.0870 | 5.7 |
| 10 | 2.33 | 16.9 | 0.572 | 0.0919 | 4.0 |
| 11 | 2.43 | 16.9 | 0.489 | 0.0904 | 3.0 |
| 12 | 2.52 | 16.8 | 0.466 | 0.0913 | 2.5 |
| 13 | 2.61 | 16.8 | 0.514 | 0.0952 | 3.3 |
| 14 | 2.69 | 16.8 | 0.499 | 0.1011 | 2.6 |
| 15 | 2.78 | 16.8 | 0.407 | 0.1134 | 1.6 |
| 16 | 2.86 | 16.8 | 0.478 | 0.1138 | 2.2 |
| 17 | 2.94 | 16.8 | 0.430 | 0.1170 | 1.8 |
| 18 | 3.03 | 16.7 | 0.506 | 0.1192 | 2.4 |
| 19 | 3.10 | 16.7 | 0.454 | 0.1165 | 1.8 |
| 20 | 3.20 | 16.7 | 0.420 | 0.1234 | 1.6 |
| 21 | 3.29 | 16.7 | 0.376 | 0.1226 | 1.3 |
| 22 | 3.36 | 16.7 | 0.360 | 0.1268 | 1.0 |
| 23 | 3.43 | 16.6 | 0.481 | 0.1301 | 1.8 |
| 24 | 3.52 | 16.6 | 0.365 | 0.1374 | 1.1 |
| 25 | 3.61 | 16.6 | 0.325 | 0.1493 | 0.8 |
| 26 | 3.69 | 16.6 | 0.363 | 0.1544 | 1.0 |
| 27 | 3.78 | 16.6 | 0.349 | 0.1602 | 0.8 |
| 28 | 3.87 | 16.5 | 0.361 | 0.1744 | 0.8 |
| 29 | 3.96 | 16.5 | 0.328 | 0.1714 | 0.7 |
| 30 | 4.02 | 16.5 | 0.372 | 0.1675 | 0.9 |
| 31 | 4.10 | 16.5 | 0.374 | 0.1756 | 0.9 |
| 32 | 4.17 | 16.4 | 0.295 | 0.1777 | 0.5 |
| 33 | 4.24 | 16.4 | 0.301 | 0.1718 | 0.6 |
| 34 | 4.30 | 16.4 | 0.305 | 0.1775 | 0.5 |
| 35 | 4.39 | 16.4 | 0.316 | 0.1656 | 0.7 |
| 36 | 4.46 | 16.4 | 0.323 | 0.1805 | 0.6 |
| 37 | 4.55 | 16.3 | 0.351 | 0.1604 | 0.8 |
| 38 | 4.62 | 16.3 | 0.358 | 0.1618 | 0.8 |
| 39 | 4.69 | 16.3 | 0.285 | 0.1654 | 0.5 |
| 40 | 4.76 | 16.3 | 0.353 | 0.1676 | 0.8 |
| 41 | 4.83 | 16.2 | 0.285 | 0.1677 | 0.5 |
| 42 | 4.89 | 16.2 | 0.316 | 0.1631 | 0.7 |
| 43 | 4.96 | 16.2 | 0.268 | 0.1661 | 0.5 |
| 44 | 5.02 | 16.2 | 0.274 | 0.1779 | 0.4 |
| 45 | 5.09 | 16.2 | 0.342 | 0.1678 | 0.7 |
| 46 | 5.16 | 16.1 | 0.267 | 0.1693 | 0.4 |
| 47 | 5.23 | 16.1 | 0.456 | 0.1738 | 1.3 |
| 48 | 5.29 | 16.1 | 0.366 | 0.1839 | 0.8 |
| 49 | 5.37 | 16.1 | 0.364 | 0.1886 | 0.7 |
| 50 | 5.45 | 16.0 | 0.297 | 0.1908 | 0.5 |
| 51 | 5.52 | 16.0 | 0.339 | 0.2074 | 0.5 |
| 52 | 5.60 | 16.0 | 0.330 | 0.2114 | 0.5 |
| 53 | 5.69 | 15.9 | 0.367 | 0.2095 | 0.7 |
| 54 | 5.76 | 15.9 | 0.315 | 0.2126 | 0.5 |
| 55 | 5.82 | 15.9 | 0.361 | 0.2140 | 0.7 |
| 56 | 5.91 | 15.8 | 0.387 | 0.2222 | 0.7 |
| 57 | 5.97 | 15.8 | 0.435 | 0.2197 | 1.1 |
| 58 | 6.05 | 15.8 | 0.387 | 0.2221 | 0.8 |
| 59 | 6.13 | 15.8 | 0.318 | 0.2288 | 0.5 |
| 60 | 6.20 | 15.7 | 0.320 | 0.2303 | 0.5 |
| 61 | 6.28 | 15.7 | 0.364 | 0.2247 | 0.6 |
| 62 | 6.34 | 15.7 | 0.381 | 0.2296 | 0.7 |
| 63 | 6.42 | 15.6 | 0.375 | 0.2269 | 0.6 |
| 64 | 6.49 | 15.6 | 0.413 | 0.2268 | 0.8 |
| 65 | 6.56 | 15.6 | 0.459 | 0.2283 | 1.1 |
| 66 | 6.64 | 15.5 | 0.470 | 0.2258 | 1.0 |
| 67 | 6.72 | 15.5 | 0.450 | 0.2507 | 0.9 |
| 68 | 6.79 | 15.5 | 0.368 | 0.2542 | 0.5 |
| 69 | 6.88 | 15.4 | 0.321 | 0.2554 | 0.4 |
| 70 | 6.95 | 15.4 | 0.320 | 0.2522 | 0.5 |
| 71 | 7.01 | 15.4 | 0.423 | 0.2456 | 0.8 |
| 72 | 7.07 | 15.4 | 0.369 | 0.2536 | 0.5 |
| 73 | 7.14 | 15.3 | 0.416 | 0.2370 | 0.8 |
| 74 | 7.21 | 15.3 | 0.387 | 0.2503 | 0.6 |
| 75 | 7.29 | 15.3 | 0.346 | 0.2504 | 0.5 |
| 76 | 7.37 | 15.2 | 0.347 | 0.2588 | 0.4 |
| 77 | 7.45 | 15.2 | 0.336 | 0.2653 | 0.4 |
| 78 | 7.52 | 15.1 | 0.340 | 0.2579 | 0.4 |
| 79 | 7.59 | 15.1 | 0.324 | 0.2773 | 0.4 |
| 80 | 7.68 | 15.1 | 0.362 | 0.2798 | 0.5 |
| 81 | 7.76 | 15.0 | 0.395 | 0.2629 | 0.6 |
| 82 | 7.86 | 15.0 | 0.382 | 0.2546 | 0.5 |
| 83 | 7.95 | 14.9 | 0.258 | 0.2577 | 0.2 |
| 84 | 8.03 | 14.9 | 0.279 | 0.2409 | 0.3 |
| 85 | 8.11 | 14.9 | 0.279 | 0.2457 | 0.3 |
| 86 | 8.17 | 14.8 | 0.233 | 0.2522 | 0.2 |
| 87 | 8.25 | 14.8 | 0.341 | 0.2901 | 0.4 |
| 88 | 8.33 | 14.7 | 0.272 | 0.2814 | 0.2 |
| 89 | 8.42 | 14.7 | 0.272 | 0.2701 | 0.3 |
| 90 | 8.49 | 14.7 | 0.292 | 0.2653 | 0.3 |
| 91 | 8.55 | 14.6 | 0.310 | 0.2702 | 0.4 |
| 92 | 8.62 | 14.6 | 0.313 | 0.2801 | 0.3 |
| 93 | 8.71 | 14.6 | 0.340 | 0.2772 | 0.4 |
| 94 | 8.78 | 14.5 | 0.254 | 0.2784 | 0.2 |
| 95 | 8.87 | 14.5 | 0.281 | 0.2893 | 0.3 |
| 96 | 8.96 | 14.4 | 0.398 | 0.3161 | 0.5 |
| 97 | 9.04 | 14.4 | 0.361 | 0.3225 | 0.4 |
| 98 | 9.14 | 14.3 | 0.291 | 0.3096 | 0.3 |
| 99 | 9.22 | 14.3 | 0.381 | 0.3032 | 0.4 |
| 100 | 9.31 | 14.2 | 0.304 | 0.2982 | 0.3 |
| 101 | 9.38 | 14.2 | 0.284 | 0.3214 | 0.3 |
| 102 | 9.46 | 14.2 | 0.342 | 0.3126 | 0.3 |
| 103 | 9.55 | 14.1 | 0.373 | 0.3315 | 0.4 |
| 104 | 9.67 | 14.0 | 0.342 | 0.3320 | 0.3 |
| 105 | 9.74 | 14.0 | 0.299 | 0.3425 | 0.2 |
| 106 | 9.86 | 13.9 | 0.456 | 0.3247 | 0.6 |
| 107 | 9.97 | 13.9 | 0.452 | 0.3388 | 0.5 |
| 108 | 10.09 | 13.8 | 0.392 | 0.3313 | 0.4 |
| 109 | 10.22 | 13.7 | 0.431 | 0.3222 | 0.5 |
| 110 | 10.32 | 13.7 | 0.250 | 0.3076 | 0.2 |
| 111 | 10.41 | 13.6 | 0.310 | 0.3224 | 0.3 |
| 112 | 10.51 | 13.6 | 0.336 | 0.3466 | 0.3 |
| 113 | 10.63 | 13.5 | 0.257 | 0.3530 | 0.2 |
| 114 | 10.76 | 13.4 | 0.294 | 0.3596 | 0.2 |
| 115 | 10.98 | 13.3 | 0.264 | 0.3389 | 0.2 |
| 116 | 11.10 | 13.2 | 0.330 | 0.3448 | 0.3 |
| 117 | 11.23 | 13.1 | 0.402 | 0.3759 | 0.4 |
| 118 | 11.37 | 13.0 | 0.374 | 0.3628 | 0.3 |
| 119 | 11.47 | 13.0 | 0.292 | 0.3665 | 0.2 |
| 120 | 11.59 | 12.9 | 0.265 | 0.3743 | 0.2 |
| 121 | 11.75 | 12.8 | 0.225 | 0.3408 | 0.1 |
| 122 | 11.84 | 12.8 | 0.228 | 0.3614 | 0.1 |
| 123 | 11.91 | 12.7 | 0.194 | 0.3615 | 0.1 |
| 124 | 12.03 | 12.6 | 0.321 | 0.3853 | 0.2 |
| 125 | 12.19 | 12.5 | 0.301 | 0.3715 | 0.2 |
| 126 | 12.32 | 12.5 | 0.293 | 0.4065 | 0.2 |
| 127 | 12.62 | 12.3 | 0.323 | 0.3767 | 0.2 |
| 128 | 12.82 | 12.2 | 0.365 | 0.3677 | 0.3 |
| 129 | 12.99 | 12.1 | 0.248 | 0.3437 | 0.2 |
| 130 | 13.10 | 12.0 | 0.251 | 0.2982 | 0.2 |
| 131 | 13.17 | 11.9 | 0.195 | 0.2807 | 0.1 |
| 132 | 13.23 | 11.9 | 0.140 | 0.3160 | 0.0 |
| 133 | 13.37 | 11.8 | 0.201 | 0.2791 | 0.1 |
| 134 | 13.50 | 11.7 | 0.211 | 0.3232 | 0.1 |
| 135 | 13.65 | 11.6 | 0.223 | 0.3646 | 0.1 |
| 136 | 13.72 | 11.6 | 0.169 | 0.2575 | 0.1 |
| 137 | 13.85 | 11.5 | 0.309 | 0.3257 | 0.2 |
| 138 | 14.01 | 11.4 | 0.349 | 0.3214 | 0.3 |
| 139 | 14.09 | 11.4 | 0.091 | 0.3781 | 0.0 |
| 140 | 14.24 | 11.3 | 0.229 | 0.3471 | 0.1 |
| 141 | 14.42 | 11.2 | 0.186 | 0.2701 | 0.1 |
| 142 | 14.50 | 11.1 | 0.172 | 0.2636 | 0.1 |
| 143 | 14.57 | 11.1 | 0.031 | the rule fails | 0.0 |
| 144 | 14.76 | 10.9 | 0.312 | 0.2995 | 0.3 |
| 145 | 14.88 | 10.9 | 0.194 | 0.2891 | 0.1 |
| 146 | 14.95 | 10.8 | 0.187 | 0.3014 | 0.1 |
| 147 | 15.06 | 10.7 | 0.273 | 0.3406 | 0.2 |
| 148 | 15.18 | 10.7 | 0.191 | 0.3234 | 0.1 |
| 149 | 15.25 | 10.6 | 0.237 | 0.3008 | 0.2 |
| 150 | 15.39 | 10.5 | 0.452 | 0.3128 | 0.5 |
| 151 | 15.54 | 10.4 | 0.487 | 0.3060 | 0.5 |
| 152 | 15.73 | 10.3 | 0.430 | 0.3311 | 0.4 |
| 153 | 15.90 | 10.2 | 0.361 | 0.3328 | 0.3 |
| 154 | 16.13 | 10.1 | 0.543 | 0.3121 | 0.6 |
| 155 | 16.36 | 9.9 | 0.771 | 0.3314 | 1.2 |
| 156 | 16.63 | 9.8 | 0.406 | 0.3516 | 0.3 |
| 157 | 16.80 | 9.7 | 0.402 | 0.3460 | 0.3 |
| 158 | 16.94 | 9.6 | 0.442 | 0.3429 | 0.4 |
| 159 | 17.11 | 9.5 | 0.460 | 0.3597 | 0.4 |
| 160 | 17.35 | 9.3 | 0.328 | 0.3478 | 0.2 |
| 161 | 17.48 | 9.2 | 0.328 | 0.3559 | 0.2 |
| 162 | 17.61 | 9.2 | 0.283 | 0.3675 | 0.1 |
| 163 | 17.75 | 9.1 | 0.472 | 0.3846 | 0.3 |
| 164 | 17.90 | 9.0 | 0.573 | 0.3800 | 0.5 |
| 165 | 18.25 | 8.8 | 0.707 | 0.3548 | 1.0 |
| 166 | 18.51 | 8.6 | 0.584 | 0.3999 | 0.6 |
| 167 | 18.83 | 8.4 | 0.580 | 0.3227 | 0.5 |
| 168 | 19.16 | 8.2 | 0.758 | 0.3202 | 0.9 |

The heat capacity comes to 2.38 MJ/(m³ K), and the last column to 0.425 W/(m K). The mean mode moves at 0.39 km/s and has a width of 0.24 THz, against a mean spacing between branches of 19.48/168 = 0.12 THz. Weighted by the particle conductivity, the median speed is 1.73 km/s, the median lifetime 4.8 ps and the median mean free path 9.1 nm.

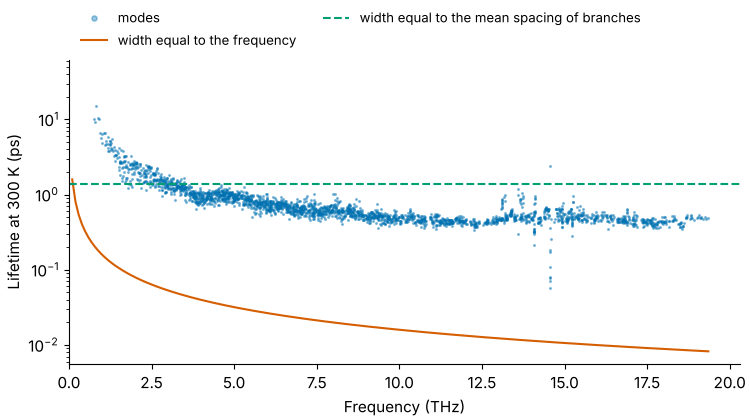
The lifetimes at 300 K of 2,500 modes of ordering F2-1, picked at random from the mesh's distinct wave vectors. Modes below the dashed line overlap their neighbours, as do some above it where branches crowd. Below the solid line a mode would hardly oscillate, and none of those drawn lies there. The short lifetimes in flat branches from 14.6 THz up are probably artefacts of the rule for isotopes, which fails there.

#### The conductivity

Conductivities are in W/(m K). x, y and z are the Cartesian axes in which the conventional cell's unit vectors are a = (1.000, 0.001, 0.001), b = (0.160, 0.987, 0.001), c = (0.150, 0.069, 0.986).

| T (K) | xx | yy | zz | yz | xz | xy | Mean as particles | Mean between branches | Mean in total | Width ÷ frequency, capped at 100%, mean by heat capacity |
| --- | --- | --- | --- | --- | --- | --- | --- | --- | --- | --- |
| 50 | 5.660 | 3.595 | 3.546 | 0.107 | 0.477 | −0.258 | 4.230 | 0.037 | 4.267 | 0.4% |
| 100 | 2.208 | 1.400 | 1.428 | 0.000 | 0.151 | −0.108 | 1.479 | 0.200 | 1.679 | 1.0% |
| 150 | 1.581 | 1.048 | 1.105 | −0.026 | 0.083 | −0.082 | 0.897 | 0.348 | 1.245 | 1.6% |
| 200 | 1.355 | 0.939 | 1.013 | −0.038 | 0.054 | −0.074 | 0.650 | 0.452 | 1.102 | 2.2% |
| 300 | 1.177 | 0.870 | 0.959 | −0.049 | 0.028 | −0.068 | 0.425 | 0.577 | 1.002 | 3.3% |
| 400 | 1.098 | 0.846 | 0.942 | −0.052 | 0.017 | −0.064 | 0.318 | 0.644 | 0.962 | 4.3% |
| 500 | 1.050 | 0.834 | 0.934 | −0.052 | 0.010 | −0.061 | 0.254 | 0.686 | 0.939 | 5.4% |
| 600 | 1.018 | 0.827 | 0.928 | −0.052 | 0.006 | −0.058 | 0.212 | 0.713 | 0.924 | 6.4% |
| 750 | 0.985 | 0.820 | 0.922 | −0.051 | 0.003 | −0.054 | 0.169 | 0.740 | 0.909 | 8.0% |
| 900 | 0.962 | 0.816 | 0.918 | −0.050 | 0.000 | −0.050 | 0.141 | 0.757 | 0.898 | 9.6% |

At 300 K the principal values are 0.840, 0.968 and 1.20, and the terms between branches give 58% of the mean. From 300 to 600 K the mean goes as T to the power −0.12, where particles with a classical heat capacity would give −1. The value at 50 K hangs on few modes, and is the least sure.

With the heat capacity C, the mean conductivity gives the diffusivity κ/C, which sets how fast a change of temperature spreads, and the effusivity √(κC), which sets how much heat a surface takes up.

| T (K) | κ (W/(m K)) | C (MJ/(m³ K)) | Diffusivity (mm²/s) | Effusivity (W √s/(m² K)) |
| --- | --- | --- | --- | --- |
| 100 | 1.68 | 1.10 | 1.53 | 1360 |
| 300 | 1.00 | 2.38 | 0.421 | 1540 |
| 600 | 0.924 | 2.72 | 0.339 | 1590 |

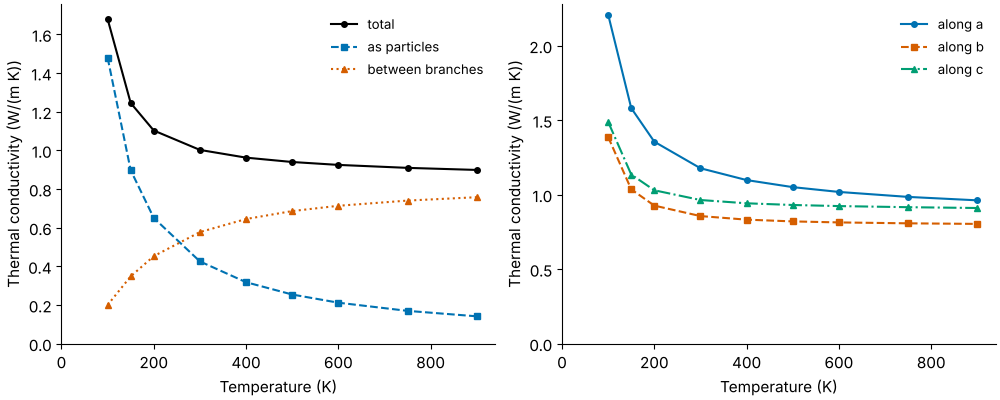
The lattice's thermal conductivity of ordering F2-1, from the first run (on a mesh, with Lorentzian lines), as the mean over directions with its two parts (left), and in total along the conventional cell's axes (right).

#### Which phonons carry it

| Frequency (THz) | Particle conductivity at 300 K (mW/(m K)) |
| --- | --- |
| 0.00 to 0.97 | 151.4 |
| 0.97 to 1.95 | 160.7 |
| 1.95 to 2.92 | 36.6 |
| 2.92 to 3.89 | 15.6 |
| 3.89 to 4.87 | 9.1 |
| 4.87 to 5.84 | 8.8 |
| 5.84 to 6.81 | 9.9 |
| 6.81 to 7.79 | 7.1 |
| 7.79 to 8.76 | 4.0 |
| 8.76 to 9.73 | 3.6 |
| 9.73 to 10.71 | 3.2 |
| 10.71 to 11.68 | 1.7 |
| 11.68 to 12.65 | 1.0 |
| 12.65 to 13.63 | 1.1 |
| 13.63 to 14.60 | 1.0 |
| 14.60 to 15.57 | 1.8 |
| 15.57 to 16.55 | 2.6 |
| 16.55 to 17.52 | 1.8 |
| 17.52 to 18.49 | 2.2 |
| 18.49 to 19.47 | 1.8 |

| Mean free path up to (nm) | Share of the particle conductivity |
| --- | --- |
| 0.12 | 0.5% |
| 0.24 | 3.9% |
| 0.48 | 11.7% |
| 0.96 | 18.9% |
| 1.9 | 26.6% |
| 3.9 | 34.5% |
| 7.7 | 45.8% |
| 15 | 66.6% |
| 31 | 86.4% |

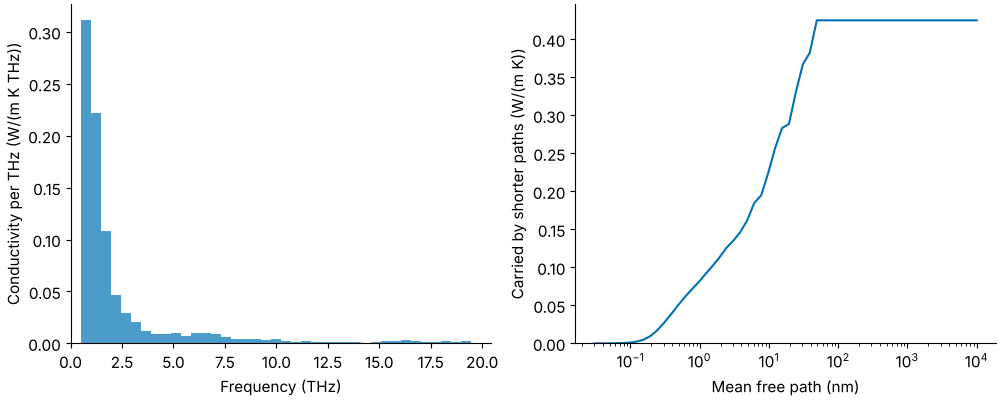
Which phonons of ordering F2-1 carry the particle part of the conductivity at 300 K, by frequency (left) and accumulated over mean free path (right). Half of it comes from under 1.2 THz, and half from paths shorter than 9.1 nm.

Walls a distance L apart add a rate of about v/L to each mode. This is the mean conductivity with them, taking the terms between branches as unchanged, beside that of an isotopically pure crystal.

| T (K) | Large crystal | L = 10 nm | L = 30 nm | L = 100 nm | L = 1,000 nm | No isotopes |
| --- | --- | --- | --- | --- | --- | --- |
| 100 | 1.68 | 0.634 | 0.898 | 1.22 | 1.60 | 1.68 |
| 300 | 1.00 | 0.818 | 0.894 | 0.956 | 0.996 | 1.00 |
| 600 | 0.924 | 0.861 | 0.892 | 0.912 | 0.923 | 0.925 |

#### Convergence

At 300 K, as means over directions in W/(m K):

| Run | Wave vectors | Range of the constants (Å) | As particles | Between branches | Total |
| --- | --- | --- | --- | --- | --- |
| Main | 63 | 5.39 | 0.425 | 0.577 | 1.002 |
| Coarser mesh | 30 | 5.39 | 0.335 | 0.572 | 0.907 |
| Coarser mesh and shorter range | 30 | 4.42 | 0.315 | 0.576 | 0.891 |

The runs' differences give an error bar on the mean at 300 K. Where the finer mesh gives more, what a mesh misses is taken to go as its spacing.

| Source | Arithmetic | Change (W/(m K)) |
| --- | --- | --- |
| Mesh, carried on to an endless one | (1.002 − 0.907)/(∛(63/30) − 1) | 0.339 |
| Range of the constants | 0.891 − 0.907 | −0.016 |

The root of the sum of their squares is 0.339 W/(m K).

A finite mesh misses the longest sound waves, and relaxation times treat collisions that keep the crystal momentum as if they resisted the flow. Both tend to make the value too low, and leaving out four-phonon scattering and defects makes it too high.

### Ordering F2-5

The structure (56 atoms in the primitive cell) is at rest in the potential, and its harmonic constants come from a supercell of 3024 atoms.

#### How anharmonic it is

Six supercells were drawn at each temperature from the harmonic phonons' own distribution of displacements, with zero-point motion and without modes under 0.3 THz. The measure is the rms of the force that the harmonic constants miss, over the rms of the whole force. The test's supercell is smaller than the phonons', and has harmonic constants of its own. Perturbation theory is taken here to be rough where that passes 0.4.

| T (K) | All atoms | F | S | Ca | Sc | Cr |
| --- | --- | --- | --- | --- | --- | --- |
| 100 | 0.189 | 0.183 | 0.172 | 0.204 | 0.220 | 0.189 |
| 300 | 0.302 | 0.291 | 0.268 | 0.314 | 0.431 | 0.229 |
| 600 | 0.451 | 0.443 | 0.378 | 0.430 | 0.619 | 0.285 |

#### Third-order force constants

Each atom of the primitive cell was moved by ±0.03 Å along each axis, together with each atom within 5.08 Å of it, in a supercell of 112 atoms. That took 78,408 supercells. From the force F on a third atom, Φ = −[F(+,+) − F(+,−) − F(−,+) + F(−,−)]/(4h²), where h is the step. The constants were kept for the 42,572 ordered sets of three atoms, the first in the primitive cell, that all lie within that range of one another. They should not depend on the order of the three, and averaging over the orders changed them by 0.41%. They should also sum to zero over any one atom, since moving the whole crystal costs nothing. The cut-off breaks that rule slightly, and restoring it changed them by 1.18%.

#### Widths

A mode decays into two others, or merges with one, at a rate given by the golden rule, and its width is that rate over 2π. The sum runs over a mesh of 84 wave vectors, of which 43 are distinct, with tetrahedra for the conservation of energy. Natural isotopes add a width that doesn't depend on temperature. Widths here are full widths in THz, and a lifetime is τ = 1/(2π × width). These are the optical modes at Γ. The rule fails for a mode that is wider than its frequency, and overstates the isotopes' width in a flat branch. No separate long-range electric term is added to the phonons, so the splitting of longitudinal from transverse optical modes is missing at Γ and rough near it.

| Mode | THz | Width at 100 K | 300 K | 600 K | From isotopes | Lifetime at 300 K (ps) |
| --- | --- | --- | --- | --- | --- | --- |
| 4 | 1.32 | 0.0107 | 0.0405 | 0.0834 | 0.0001 | 3.92 |
| 5 | 1.64 | 0.0139 | 0.0538 | 0.1111 | 0.0002 | 2.95 |
| 6 | 2.02 | 0.0167 | 0.0683 | 0.1425 | 0.0001 | 2.33 |
| 7 | 2.06 | 0.0217 | 0.0855 | 0.1775 | 0.0001 | 1.86 |
| 8 | 2.23 | 0.0157 | 0.0688 | 0.1447 | 0.0001 | 2.31 |
| 9 | 2.40 | 0.0174 | 0.0749 | 0.1575 | 0.0001 | 2.12 |
| 10 | 2.55 | 0.0516 | 0.1887 | 0.3880 | 0.0001 | 0.843 |
| 11 | 2.64 | 0.0684 | 0.2450 | 0.5026 | 0.0001 | 0.649 |
| 12 | 2.73 | 0.0207 | 0.0880 | 0.1848 | 0.0002 | 1.81 |
| 13 | 2.80 | 0.0246 | 0.0990 | 0.2060 | 0.0005 | 1.60 |
| 14 | 2.85 | 0.2010 | 0.6486 | 1.3115 | 0.0001 | 0.245 |
| 15 | 2.93 | 0.0215 | 0.0916 | 0.1925 | 0.0001 | 1.74 |
| 16 | 3.04 | 0.1717 | 0.5367 | 1.0818 | 0.0002 | 0.296 |
| 17 | 3.15 | 0.0408 | 0.1532 | 0.3175 | 0.0002 | 1.04 |
| 18 | 3.26 | 0.0879 | 0.2991 | 0.6103 | 0.0002 | 0.532 |
| 19 | 3.29 | 0.0390 | 0.1429 | 0.2953 | 0.0002 | 1.11 |
| 20 | 3.37 | 0.0861 | 0.2825 | 0.5738 | 0.0003 | 0.563 |
| 21 | 3.44 | 0.0218 | 0.0966 | 0.2041 | 0.0002 | 1.64 |
| 22 | 3.54 | 0.0273 | 0.1136 | 0.2375 | 0.0002 | 1.40 |
| 23 | 3.63 | 0.1874 | 0.5843 | 1.1784 | 0.0003 | 0.272 |
| 24 | 3.72 | 0.0229 | 0.1003 | 0.2120 | 0.0002 | 1.58 |
| 25 | 3.82 | 0.0268 | 0.1169 | 0.2469 | 0.0001 | 1.36 |
| 26 | 3.89 | 0.0268 | 0.1179 | 0.2484 | 0.0003 | 1.35 |
| 27 | 3.97 | 0.1627 | 0.5273 | 1.0708 | 0.0002 | 0.302 |
| 28 | 4.05 | 0.0530 | 0.2044 | 0.4242 | 0.0002 | 0.778 |
| 29 | 4.08 | 0.0404 | 0.1484 | 0.3061 | 0.0002 | 1.07 |
| 30 | 4.14 | 0.0833 | 0.2881 | 0.5904 | 0.0004 | 0.552 |
| 31 | 4.16 | 0.0936 | 0.3149 | 0.6415 | 0.0003 | 0.505 |
| 32 | 4.30 | 0.0518 | 0.2130 | 0.4458 | 0.0003 | 0.746 |
| 33 | 4.36 | 0.0920 | 0.3023 | 0.6152 | 0.0005 | 0.526 |
| 34 | 4.46 | 0.0331 | 0.1362 | 0.2851 | 0.0005 | 1.16 |
| 35 | 4.49 | 0.0374 | 0.1550 | 0.3248 | 0.0005 | 1.02 |
| 36 | 4.67 | 0.0714 | 0.2600 | 0.5366 | 0.0003 | 0.612 |
| 37 | 4.76 | 0.0519 | 0.2163 | 0.4533 | 0.0004 | 0.735 |
| 38 | 4.89 | 0.0464 | 0.1670 | 0.3453 | 0.0002 | 0.952 |
| 39 | 4.90 | 0.0454 | 0.1753 | 0.3648 | 0.0001 | 0.907 |
| 40 | 4.97 | 0.0472 | 0.1904 | 0.3986 | 0.0003 | 0.834 |
| 41 | 5.04 | 0.0342 | 0.1241 | 0.2565 | 0.0009 | 1.27 |
| 42 | 5.07 | 0.0816 | 0.2910 | 0.6000 | 0.0002 | 0.546 |
| 43 | 5.13 | 0.0397 | 0.1576 | 0.3294 | 0.0006 | 1.01 |
| 44 | 5.19 | 0.0484 | 0.1782 | 0.3689 | 0.0005 | 0.891 |
| 45 | 5.31 | 0.0420 | 0.1632 | 0.3404 | 0.0004 | 0.973 |
| 46 | 5.42 | 0.0437 | 0.1643 | 0.3414 | 0.0004 | 0.966 |
| 47 | 5.44 | 0.0453 | 0.1661 | 0.3445 | 0.0008 | 0.953 |
| 48 | 5.53 | 0.0695 | 0.2378 | 0.4882 | 0.0005 | 0.668 |
| 49 | 5.60 | 0.0369 | 0.1469 | 0.3081 | 0.0003 | 1.08 |
| 50 | 5.65 | 0.0558 | 0.2016 | 0.4172 | 0.0010 | 0.786 |
| 51 | 5.75 | 0.0736 | 0.2595 | 0.5346 | 0.0002 | 0.613 |
| 52 | 5.79 | 0.0524 | 0.1933 | 0.4016 | 0.0003 | 0.822 |
| 53 | 5.84 | 0.0576 | 0.2073 | 0.4287 | 0.0003 | 0.767 |
| 54 | 5.97 | 0.0537 | 0.1935 | 0.4007 | 0.0004 | 0.821 |
| 55 | 6.04 | 0.0592 | 0.2094 | 0.4323 | 0.0008 | 0.757 |
| 56 | 6.10 | 0.0396 | 0.1478 | 0.3082 | 0.0002 | 1.08 |
| 57 | 6.12 | 0.0641 | 0.2271 | 0.4690 | 0.0008 | 0.698 |
| 58 | 6.21 | 0.0702 | 0.2330 | 0.4773 | 0.0007 | 0.681 |
| 59 | 6.31 | 0.0655 | 0.2214 | 0.4548 | 0.0005 | 0.717 |
| 60 | 6.39 | 0.0557 | 0.1910 | 0.3940 | 0.0014 | 0.828 |
| 61 | 6.51 | 0.0548 | 0.1844 | 0.3788 | 0.0006 | 0.861 |
| 62 | 6.55 | 0.0530 | 0.1846 | 0.3813 | 0.0005 | 0.860 |
| 63 | 6.62 | 0.0562 | 0.1845 | 0.3775 | 0.0003 | 0.861 |
| 64 | 6.64 | 0.0568 | 0.1885 | 0.3872 | 0.0008 | 0.841 |
| 65 | 6.76 | 0.0631 | 0.2144 | 0.4426 | 0.0004 | 0.741 |
| 66 | 6.80 | 0.0561 | 0.1919 | 0.3964 | 0.0011 | 0.825 |
| 67 | 6.82 | 0.0622 | 0.2044 | 0.4191 | 0.0004 | 0.777 |
| 68 | 6.97 | 0.0672 | 0.2174 | 0.4448 | 0.0008 | 0.730 |
| 69 | 7.02 | 0.0638 | 0.2137 | 0.4397 | 0.0009 | 0.742 |
| 70 | 7.07 | 0.0601 | 0.2038 | 0.4196 | 0.0012 | 0.777 |
| 71 | 7.10 | 0.0651 | 0.2164 | 0.4443 | 0.0002 | 0.735 |
| 72 | 7.17 | 0.0623 | 0.2095 | 0.4323 | 0.0011 | 0.756 |
| 73 | 7.23 | 0.0643 | 0.2052 | 0.4196 | 0.0003 | 0.775 |
| 74 | 7.31 | 0.0683 | 0.2215 | 0.4538 | 0.0003 | 0.718 |
| 75 | 7.46 | 0.0822 | 0.2519 | 0.5121 | 0.0041 | 0.622 |
| 76 | 7.49 | 0.0619 | 0.2031 | 0.4174 | 0.0017 | 0.777 |
| 77 | 7.59 | 0.0896 | 0.2740 | 0.5571 | 0.0015 | 0.578 |
| 78 | 7.62 | 0.0971 | 0.3040 | 0.6206 | 0.0005 | 0.523 |
| 79 | 7.72 | 0.0633 | 0.2010 | 0.4106 | 0.0007 | 0.789 |
| 80 | 7.81 | 0.0793 | 0.2520 | 0.5165 | 0.0004 | 0.630 |
| 81 | 7.82 | 0.0888 | 0.2806 | 0.5740 | 0.0006 | 0.566 |
| 82 | 7.95 | 0.0921 | 0.2814 | 0.5730 | 0.0006 | 0.564 |
| 83 | 8.06 | 0.0822 | 0.2569 | 0.5254 | 0.0008 | 0.618 |
| 84 | 8.10 | 0.0857 | 0.2708 | 0.5545 | 0.0003 | 0.587 |
| 85 | 8.17 | 0.0974 | 0.2909 | 0.5907 | 0.0015 | 0.544 |
| 86 | 8.24 | 0.1070 | 0.3252 | 0.6616 | 0.0002 | 0.489 |
| 87 | 8.27 | 0.0754 | 0.2356 | 0.4817 | 0.0053 | 0.661 |
| 88 | 8.31 | 0.0664 | 0.2019 | 0.4114 | 0.0030 | 0.777 |
| 89 | 8.42 | 0.0927 | 0.2779 | 0.5648 | 0.0008 | 0.571 |
| 90 | 8.45 | 0.0865 | 0.2661 | 0.5435 | 0.0035 | 0.590 |
| 91 | 8.53 | 0.0919 | 0.2799 | 0.5706 | 0.0005 | 0.567 |
| 92 | 8.59 | 0.0828 | 0.2534 | 0.5171 | 0.0003 | 0.627 |
| 93 | 8.68 | 0.1106 | 0.3247 | 0.6600 | 0.0015 | 0.488 |
| 94 | 8.80 | 0.0998 | 0.2996 | 0.6084 | 0.0001 | 0.531 |
| 95 | 8.94 | 0.0911 | 0.2636 | 0.5330 | 0.0016 | 0.600 |
| 96 | 9.07 | 0.1027 | 0.2937 | 0.5918 | 0.0004 | 0.541 |
| 97 | 9.08 | 0.0970 | 0.2848 | 0.5768 | 0.0002 | 0.558 |
| 98 | 9.18 | 0.1113 | 0.3170 | 0.6408 | 0.0009 | 0.501 |
| 99 | 9.31 | 0.0988 | 0.2801 | 0.5657 | 0.0017 | 0.565 |
| 100 | 9.34 | 0.0944 | 0.2619 | 0.5269 | 0.0004 | 0.607 |
| 101 | 9.41 | 0.1144 | 0.3132 | 0.6292 | 0.0002 | 0.508 |
| 102 | 9.51 | 0.1271 | 0.3476 | 0.6972 | 0.0001 | 0.458 |
| 103 | 9.56 | 0.0725 | 0.2007 | 0.4034 | 0.0005 | 0.791 |
| 104 | 9.63 | 0.0912 | 0.2640 | 0.5346 | 0.0007 | 0.601 |
| 105 | 9.73 | 0.1143 | 0.3060 | 0.6118 | 0.0009 | 0.519 |
| 106 | 9.88 | 0.0809 | 0.2246 | 0.4527 | 0.0002 | 0.708 |
| 107 | 9.94 | 0.1449 | 0.3785 | 0.7532 | 0.0017 | 0.419 |
| 108 | 10.02 | 0.1276 | 0.3450 | 0.6908 | 0.0011 | 0.460 |
| 109 | 10.06 | 0.0987 | 0.2636 | 0.5271 | 0.0005 | 0.603 |
| 110 | 10.13 | 0.1352 | 0.3578 | 0.7135 | 0.0001 | 0.445 |
| 111 | 10.29 | 0.1256 | 0.3310 | 0.6602 | 0.0003 | 0.480 |
| 112 | 10.33 | 0.1030 | 0.2725 | 0.5440 | 0.0008 | 0.582 |
| 113 | 10.37 | 0.1178 | 0.3152 | 0.6298 | 0.0001 | 0.505 |
| 114 | 10.46 | 0.0943 | 0.2593 | 0.5206 | 0.0007 | 0.612 |
| 115 | 10.49 | 0.1026 | 0.2728 | 0.5454 | 0.0007 | 0.582 |
| 116 | 10.75 | 0.1332 | 0.3569 | 0.7125 | 0.0014 | 0.444 |
| 117 | 10.83 | 0.1163 | 0.3025 | 0.6015 | 0.0015 | 0.524 |
| 118 | 10.89 | 0.1051 | 0.2690 | 0.5332 | 0.0010 | 0.589 |
| 119 | 10.94 | 0.1304 | 0.3356 | 0.6663 | 0.0016 | 0.472 |
| 120 | 11.21 | 0.1262 | 0.3169 | 0.6264 | 0.0013 | 0.500 |
| 121 | 11.31 | 0.1110 | 0.2854 | 0.5680 | 0.0007 | 0.556 |
| 122 | 11.32 | 0.1460 | 0.3671 | 0.7270 | 0.0012 | 0.432 |
| 123 | 11.52 | 0.1273 | 0.3203 | 0.6335 | 0.0004 | 0.496 |
| 124 | 11.72 | 0.1620 | 0.4064 | 0.8033 | 0.0003 | 0.391 |
| 125 | 11.87 | 0.1270 | 0.3173 | 0.6265 | 0.0010 | 0.500 |
| 126 | 12.04 | 0.1589 | 0.3806 | 0.7452 | 0.0011 | 0.417 |
| 127 | 12.19 | 0.1900 | 0.4768 | 0.9411 | 0.0001 | 0.334 |
| 128 | 12.34 | 0.1418 | 0.3464 | 0.6817 | 0.0007 | 0.459 |
| 129 | 12.47 | 0.1873 | 0.4623 | 0.9105 | 0.0029 | 0.342 |
| 130 | 12.69 | 0.1497 | 0.3480 | 0.6778 | 0.0012 | 0.456 |
| 131 | 13.04 | 0.1483 | 0.3510 | 0.6871 | 0.0000 | 0.453 |
| 132 | 13.08 | 0.2049 | 0.4410 | 0.8472 | 0.0003 | 0.361 |
| 133 | 13.29 | 0.1069 | 0.2642 | 0.5207 | 0.0000 | 0.602 |
| 134 | 13.35 | 0.0786 | 0.1867 | 0.3655 | 0.0929 | 0.569 |
| 135 | 13.46 | 0.1475 | 0.3625 | 0.7153 | 0.0007 | 0.438 |
| 136 | 13.54 | 0.0787 | 0.1747 | 0.3379 | the rule fails | none |
| 137 | 13.58 | 0.1402 | 0.3193 | 0.6206 | 0.0096 | 0.484 |
| 138 | 13.60 | 0.1644 | 0.3950 | 0.7761 | 0.0003 | 0.403 |
| 139 | 13.85 | 0.1465 | 0.3324 | 0.6456 | 0.0005 | 0.478 |
| 140 | 13.88 | 0.1621 | 0.3687 | 0.7156 | 0.0003 | 0.431 |
| 141 | 14.14 | 0.0258 | 0.0575 | 0.1112 | 0.2185 | 0.576 |
| 142 | 14.23 | 0.1249 | 0.2982 | 0.5861 | 0.0004 | 0.533 |
| 143 | 14.29 | 0.1771 | 0.3928 | 0.7584 | 0.0003 | 0.405 |
| 144 | 14.42 | 0.0353 | 0.0708 | 0.1340 | 0.5369 | 0.262 |
| 145 | 14.52 | 0.1738 | 0.3887 | 0.7522 | 0.0016 | 0.408 |
| 146 | 14.85 | 0.1231 | 0.2622 | 0.5021 | 0.0049 | 0.596 |
| 147 | 14.88 | 0.1605 | 0.3530 | 0.6804 | 0.0014 | 0.449 |
| 148 | 15.03 | 0.1451 | 0.3187 | 0.6140 | 0.0040 | 0.493 |
| 149 | 15.07 | 0.0408 | 0.0858 | 0.1635 | 0.1024 | 0.846 |
| 150 | 15.34 | 0.1575 | 0.3430 | 0.6592 | 0.0013 | 0.462 |
| 151 | 15.47 | 0.1241 | 0.2727 | 0.5257 | 0.0004 | 0.583 |
| 152 | 15.65 | 0.1507 | 0.3116 | 0.5926 | 0.0005 | 0.510 |
| 153 | 15.99 | 0.1467 | 0.2978 | 0.5640 | 0.0038 | 0.528 |
| 154 | 16.07 | 0.1452 | 0.2910 | 0.5490 | 0.0167 | 0.517 |
| 155 | 16.16 | 0.0779 | 0.1597 | 0.3021 | 0.2297 | 0.409 |
| 156 | 16.35 | 0.1585 | 0.3494 | 0.6704 | 0.0239 | 0.426 |
| 157 | 16.48 | 0.1254 | 0.2448 | 0.4595 | 0.0017 | 0.646 |
| 158 | 16.52 | 0.1546 | 0.3142 | 0.5938 | 0.0027 | 0.502 |
| 159 | 16.94 | 0.1794 | 0.3568 | 0.6705 | 0.0007 | 0.445 |
| 160 | 17.03 | 0.1874 | 0.3677 | 0.6889 | 0.0017 | 0.431 |
| 161 | 17.33 | 0.1646 | 0.3217 | 0.6021 | 0.0012 | 0.493 |
| 162 | 17.84 | 0.1762 | 0.3223 | 0.5937 | 0.0012 | 0.492 |
| 163 | 18.06 | 0.2752 | 0.4888 | 0.8941 | 0.0004 | 0.325 |
| 164 | 18.21 | 0.1750 | 0.3054 | 0.5565 | 0.0000 | 0.521 |
| 165 | 18.43 | 0.3425 | 0.5995 | 1.0918 | 0.0001 | 0.265 |
| 166 | 18.65 | 0.1528 | 0.2702 | 0.4930 | 0.0055 | 0.577 |
| 167 | 18.78 | 0.2356 | 0.4012 | 0.7261 | 0.0042 | 0.393 |
| 168 | 18.90 | 0.2110 | 0.3673 | 0.6676 | 0.0004 | 0.433 |

Over the whole mesh at 300 K, with the branches numbered by frequency and the means weighted by heat capacity:

| Branch | Mean THz | Heat capacity (kJ/(m³ K)) | Mean speed (km/s) | Mean width (THz) | Particle conductivity (mW/(m K)) |
| --- | --- | --- | --- | --- | --- |
| 1 | 1.19 | 16.9 | 1.328 | 0.1212 | 72.3 |
| 2 | 1.34 | 16.9 | 1.366 | 0.2199 | 120.2 |
| 3 | 1.55 | 16.9 | 1.164 | 0.1310 | 31.2 |
| 4 | 1.74 | 17.1 | 1.056 | 0.1097 | 16.2 |
| 5 | 1.90 | 17.1 | 1.053 | 0.0834 | 21.7 |
| 6 | 2.04 | 17.0 | 0.782 | 0.0954 | 10.8 |
| 7 | 2.17 | 17.0 | 0.687 | 0.1130 | 6.2 |
| 8 | 2.29 | 17.0 | 0.670 | 0.1136 | 6.6 |
| 9 | 2.42 | 17.0 | 0.600 | 0.1209 | 3.9 |
| 10 | 2.55 | 17.0 | 0.582 | 0.1450 | 2.8 |
| 11 | 2.66 | 16.9 | 0.540 | 0.1323 | 2.9 |
| 12 | 2.75 | 16.9 | 0.443 | 0.1656 | 1.4 |
| 13 | 2.86 | 16.9 | 0.416 | 0.1778 | 1.6 |
| 14 | 2.94 | 16.9 | 0.452 | 0.1898 | 1.6 |
| 15 | 3.02 | 16.9 | 0.437 | 0.1605 | 1.6 |
| 16 | 3.11 | 16.8 | 0.397 | 0.2259 | 1.1 |
| 17 | 3.20 | 16.8 | 0.457 | 0.1815 | 1.7 |
| 18 | 3.28 | 16.8 | 0.469 | 0.1555 | 2.0 |
| 19 | 3.35 | 16.8 | 0.407 | 0.1342 | 1.6 |
| 20 | 3.42 | 16.8 | 0.413 | 0.1491 | 1.4 |
| 21 | 3.51 | 16.8 | 0.424 | 0.1289 | 1.5 |
| 22 | 3.59 | 16.7 | 0.395 | 0.1372 | 1.3 |
| 23 | 3.66 | 16.7 | 0.393 | 0.1490 | 1.2 |
| 24 | 3.74 | 16.7 | 0.425 | 0.1361 | 1.6 |
| 25 | 3.83 | 16.7 | 0.445 | 0.1607 | 1.6 |
| 26 | 3.91 | 16.6 | 0.358 | 0.2248 | 0.8 |
| 27 | 3.99 | 16.6 | 0.293 | 0.2501 | 0.5 |
| 28 | 4.06 | 16.6 | 0.347 | 0.2555 | 0.6 |
| 29 | 4.13 | 16.6 | 0.376 | 0.2348 | 0.8 |
| 30 | 4.19 | 16.6 | 0.344 | 0.2443 | 0.6 |
| 31 | 4.26 | 16.5 | 0.328 | 0.2459 | 0.6 |
| 32 | 4.34 | 16.5 | 0.432 | 0.2087 | 1.0 |
| 33 | 4.42 | 16.5 | 0.335 | 0.1893 | 0.6 |
| 34 | 4.49 | 16.5 | 0.324 | 0.1765 | 0.6 |
| 35 | 4.56 | 16.5 | 0.304 | 0.1907 | 0.6 |
| 36 | 4.63 | 16.4 | 0.350 | 0.1909 | 0.7 |
| 37 | 4.71 | 16.4 | 0.336 | 0.1931 | 0.7 |
| 38 | 4.79 | 16.4 | 0.435 | 0.1746 | 1.2 |
| 39 | 4.86 | 16.4 | 0.329 | 0.1748 | 0.7 |
| 40 | 4.94 | 16.3 | 0.364 | 0.1732 | 0.7 |
| 41 | 5.02 | 16.3 | 0.317 | 0.1704 | 0.6 |
| 42 | 5.11 | 16.3 | 0.347 | 0.1705 | 0.8 |
| 43 | 5.17 | 16.3 | 0.387 | 0.1728 | 0.9 |
| 44 | 5.25 | 16.2 | 0.294 | 0.1850 | 0.5 |
| 45 | 5.32 | 16.2 | 0.264 | 0.1901 | 0.4 |
| 46 | 5.39 | 16.2 | 0.268 | 0.2012 | 0.4 |
| 47 | 5.46 | 16.1 | 0.277 | 0.1994 | 0.4 |
| 48 | 5.51 | 16.1 | 0.354 | 0.2160 | 0.6 |
| 49 | 5.57 | 16.1 | 0.323 | 0.2086 | 0.5 |
| 50 | 5.65 | 16.1 | 0.322 | 0.2116 | 0.5 |
| 51 | 5.73 | 16.0 | 0.280 | 0.2173 | 0.4 |
| 52 | 5.79 | 16.0 | 0.310 | 0.2020 | 0.5 |
| 53 | 5.87 | 16.0 | 0.315 | 0.2004 | 0.5 |
| 54 | 5.94 | 16.0 | 0.317 | 0.1925 | 0.6 |
| 55 | 6.00 | 15.9 | 0.320 | 0.1914 | 0.6 |
| 56 | 6.07 | 15.9 | 0.347 | 0.1927 | 0.6 |
| 57 | 6.12 | 15.9 | 0.390 | 0.1942 | 0.9 |
| 58 | 6.19 | 15.9 | 0.365 | 0.2006 | 0.7 |
| 59 | 6.26 | 15.8 | 0.363 | 0.1902 | 0.7 |
| 60 | 6.34 | 15.8 | 0.378 | 0.1887 | 0.8 |
| 61 | 6.40 | 15.8 | 0.438 | 0.1821 | 1.1 |
| 62 | 6.46 | 15.7 | 0.366 | 0.1912 | 0.7 |
| 63 | 6.53 | 15.7 | 0.371 | 0.1995 | 0.7 |
| 64 | 6.59 | 15.7 | 0.365 | 0.1966 | 0.7 |
| 65 | 6.66 | 15.7 | 0.338 | 0.2107 | 0.6 |
| 66 | 6.73 | 15.6 | 0.386 | 0.2094 | 0.8 |
| 67 | 6.80 | 15.6 | 0.366 | 0.2058 | 0.7 |
| 68 | 6.87 | 15.6 | 0.323 | 0.2065 | 0.5 |
| 69 | 6.95 | 15.5 | 0.396 | 0.2048 | 0.7 |
| 70 | 7.02 | 15.5 | 0.369 | 0.2128 | 0.6 |
| 71 | 7.10 | 15.5 | 0.340 | 0.2191 | 0.5 |
| 72 | 7.18 | 15.4 | 0.308 | 0.2263 | 0.4 |
| 73 | 7.26 | 15.4 | 0.301 | 0.2344 | 0.4 |
| 74 | 7.35 | 15.3 | 0.307 | 0.2414 | 0.4 |
| 75 | 7.42 | 15.3 | 0.325 | 0.2561 | 0.4 |
| 76 | 7.48 | 15.3 | 0.293 | 0.2497 | 0.3 |
| 77 | 7.55 | 15.3 | 0.274 | 0.2388 | 0.3 |
| 78 | 7.61 | 15.2 | 0.287 | 0.2405 | 0.3 |
| 79 | 7.68 | 15.2 | 0.323 | 0.2484 | 0.4 |
| 80 | 7.74 | 15.2 | 0.347 | 0.2421 | 0.5 |
| 81 | 7.82 | 15.1 | 0.332 | 0.2453 | 0.4 |
| 82 | 7.92 | 15.1 | 0.420 | 0.2501 | 0.7 |
| 83 | 8.00 | 15.0 | 0.407 | 0.2628 | 0.6 |
| 84 | 8.10 | 15.0 | 0.338 | 0.2656 | 0.4 |
| 85 | 8.18 | 14.9 | 0.321 | 0.2688 | 0.4 |
| 86 | 8.27 | 14.9 | 0.302 | 0.2552 | 0.3 |
| 87 | 8.34 | 14.9 | 0.258 | 0.2499 | 0.2 |
| 88 | 8.40 | 14.8 | 0.281 | 0.2596 | 0.3 |
| 89 | 8.46 | 14.8 | 0.293 | 0.2760 | 0.3 |
| 90 | 8.53 | 14.8 | 0.290 | 0.2968 | 0.3 |
| 91 | 8.61 | 14.7 | 0.321 | 0.2902 | 0.4 |
| 92 | 8.69 | 14.7 | 0.313 | 0.2996 | 0.3 |
| 93 | 8.77 | 14.6 | 0.310 | 0.3128 | 0.3 |
| 94 | 8.85 | 14.6 | 0.329 | 0.3106 | 0.3 |
| 95 | 8.95 | 14.5 | 0.373 | 0.3080 | 0.4 |
| 96 | 9.03 | 14.5 | 0.347 | 0.3096 | 0.4 |
| 97 | 9.14 | 14.4 | 0.461 | 0.2975 | 0.7 |
| 98 | 9.23 | 14.4 | 0.338 | 0.2991 | 0.4 |
| 99 | 9.32 | 14.3 | 0.316 | 0.2983 | 0.3 |
| 100 | 9.39 | 14.3 | 0.315 | 0.2980 | 0.3 |
| 101 | 9.47 | 14.3 | 0.300 | 0.2804 | 0.3 |
| 102 | 9.56 | 14.2 | 0.292 | 0.2751 | 0.3 |
| 103 | 9.63 | 14.2 | 0.254 | 0.2534 | 0.2 |
| 104 | 9.70 | 14.1 | 0.275 | 0.2907 | 0.3 |
| 105 | 9.78 | 14.1 | 0.273 | 0.2854 | 0.2 |
| 106 | 9.85 | 14.0 | 0.313 | 0.2872 | 0.3 |
| 107 | 9.93 | 14.0 | 0.299 | 0.3008 | 0.3 |
| 108 | 10.01 | 14.0 | 0.327 | 0.3080 | 0.3 |
| 109 | 10.08 | 13.9 | 0.354 | 0.3095 | 0.4 |
| 110 | 10.17 | 13.9 | 0.388 | 0.3069 | 0.4 |
| 111 | 10.26 | 13.8 | 0.284 | 0.3000 | 0.3 |
| 112 | 10.34 | 13.8 | 0.304 | 0.2953 | 0.3 |
| 113 | 10.43 | 13.7 | 0.352 | 0.3014 | 0.4 |
| 114 | 10.53 | 13.7 | 0.386 | 0.2987 | 0.4 |
| 115 | 10.63 | 13.6 | 0.305 | 0.2963 | 0.3 |
| 116 | 10.73 | 13.5 | 0.339 | 0.3240 | 0.3 |
| 117 | 10.84 | 13.5 | 0.376 | 0.3329 | 0.4 |
| 118 | 10.97 | 13.4 | 0.373 | 0.3450 | 0.4 |
| 119 | 11.07 | 13.3 | 0.438 | 0.3462 | 0.5 |
| 120 | 11.22 | 13.2 | 0.424 | 0.3403 | 0.4 |
| 121 | 11.34 | 13.2 | 0.434 | 0.3445 | 0.4 |
| 122 | 11.43 | 13.1 | 0.286 | 0.3497 | 0.2 |
| 123 | 11.57 | 13.0 | 0.395 | 0.3535 | 0.4 |
| 124 | 11.73 | 12.9 | 0.387 | 0.3674 | 0.3 |
| 125 | 11.87 | 12.8 | 0.472 | 0.3960 | 0.4 |
| 126 | 12.11 | 12.7 | 0.361 | 0.3871 | 0.3 |
| 127 | 12.24 | 12.6 | 0.297 | 0.4391 | 0.2 |
| 128 | 12.37 | 12.5 | 0.345 | 0.3900 | 0.2 |
| 129 | 12.48 | 12.5 | 0.379 | 0.3783 | 0.3 |
| 130 | 12.68 | 12.3 | 0.445 | 0.3510 | 0.4 |
| 131 | 12.88 | 12.2 | 0.477 | 0.3498 | 0.5 |
| 132 | 13.17 | 12.0 | 0.280 | 0.4400 | 0.2 |
| 133 | 13.34 | 11.9 | 0.100 | 0.3236 | 0.0 |
| 134 | 13.38 | 11.9 | 0.172 | 0.3284 | 0.1 |
| 135 | 13.48 | 11.8 | 0.205 | 0.3443 | 0.1 |
| 136 | 13.54 | 11.8 | 0.082 | the rule fails | 0.0 |
| 137 | 13.58 | 11.8 | 0.163 | 0.3374 | 0.1 |
| 138 | 13.70 | 11.7 | 0.288 | 0.3746 | 0.2 |
| 139 | 13.87 | 11.6 | 0.336 | 0.3637 | 0.3 |
| 140 | 14.01 | 11.5 | 0.347 | 0.3126 | 0.3 |
| 141 | 14.11 | 11.4 | 0.160 | 0.2091 | 0.1 |
| 142 | 14.24 | 11.4 | 0.361 | 0.3481 | 0.3 |
| 143 | 14.37 | 11.3 | 0.246 | 0.3539 | 0.1 |
| 144 | 14.43 | 11.2 | 0.096 | 0.4873 | 0.0 |
| 145 | 14.54 | 11.2 | 0.282 | 0.3756 | 0.2 |
| 146 | 14.77 | 11.0 | 0.293 | 0.3859 | 0.2 |
| 147 | 14.89 | 10.9 | 0.386 | 0.3243 | 0.3 |
| 148 | 15.02 | 10.9 | 0.290 | 0.2793 | 0.2 |
| 149 | 15.10 | 10.8 | 0.184 | 0.3418 | 0.1 |
| 150 | 15.21 | 10.7 | 0.393 | 0.2992 | 0.4 |
| 151 | 15.44 | 10.6 | 0.628 | 0.3226 | 1.2 |
| 152 | 15.67 | 10.4 | 0.549 | 0.3089 | 0.7 |
| 153 | 15.88 | 10.3 | 0.464 | 0.3022 | 0.5 |
| 154 | 16.06 | 10.2 | 0.408 | 0.2631 | 0.4 |
| 155 | 16.18 | 10.1 | 0.222 | 0.4343 | 0.2 |
| 156 | 16.33 | 10.0 | 0.448 | 0.3085 | 0.4 |
| 157 | 16.54 | 9.9 | 0.455 | 0.2971 | 0.4 |
| 158 | 16.99 | 9.6 | 0.658 | 0.3111 | 1.3 |
| 159 | 17.31 | 9.4 | 0.762 | 0.3695 | 1.4 |
| 160 | 17.54 | 9.3 | 0.742 | 0.4045 | 1.3 |
| 161 | 17.68 | 9.2 | 0.778 | 0.4103 | 1.3 |
| 162 | 17.86 | 9.1 | 0.417 | 0.4137 | 0.2 |
| 163 | 18.10 | 8.9 | 0.331 | 0.4430 | 0.1 |
| 164 | 18.32 | 8.8 | 0.350 | 0.3567 | 0.2 |
| 165 | 18.52 | 8.7 | 0.385 | 0.3620 | 0.3 |
| 166 | 18.64 | 8.6 | 0.162 | 0.3251 | 0.1 |
| 167 | 18.90 | 8.4 | 0.781 | 0.3758 | 0.9 |
| 168 | 19.18 | 8.3 | 1.128 | 0.3711 | 1.8 |

The heat capacity comes to 2.40 MJ/(m³ K), and the last column to 0.384 W/(m K). The mean mode moves at 0.40 km/s and has a width of 0.25 THz, against a mean spacing between branches of 19.45/168 = 0.12 THz. Weighted by the particle conductivity, the median speed is 2.14 km/s, the median lifetime 4.0 ps and the median mean free path 7.1 nm.

#### The conductivity

Conductivities are in W/(m K). x, y and z are the Cartesian axes in which the conventional cell's unit vectors are a = (1.000, 0.001, 0.001), b = (0.132, 0.991, 0.000), c = (0.144, 0.156, 0.977).

| T (K) | xx | yy | zz | yz | xz | xy | Mean as particles | Mean between branches | Mean in total | Width ÷ frequency, capped at 100%, mean by heat capacity |
| --- | --- | --- | --- | --- | --- | --- | --- | --- | --- | --- |
| 50 | 3.404 | 4.445 | 3.390 | −0.407 | −0.082 | 0.069 | 3.702 | 0.044 | 3.746 | 0.6% |
| 100 | 1.555 | 1.663 | 1.398 | −0.128 | −0.026 | 0.003 | 1.313 | 0.225 | 1.539 | 1.2% |
| 150 | 1.265 | 1.211 | 1.086 | −0.077 | −0.012 | −0.001 | 0.799 | 0.388 | 1.187 | 1.9% |
| 200 | 1.185 | 1.068 | 0.997 | −0.057 | −0.007 | −0.001 | 0.582 | 0.501 | 1.083 | 2.5% |
| 300 | 1.135 | 0.971 | 0.944 | −0.040 | −0.001 | −0.001 | 0.384 | 0.633 | 1.017 | 3.6% |
| 400 | 1.110 | 0.935 | 0.926 | −0.032 | 0.002 | −0.002 | 0.288 | 0.702 | 0.990 | 4.8% |
| 500 | 1.090 | 0.915 | 0.915 | −0.028 | 0.004 | −0.003 | 0.231 | 0.742 | 0.973 | 5.9% |
| 600 | 1.074 | 0.902 | 0.908 | −0.025 | 0.006 | −0.003 | 0.193 | 0.768 | 0.961 | 7.1% |
| 750 | 1.053 | 0.888 | 0.900 | −0.023 | 0.008 | −0.004 | 0.155 | 0.793 | 0.947 | 8.8% |
| 900 | 1.035 | 0.879 | 0.894 | −0.022 | 0.009 | −0.004 | 0.129 | 0.807 | 0.936 | 10.5% |

At 300 K the principal values are 0.916, 1.000 and 1.13, and the terms between branches give 62% of the mean. From 300 to 600 K the mean goes as T to the power −0.08, where particles with a classical heat capacity would give −1. The value at 50 K hangs on few modes, and is the least sure.

With the heat capacity C, the mean conductivity gives the diffusivity κ/C, which sets how fast a change of temperature spreads, and the effusivity √(κC), which sets how much heat a surface takes up.

| T (K) | κ (W/(m K)) | C (MJ/(m³ K)) | Diffusivity (mm²/s) | Effusivity (W √s/(m² K)) |
| --- | --- | --- | --- | --- |
| 100 | 1.54 | 1.09 | 1.42 | 1290 |
| 300 | 1.02 | 2.40 | 0.424 | 1560 |
| 600 | 0.961 | 2.75 | 0.350 | 1620 |

#### Which phonons carry it

| Frequency (THz) | Particle conductivity at 300 K (mW/(m K)) |
| --- | --- |
| 0.00 to 0.97 | 140.6 |
| 0.97 to 1.94 | 121.4 |
| 1.94 to 2.91 | 35.6 |
| 2.91 to 3.88 | 18.3 |
| 3.88 to 4.85 | 9.6 |
| 4.85 to 5.82 | 7.7 |
| 5.82 to 6.80 | 10.2 |
| 6.80 to 7.77 | 6.3 |
| 7.77 to 8.74 | 4.9 |
| 8.74 to 9.71 | 4.0 |
| 9.71 to 10.68 | 3.7 |
| 10.68 to 11.65 | 3.1 |
| 11.65 to 12.62 | 1.8 |
| 12.62 to 13.59 | 1.3 |
| 13.59 to 14.56 | 1.4 |
| 14.56 to 15.53 | 2.1 |
| 15.53 to 16.50 | 2.8 |
| 16.50 to 17.47 | 4.4 |
| 17.47 to 18.45 | 1.7 |
| 18.45 to 19.42 | 3.0 |

| Mean free path up to (nm) | Share of the particle conductivity |
| --- | --- |
| 0.12 | 0.5% |
| 0.24 | 4.5% |
| 0.48 | 14.2% |
| 0.96 | 23.3% |
| 1.9 | 30.8% |
| 3.9 | 39.8% |
| 7.7 | 51.6% |
| 15 | 54.9% |
| 31 | 68.2% |
| 62 | 86.7% |

Walls a distance L apart add a rate of about v/L to each mode. This is the mean conductivity with them, taking the terms between branches as unchanged, beside that of an isotopically pure crystal.

| T (K) | Large crystal | L = 10 nm | L = 30 nm | L = 100 nm | L = 1,000 nm | No isotopes |
| --- | --- | --- | --- | --- | --- | --- |
| 100 | 1.54 | 0.593 | 0.788 | 1.04 | 1.43 | 1.54 |
| 300 | 1.02 | 0.843 | 0.904 | 0.962 | 1.01 | 1.02 |
| 600 | 0.961 | 0.897 | 0.925 | 0.946 | 0.959 | 0.961 |

#### Convergence

At 300 K, as means over directions in W/(m K):

| Run | Wave vectors | Range of the constants (Å) | As particles | Between branches | Total |
| --- | --- | --- | --- | --- | --- |
| Main | 84 | 5.08 | 0.384 | 0.633 | 1.017 |
| Coarser mesh | 30 | 5.08 | 0.279 | 0.635 | 0.914 |
| Coarser mesh and shorter range | 30 | 4.16 | 0.284 | 0.633 | 0.916 |

The runs' differences give an error bar on the mean at 300 K. Where the finer mesh gives more, what a mesh misses is taken to go as its spacing.

| Source | Arithmetic | Change (W/(m K)) |
| --- | --- | --- |
| Mesh, carried on to an endless one | (1.017 − 0.914)/(∛(84/30) − 1) | 0.252 |
| Range of the constants | 0.916 − 0.914 | 0.002 |

The root of the sum of their squares is 0.252 W/(m K).

A finite mesh misses the longest sound waves, and relaxation times treat collisions that keep the crystal momentum as if they resisted the flow. Both tend to make the value too low, and leaving out four-phonon scattering and defects makes it too high.

### The polymorph's values

| T (K) | Mean over directions (W/(m K)) | Share from coherence between branches | Spread among orderings |
| --- | --- | --- | --- |
| 100 | 1.65 | 12% | 0.059 |
| 200 | 1.10 | 42% | 0.0079 |
| 300 | 1.01 | 59% | 0.0062 |
| 600 | 0.933 | 78% | 0.015 |
| 900 | 0.907 | 85% | 0.016 |

At 300 K the mean is 1.0 ± 0.3 W/(m K). That bar is the mean's alone, and covers the mesh and the range of the third-order constants, but those constants weren't tested against DFT for ordering F2-1 or ordering F2-5. It doesn't cover the harmonic supercell's size, four-phonon scattering, the shift of frequencies with temperature or defects, which may matter more.

At 300 K ordering F2-1 conducts 1.18, 0.856 and 0.964 W/(m K) along its conventional axes a, b and c. Half of its particle part comes from mean free paths under 9.1 nm, and grains of 30 nm would bring the average over the orderings down to 0.897 W/(m K).

The error bar is the weighted mean of the orderings' own, which are 0.339 for ordering F2-1 and 0.252 for ordering F2-5. In ordering F2-5 a coarser mesh changes the value at 300 K by −10%, so it isn't converged to better than that. The potential has no spins, so magnetic order, its heat capacity and its coupling to the lattice are left out. For Ca in ordering F2-1 55% of the rms force isn't harmonic at 600 K, so that element's motion is rough from there. In ordering F2-5 45% of the rms force at 600 K isn't harmonic, so its values at that temperature and above are rough. For Sc in ordering F2-5 43% of the rms force isn't harmonic at 300 K, so that element's motion is rough from there. No separate long-range electric term is added to the phonons, so the splitting of longitudinal from transverse optical modes is missing at Γ and rough near it. The values are for a perfect crystal, and assume that the phase survives at each temperature.



## Inelastic neutron scattering of polymorph F2

The phonons here are calculated in the learned interatomic potential that was used for the structure search.

A neutron that creates a phonon loses that phonon's energy, so the scattering at each momentum transfer Q maps the spectrum. For one mode of angular frequency ω and eigenvector e, the strength is |Σ b·exp(−Q·U·Q/2)·(Q·e)/√m|²·(n + 1)·ħ/(2ω). Σ runs over the primitive cell's N atoms, b is the natural element's coherent scattering length in pymatgen's table, U the atom's mean square displacement, m its mass and n the mode's occupation. The dynamical matrix is taken at Q with the atoms' positions in its phases, so e already holds the phase factor through which the atoms interfere. S(Q, E) is the sum of the strengths in an energy bin, averaged over the directions of Q, and divided by N and by the bin's width. Modes under 0.1 THz are left out.

Polymorph F2 is an ensemble of orderings. This covers ordering F2-1 (P1, 56 atoms) and ordering F2-5 (P1, 56 atoms), which stand for 76% and 22% of its weight at 300 K, each for itself and for any uncalculated orderings that are assigned to it.

### Ordering F2-1

The phonons are the learned potential's, from a supercell of 2744 atoms. In each of 40 shells of Q, 0.25 1/Å thick, 100 vectors were drawn at random. The table gives S(Q, E) in thousandths of fm² per meV and atom, averaged over ranges of Q in 1/Å. Empty rows are skipped. Below the optical modes the scattering comes from few of the vectors, and is the least sure. Warming fills the low modes, but its thermal factor also weakens every one-phonon line, so the warm spectrum can lie under the cold one at high energies.

| Energy (meV) | 20 K, Q 0 to 2 | 20 K, Q 2 to 4 | 20 K, Q 4 to 6 | 20 K, Q 6 to 8 | 20 K, Q 8 to 10 | 300 K, Q 2 to 10 |
| --- | --- | --- | --- | --- | --- | --- |
| 0.0 to 2.1 | 0.3 | 1.9 | 14.2 | 19.2 | 30.6 | 111.7 |
| 2.1 to 4.2 | 0.9 | 14.9 | 34.9 | 61.5 | 89.1 | 224.4 |
| 4.2 to 6.3 | 1.7 | 23.8 | 57.7 | 101.4 | 150.2 | 257.9 |
| 6.3 to 8.4 | 2.6 | 35.3 | 78.2 | 154.2 | 209.0 | 279.1 |
| 8.4 to 10.5 | 2.8 | 36.7 | 82.0 | 165.4 | 217.6 | 235.7 |
| 10.5 to 12.6 | 2.9 | 38.9 | 93.3 | 178.9 | 243.1 | 218.3 |
| 12.6 to 14.7 | 2.5 | 31.0 | 75.7 | 144.3 | 195.4 | 155.0 |
| 14.7 to 16.8 | 2.3 | 31.2 | 74.3 | 137.4 | 188.1 | 136.1 |
| 16.8 to 18.9 | 2.4 | 29.5 | 68.7 | 131.7 | 183.5 | 120.8 |
| 18.9 to 20.9 | 2.3 | 28.4 | 67.0 | 126.2 | 174.0 | 107.6 |
| 20.9 to 23.0 | 2.2 | 25.9 | 58.8 | 111.4 | 153.8 | 90.6 |
| 23.0 to 25.1 | 2.3 | 22.8 | 53.3 | 98.7 | 138.7 | 76.2 |
| 25.1 to 27.2 | 2.3 | 21.1 | 48.6 | 91.5 | 130.6 | 66.7 |
| 27.2 to 29.3 | 2.3 | 19.2 | 47.6 | 86.3 | 121.6 | 60.6 |
| 29.3 to 31.4 | 2.1 | 17.0 | 40.6 | 76.3 | 107.8 | 51.5 |
| 31.4 to 33.5 | 2.0 | 14.4 | 34.3 | 63.6 | 90.6 | 41.8 |
| 33.5 to 35.6 | 2.3 | 14.7 | 35.1 | 65.8 | 92.6 | 41.8 |
| 35.6 to 37.7 | 2.1 | 11.6 | 29.7 | 55.2 | 77.6 | 34.2 |
| 37.7 to 39.8 | 2.3 | 12.4 | 31.3 | 58.9 | 82.0 | 36.3 |
| 39.8 to 41.9 | 1.7 | 9.5 | 23.7 | 42.4 | 61.3 | 26.7 |
| 41.9 to 44.0 | 1.6 | 8.3 | 22.1 | 41.2 | 58.5 | 25.0 |
| 44.0 to 46.1 | 1.0 | 5.9 | 16.6 | 29.9 | 44.0 | 18.6 |
| 46.1 to 48.2 | 1.3 | 7.1 | 19.7 | 36.4 | 52.6 | 22.2 |
| 48.2 to 50.3 | 1.4 | 7.3 | 20.2 | 36.2 | 50.7 | 21.7 |
| 50.3 to 52.4 | 0.8 | 3.8 | 12.2 | 20.4 | 29.9 | 12.4 |
| 52.4 to 54.5 | 1.0 | 5.2 | 15.3 | 25.4 | 38.0 | 15.6 |
| 54.5 to 56.6 | 1.0 | 5.7 | 16.1 | 26.8 | 41.3 | 16.7 |
| 56.6 to 58.7 | 0.8 | 4.4 | 13.0 | 20.7 | 32.9 | 12.8 |
| 58.7 to 60.7 | 0.9 | 4.7 | 13.5 | 21.0 | 35.4 | 13.3 |
| 60.7 to 62.8 | 1.1 | 5.2 | 16.4 | 22.6 | 40.0 | 14.9 |
| 62.8 to 64.9 | 0.9 | 4.3 | 12.7 | 19.0 | 33.9 | 12.2 |
| 64.9 to 67.0 | 0.6 | 2.8 | 8.6 | 12.5 | 22.4 | 8.1 |
| 67.0 to 69.1 | 0.6 | 2.5 | 7.3 | 11.6 | 19.0 | 7.0 |
| 69.1 to 71.2 | 0.8 | 3.6 | 9.9 | 15.2 | 26.1 | 9.3 |
| 71.2 to 73.3 | 1.1 | 3.8 | 10.6 | 17.3 | 28.0 | 10.1 |
| 73.3 to 75.4 | 0.5 | 2.1 | 5.6 | 8.4 | 15.9 | 5.4 |
| 75.4 to 77.5 | 0.6 | 2.1 | 5.6 | 9.7 | 15.8 | 5.6 |
| 77.5 to 79.6 | 0.4 | 1.4 | 4.2 | 6.4 | 11.1 | 3.8 |
| 79.6 to 81.7 | 0.0 | 0.2 | 0.6 | 0.8 | 1.5 | 0.5 |

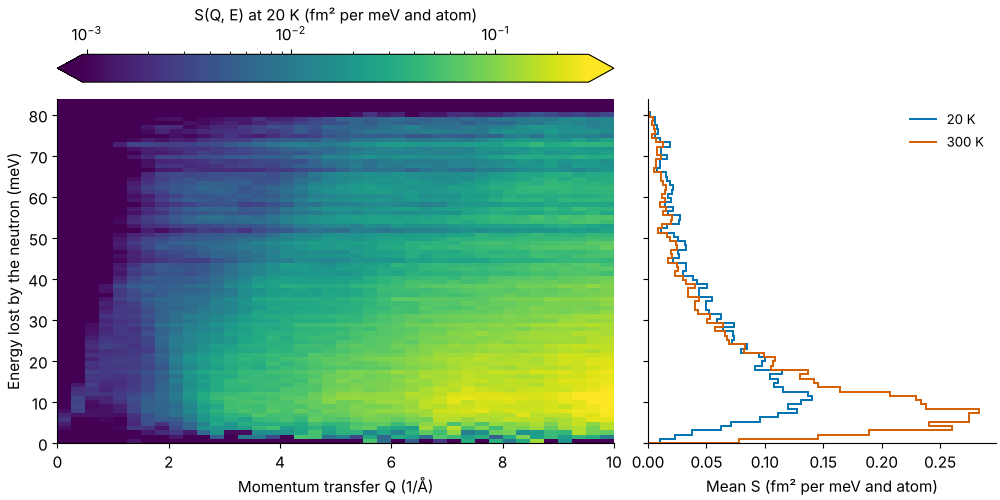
The coherent one-phonon scattering by a powder of ordering F2-1 at 20 K (left, on a logarithmic scale), and its mean over Q from 2 to 10 1/Å at two temperatures (right). The speckle comes from sampling 100 vectors in each shell of Q.

These are the peaks of the mean spectrum at 20 K. A peak is a bin, 1.05 meV wide, that stands over three combined standard errors above the dip between it and any higher one. The search starts after the first bin that lies wholly above 0.1 THz, and at most the ten highest are listed.

| Energy (meV) | THz | S (fm² per meV and atom) | Standard error of S over ten batches of directions |
| --- | --- | --- | --- |
| 11.0 | 2.66 | 0.1403 | ±0.0021 |
| 17.3 | 4.18 | 0.1148 | ±0.0015 |
| 20.4 | 4.94 | 0.1005 | ±0.0011 |
| 28.8 | 6.96 | 0.0733 | ±0.0006 |
| 30.9 | 7.47 | 0.0621 | ±0.0008 |
| 35.1 | 8.48 | 0.0544 | ±0.0006 |
| 38.2 | 9.24 | 0.0507 | ±0.0003 |
| 42.4 | 10.26 | 0.0328 | ±0.0003 |
| 47.7 | 11.52 | 0.0321 | ±0.0005 |
| 55.0 | 13.30 | 0.0275 | ±0.0004 |

### Ordering F2-5

The phonons are the learned potential's, from a supercell of 3024 atoms. In each of 40 shells of Q, 0.25 1/Å thick, 100 vectors were drawn at random. The table gives S(Q, E) in thousandths of fm² per meV and atom, averaged over ranges of Q in 1/Å. Empty rows are skipped. Below the optical modes the scattering comes from few of the vectors, and is the least sure. Warming fills the low modes, but its thermal factor also weakens every one-phonon line, so the warm spectrum can lie under the cold one at high energies.

| Energy (meV) | 20 K, Q 0 to 2 | 20 K, Q 2 to 4 | 20 K, Q 4 to 6 | 20 K, Q 6 to 8 | 20 K, Q 8 to 10 | 300 K, Q 2 to 10 |
| --- | --- | --- | --- | --- | --- | --- |
| 0.0 to 2.1 | 0.2 | 1.9 | 14.2 | 12.6 | 4.1 | 64.6 |
| 2.1 to 4.2 | 0.8 | 7.9 | 19.6 | 52.0 | 47.7 | 152.9 |
| 4.2 to 6.3 | 1.6 | 18.9 | 46.0 | 84.0 | 134.8 | 223.7 |
| 6.3 to 8.4 | 1.8 | 24.4 | 49.9 | 108.5 | 156.0 | 215.2 |
| 8.4 to 10.5 | 2.1 | 29.2 | 68.5 | 122.6 | 179.0 | 204.3 |
| 10.5 to 12.6 | 2.2 | 32.1 | 79.3 | 142.4 | 203.7 | 195.4 |
| 12.6 to 14.6 | 2.3 | 35.0 | 83.8 | 155.3 | 223.7 | 188.5 |
| 14.6 to 16.7 | 2.3 | 32.5 | 74.7 | 135.4 | 192.3 | 148.2 |
| 16.7 to 18.8 | 2.3 | 30.7 | 75.0 | 135.1 | 191.4 | 134.8 |
| 18.8 to 20.9 | 2.2 | 26.3 | 61.3 | 115.8 | 162.5 | 106.4 |
| 20.9 to 23.0 | 2.5 | 26.8 | 60.1 | 111.9 | 159.8 | 97.4 |
| 23.0 to 25.1 | 2.5 | 25.1 | 60.2 | 107.9 | 154.2 | 90.9 |
| 25.1 to 27.2 | 2.5 | 23.1 | 53.9 | 100.9 | 140.8 | 78.8 |
| 27.2 to 29.3 | 2.3 | 19.4 | 47.4 | 87.6 | 130.9 | 67.7 |
| 29.3 to 31.4 | 2.0 | 17.6 | 42.4 | 78.5 | 109.2 | 57.7 |
| 31.4 to 33.5 | 2.0 | 15.8 | 38.8 | 71.8 | 102.1 | 51.7 |
| 33.5 to 35.6 | 2.2 | 14.8 | 36.8 | 70.3 | 99.9 | 48.6 |
| 35.6 to 37.7 | 2.2 | 13.5 | 34.5 | 63.7 | 92.1 | 44.2 |
| 37.7 to 39.7 | 2.5 | 12.5 | 31.9 | 62.6 | 88.0 | 41.2 |
| 39.7 to 41.8 | 2.9 | 13.7 | 35.5 | 66.7 | 91.8 | 43.1 |
| 41.8 to 43.9 | 2.0 | 10.3 | 25.9 | 49.4 | 69.1 | 31.8 |
| 43.9 to 46.0 | 1.5 | 8.3 | 21.5 | 40.0 | 59.4 | 26.4 |
| 46.0 to 48.1 | 1.4 | 7.0 | 20.2 | 36.8 | 50.8 | 23.4 |
| 48.1 to 50.2 | 0.9 | 4.8 | 12.6 | 23.3 | 33.7 | 15.0 |
| 50.2 to 52.3 | 1.4 | 5.9 | 18.4 | 31.0 | 44.8 | 20.2 |
| 52.3 to 54.4 | 0.6 | 2.9 | 8.7 | 14.1 | 21.5 | 9.5 |
| 54.4 to 56.5 | 1.3 | 6.6 | 19.7 | 31.3 | 50.2 | 20.5 |
| 56.5 to 58.6 | 0.9 | 4.2 | 13.0 | 21.0 | 33.2 | 13.6 |
| 58.6 to 60.7 | 0.9 | 4.3 | 13.5 | 20.8 | 33.6 | 13.6 |
| 60.7 to 62.8 | 0.8 | 4.6 | 13.5 | 20.2 | 33.9 | 13.5 |
| 62.8 to 64.8 | 0.5 | 2.8 | 7.9 | 12.0 | 19.7 | 8.0 |
| 64.8 to 66.9 | 0.5 | 3.0 | 8.1 | 11.9 | 21.9 | 8.2 |
| 66.9 to 69.0 | 0.5 | 2.6 | 7.4 | 11.3 | 20.0 | 7.6 |
| 69.0 to 71.1 | 0.3 | 1.5 | 4.2 | 6.4 | 10.8 | 4.2 |
| 71.1 to 73.2 | 0.6 | 2.1 | 6.6 | 10.2 | 17.5 | 6.6 |
| 73.2 to 75.3 | 0.8 | 2.9 | 8.1 | 13.4 | 22.1 | 8.4 |
| 75.3 to 77.4 | 0.9 | 3.0 | 8.6 | 14.4 | 22.9 | 8.8 |
| 77.4 to 79.5 | 0.4 | 1.5 | 3.9 | 6.8 | 11.0 | 4.2 |
| 79.5 to 81.6 | 0.1 | 0.4 | 1.0 | 1.5 | 3.3 | 1.1 |

These are the peaks of the mean spectrum at 20 K. A peak is a bin, 1.05 meV wide, that stands over three combined standard errors above the dip between it and any higher one. The search starts after the first bin that lies wholly above 0.1 THz, and at most the ten highest are listed.

| Energy (meV) | THz | S (fm² per meV and atom) | Standard error of S over ten batches of directions |
| --- | --- | --- | --- |
| 5.8 | 1.39 | 0.0946 | ±0.0044 |
| 8.9 | 2.15 | 0.1043 | ±0.0017 |
| 13.1 | 3.16 | 0.1266 | ±0.0017 |
| 17.3 | 4.17 | 0.1154 | ±0.0014 |
| 22.5 | 5.44 | 0.0978 | ±0.0010 |
| 30.9 | 7.46 | 0.0668 | ±0.0006 |
| 35.0 | 8.47 | 0.0570 | ±0.0006 |
| 40.3 | 9.74 | 0.0527 | ±0.0006 |
| 44.4 | 10.75 | 0.0360 | ±0.0006 |
| 56.0 | 13.53 | 0.0328 | ±0.0005 |

### Limits

As a test, six supercells were drawn from the harmonic phonons' own distribution of displacements, with zero-point motion. This is the rms force that the harmonic constants miss in them, as a share of the whole, at the first of 100, 300 and 600 K where it passes 40%. The test's supercell is smaller than the phonons', and has harmonic constants of its own. A large share need not shift an element's mean frequency much.

| T (K) | All atoms of ordering F2-1 | F | S | Ca | Sc | Cr |
| --- | --- | --- | --- | --- | --- | --- |
| 600 | 40% | 40% | 31% | 55% | 35% | 31% |

| T (K) | All atoms of ordering F2-5 | F | S | Ca | Sc | Cr |
| --- | --- | --- | --- | --- | --- | --- |
| 300 | 30% | 29% | 27% | 31% | 43% | 23% |
| 600 | 45% | 44% | 38% | 43% | 62% | 28% |

The bars cover the sampling alone. Incoherent scattering, absorption, scattering by several phonons and the modes' widths are left out, as is which Q and E an instrument can reach. For Ca in ordering F2-1 55% of the rms force isn't harmonic at 600 K, so that element's motion is rough from there. In ordering F2-5 45% of the rms force at 600 K isn't harmonic, so its values at that temperature and above are rough. For Sc in ordering F2-5 43% of the rms force isn't harmonic at 300 K, so that element's motion is rough from there. No separate long-range electric term is added to the phonons, so the splitting of longitudinal from transverse optical modes is missing at Γ and rough near it. The potential has no spins, and magnetic scattering is left out.

## Powder patterns and thermal motion of polymorph F2

DFT here is VASP in r²SCAN+rVV10.

The phonons here are calculated in the learned interatomic potential that was used for the structure search.

A powder pattern is how a laboratory would recognise the phase. The lines' places follow from the cell by Bragg's law, λ = 2d sin θ, and their strengths from the structure factor F = Σ f·exp(−2π² g·U·g)·exp(2πi g·r), summed over the atoms. Here g is the reciprocal vector of length 1/d, r an atom's place, U its tensor of mean square displacements, and f its scattering strength. For X-rays f starts at the atomic number and falls with sin θ/λ, and for neutrons it's a fixed length, which doesn't grow with the atomic number. Both come from standard tables for neutral, natural atoms. The wavelength is set to λ = 1.5406 Å (copper Kα₁) throughout.

Polymorph F2 is an ensemble of orderings. Patterns were simulated for ordering F2-1 (P1, 56 atoms) and ordering F2-5 (P1, 56 atoms), which stand for 76% and 22% of its weight at 300 K, each for itself and for any uncalculated orderings that are assigned to it. The drawn pattern is their sum with those weights. Each is a periodic ordering, so disorder within a crystal isn't included.

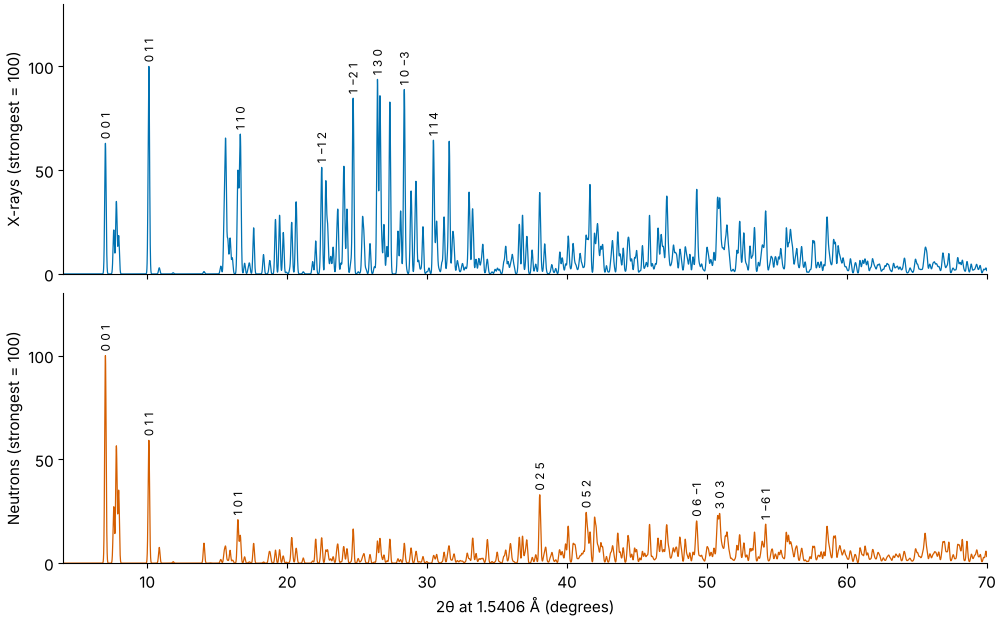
The calculated powder pattern of ordering F2-1 and ordering F2-5, added by their weights as separate crystallites, for X-rays (top) and neutrons (bottom). Lines are given a full width of 0.12°, and some strong peaks are labelled, in the conventional cell of ordering F2-1, by the reflection that adds the most at their top.

### Ordering F2-1

DFT's static cell, in P1, has a = 5.645, b = 11.425 and c = 12.722 Å, with α = 84.9°, β = 81.3° and γ = 81.1°. The thermal strain comes from the learned potential's phonons in twelve strained cells. To first order it is the elastic compliance times Σ E·γ/V, where E is a mode's energy with its zero-point part, γ its Grüneisen tensor and V the volume. At 300 K that gives 0.85%, 0.72% and 0.41% along a, b and c. The cell then has a = 5.693, b = 11.507 and c = 12.774 Å, with α = 84.6°, β = 81.1° and γ = 80.7°, which is 1.8% larger in volume. The fractional coordinates are left as DFT's.

#### Thermal motion

An atom of mass m has U = Σ E·e·e*/(m·ω²), averaged over the mesh's wave vectors and summed over the branches, where E is a mode's energy with its zero-point part and e the atom's part of its eigenvector. These come from the learned potential's harmonic phonons, on a mesh of 12×6×4. A finite mesh misses a little of the longest waves' motion. At 300 K the distinct sites have the following, in Å², with B = 8π²U for the mean.

| Element and Wyckoff letter | x | y | z | Least U | Middle | Greatest | Mean U | B |
| --- | --- | --- | --- | --- | --- | --- | --- | --- |
| F a | 0.8933 | 0.2383 | 0.0014 | 0.0080 | 0.0134 | 0.0177 | 0.0130 | 1.03 |
| F a | 0.3507 | 0.0687 | 0.0206 | 0.0082 | 0.0107 | 0.0178 | 0.0122 | 0.97 |
| F a | 0.9743 | 0.4607 | 0.9613 | 0.0077 | 0.0125 | 0.0186 | 0.0129 | 1.02 |
| F a | 0.5778 | 0.9369 | 0.4668 | 0.0074 | 0.0112 | 0.0216 | 0.0134 | 1.06 |
| F a | 0.6004 | 0.1848 | 0.4131 | 0.0099 | 0.0118 | 0.0162 | 0.0126 | 1.00 |
| F a | 0.1951 | 0.4563 | 0.1513 | 0.0096 | 0.0190 | 0.0347 | 0.0211 | 1.67 |
| F a | 0.7145 | 0.3929 | 0.3865 | 0.0073 | 0.0146 | 0.0223 | 0.0147 | 1.16 |
| F a | 0.1733 | 0.3432 | 0.4411 | 0.0093 | 0.0104 | 0.0156 | 0.0118 | 0.93 |
| F a | 0.1086 | 0.8929 | 0.9332 | 0.0087 | 0.0147 | 0.0246 | 0.0160 | 1.26 |
| F a | 0.6551 | 0.8542 | 0.9711 | 0.0089 | 0.0164 | 0.0186 | 0.0146 | 1.16 |
| F a | 0.8042 | 0.3371 | 0.5893 | 0.0082 | 0.0113 | 0.0202 | 0.0133 | 1.05 |
| F a | 0.9122 | 0.5538 | 0.4877 | 0.0091 | 0.0143 | 0.0224 | 0.0152 | 1.20 |
| F a | 0.4720 | 0.1955 | 0.1522 | 0.0079 | 0.0145 | 0.0205 | 0.0143 | 1.13 |
| F a | 0.7264 | 0.3855 | 0.1671 | 0.0092 | 0.0155 | 0.0244 | 0.0164 | 1.29 |
| F a | 0.4072 | 0.5344 | 0.5296 | 0.0107 | 0.0151 | 0.0307 | 0.0188 | 1.49 |
| F a | 0.3843 | 0.5360 | 0.3183 | 0.0090 | 0.0094 | 0.0197 | 0.0127 | 1.00 |
| F a | 0.2827 | 0.3951 | 0.7715 | 0.0085 | 0.0120 | 0.0185 | 0.0130 | 1.02 |
| F a | 0.4730 | 0.7421 | 0.3623 | 0.0080 | 0.0134 | 0.0173 | 0.0129 | 1.02 |
| F a | 0.3453 | 0.9725 | 0.2974 | 0.0093 | 0.0192 | 0.0257 | 0.0181 | 1.43 |
| F a | 0.8495 | 0.3426 | 0.8027 | 0.0083 | 0.0173 | 0.0313 | 0.0189 | 1.50 |
| F a | 0.8032 | 0.0129 | 0.2825 | 0.0090 | 0.0134 | 0.0273 | 0.0166 | 1.31 |
| F a | 0.3938 | 0.2959 | 0.9577 | 0.0080 | 0.0117 | 0.0232 | 0.0143 | 1.13 |
| F a | 0.6730 | 0.8326 | 0.1818 | 0.0075 | 0.0135 | 0.0206 | 0.0138 | 1.09 |
| F a | 0.2368 | 0.1732 | 0.8282 | 0.0082 | 0.0133 | 0.0171 | 0.0129 | 1.02 |
| F a | 0.9276 | 0.7825 | 0.3493 | 0.0092 | 0.0152 | 0.0264 | 0.0169 | 1.34 |
| F a | 0.6978 | 0.1093 | 0.8683 | 0.0085 | 0.0125 | 0.0129 | 0.0113 | 0.89 |
| F a | 0.1568 | 0.1029 | 0.4790 | 0.0086 | 0.0149 | 0.0211 | 0.0148 | 1.17 |
| F a | 0.0609 | 0.2238 | 0.2977 | 0.0082 | 0.0142 | 0.0183 | 0.0135 | 1.07 |
| F a | 0.5563 | 0.6249 | 0.1080 | 0.0100 | 0.0185 | 0.0207 | 0.0164 | 1.29 |
| F a | 0.7606 | 0.1258 | 0.5896 | 0.0111 | 0.0135 | 0.0185 | 0.0144 | 1.13 |
| F a | 0.0179 | 0.6906 | 0.0709 | 0.0078 | 0.0124 | 0.0145 | 0.0116 | 0.91 |
| F a | 0.4233 | 0.0050 | 0.6880 | 0.0086 | 0.0174 | 0.0357 | 0.0205 | 1.62 |
| F a | 0.1402 | 0.8754 | 0.1408 | 0.0091 | 0.0103 | 0.0170 | 0.0121 | 0.96 |
| F a | 0.8140 | 0.0301 | 0.0668 | 0.0070 | 0.0134 | 0.0180 | 0.0128 | 1.01 |
| F a | 0.8630 | 0.5881 | 0.2616 | 0.0082 | 0.0138 | 0.0207 | 0.0142 | 1.12 |
| F a | 0.3266 | 0.2420 | 0.6151 | 0.0084 | 0.0105 | 0.0210 | 0.0133 | 1.05 |
| S a | 0.9575 | 0.7887 | 0.5922 | 0.0131 | 0.0210 | 0.0286 | 0.0209 | 1.65 |
| S a | 0.4163 | 0.6639 | 0.8496 | 0.0114 | 0.0244 | 0.0296 | 0.0218 | 1.72 |
| S a | 0.6075 | 0.7459 | 0.6057 | 0.0128 | 0.0173 | 0.0209 | 0.0170 | 1.34 |
| S a | 0.0638 | 0.6710 | 0.8250 | 0.0141 | 0.0193 | 0.0253 | 0.0196 | 1.54 |
| S a | 0.9717 | 0.8338 | 0.7421 | 0.0149 | 0.0171 | 0.0270 | 0.0197 | 1.55 |
| S a | 0.6075 | 0.5994 | 0.7102 | 0.0141 | 0.0185 | 0.0255 | 0.0193 | 1.53 |
| Ca a | 0.4278 | 0.9694 | 0.8636 | 0.0079 | 0.0098 | 0.0152 | 0.0110 | 0.87 |
| Ca a | 0.1229 | 0.0737 | 0.1871 | 0.0084 | 0.0097 | 0.0135 | 0.0105 | 0.83 |
| Ca a | 0.6001 | 0.2457 | 0.7321 | 0.0074 | 0.0095 | 0.0137 | 0.0102 | 0.81 |
| Ca a | 0.2267 | 0.6920 | 0.2254 | 0.0070 | 0.0133 | 0.0249 | 0.0151 | 1.19 |
| Ca a | 0.3968 | 0.3425 | 0.2751 | 0.0082 | 0.0093 | 0.0142 | 0.0106 | 0.83 |
| Ca a | 0.1192 | 0.4340 | 0.6016 | 0.0092 | 0.0104 | 0.0145 | 0.0114 | 0.90 |
| Sc a | 0.4552 | 0.0847 | 0.5437 | 0.0071 | 0.0086 | 0.0101 | 0.0086 | 0.68 |
| Sc a | 0.8719 | 0.5242 | 0.1106 | 0.0071 | 0.0089 | 0.0099 | 0.0086 | 0.68 |
| Sc a | 0.9017 | 0.2442 | 0.4517 | 0.0073 | 0.0078 | 0.0095 | 0.0082 | 0.65 |
| Sc a | 0.6413 | 0.5726 | 0.4057 | 0.0068 | 0.0088 | 0.0106 | 0.0087 | 0.69 |
| Cr a | 0.8961 | 0.8591 | 0.0558 | 0.0063 | 0.0073 | 0.0088 | 0.0075 | 0.59 |
| Cr a | 0.0965 | 0.3180 | 0.8893 | 0.0065 | 0.0073 | 0.0082 | 0.0073 | 0.58 |
| Cr a | 0.6399 | 0.8835 | 0.3242 | 0.0063 | 0.0078 | 0.0093 | 0.0078 | 0.62 |
| Cr a | 0.6036 | 0.1619 | 0.0112 | 0.0063 | 0.0071 | 0.0080 | 0.0071 | 0.56 |

| T (K) | Mean U of F | Mean U of S | Mean U of Ca | Mean U of Sc | Mean U of Cr |
| --- | --- | --- | --- | --- | --- |
| 0 | 0.0042 | 0.0036 | 0.0026 | 0.0019 | 0.0016 |
| 100 | 0.0063 | 0.0075 | 0.0046 | 0.0034 | 0.0030 |
| 200 | 0.0103 | 0.0135 | 0.0079 | 0.0059 | 0.0052 |
| 300 | 0.0146 | 0.0197 | 0.0115 | 0.0085 | 0.0074 |
| 400 | 0.0191 | 0.0261 | 0.0151 | 0.0112 | 0.0098 |
| 600 | 0.0282 | 0.0388 | 0.0224 | 0.0166 | 0.0145 |
| 900 | 0.0420 | 0.0581 | 0.0335 | 0.0248 | 0.0217 |

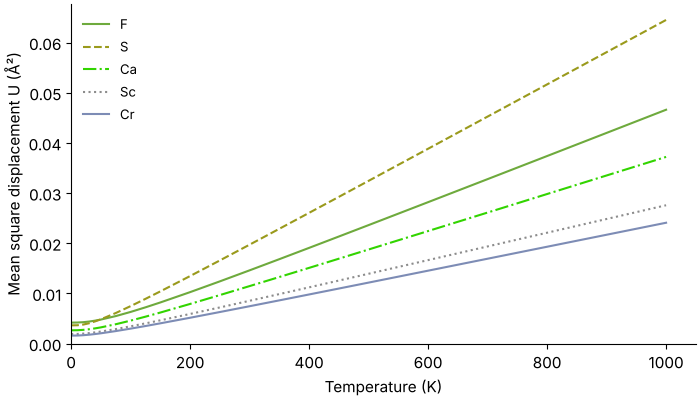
The harmonic mean square displacement along one direction in ordering F2-1, averaged over directions and over each element's atoms. What remains at 0 K is zero-point motion.

#### The strongest X-ray line, worked through

For 0 1 1, d = 8.7348 Å, so 2θ = 10.12° and sin θ/λ = 0.0572 per Å. Each element's sum is over its atoms in the calculated cell of 56, and holds their phases and thermal factors.

| Element | f (electrons) | Sum, real part | Imaginary part |
| --- | --- | --- | --- |
| F | 8.76 | 6.471 | −1.996 |
| S | 15.33 | −4.555 | 1.886 |
| Ca | 18.85 | 2.515 | −0.953 |
| Sc | 19.90 | −0.696 | −2.545 |
| Cr | 23.15 | 1.849 | 2.301 |

Adding f times each sum gives |F| = 63.3 electrons. The line's strength is |F|² times the number of equivalent reflections, 2, times the Lorentz and polarisation factor (1 + cos²2θ)/(sin²θ·cos θ) = 254.2. Neutrons have the same form without the factor 1 + cos²2θ.

#### Lines

From 2θ = 3.1° to 70°, 473 distinct reflections reach 1% of the strongest for X-rays or for neutrons. These are the 150 strongest. Reflections that overlap are listed apart.

| h k l | d (Å) | 2θ (°) | Equivalents | X-ray F (electrons) | X-ray strength (strongest = 100) | Neutron F (fm) | Neutron strength (strongest = 100) |
| --- | --- | --- | --- | --- | --- | --- | --- |
| 0 0 1 | 12.5900 | 7.02 | 2 | 35.8 | 66.7 | 45.6 | 100.0 |
| 0 1 0 | 11.3272 | 7.80 | 2 | 29.6 | 36.9 | 38.0 | 56.3 |
| 0 1 1 | 8.7348 | 10.12 | 2 | 63.3 | 100.0 | 47.3 | 52.0 |
| 0 1 −1 | 8.1383 | 10.86 | 2 | 12.1 | 3.1 | 19.4 | 7.6 |
| 0 0 2 | 6.2950 | 14.06 | 2 | 9.8 | 1.2 | 28.2 | 9.6 |
| 0 1 2 | 5.6762 | 15.60 | 2 | 68.6 | 48.7 | 24.5 | 5.9 |
| 0 2 0 | 5.6636 | 15.63 | 2 | 43.0 | 19.1 | 13.6 | 1.8 |
| 1 0 0 | 5.5621 | 15.92 | 2 | 40.9 | 16.6 | 25.5 | 6.1 |
| 1 0 1 | 5.3759 | 16.48 | 2 | 72.7 | 48.9 | 47.8 | 20.3 |
| 0 1 −2 | 5.3436 | 16.58 | 2 | 49.2 | 22.1 | 21.2 | 3.9 |
| 1 1 0 | 5.3169 | 16.66 | 2 | 78.8 | 56.3 | 36.8 | 11.7 |
| 0 2 1 | 5.3080 | 16.69 | 2 | 32.4 | 9.5 | 5.3 | 0.2 |
| 0 2 −1 | 5.0331 | 17.61 | 2 | 54.0 | 23.6 | 35.0 | 9.5 |
| 1 1 −1 | 4.6270 | 19.17 | 2 | 61.9 | 26.0 | 30.8 | 6.2 |
| 1 −1 1 | 4.5579 | 19.46 | 2 | 67.5 | 30.0 | 31.8 | 6.5 |
| 1 0 2 | 4.4948 | 19.74 | 2 | 45.5 | 13.3 | 13.6 | 1.2 |
| 0 2 2 | 4.3674 | 20.32 | 2 | 47.0 | 13.3 | 37.0 | 8.1 |
| 1 2 0 | 4.3029 | 20.63 | 2 | 65.6 | 25.1 | 28.5 | 4.6 |
| 1 2 1 | 4.2915 | 20.68 | 2 | 46.8 | 12.7 | 25.3 | 3.6 |
| 0 2 −2 | 4.0691 | 21.82 | 2 | 34.9 | 6.3 | 14.3 | 1.0 |
| 0 1 3 | 4.0296 | 22.04 | 2 | 57.6 | 16.8 | 48.1 | 11.6 |
| 1 −1 2 | 3.9520 | 22.48 | 2 | 99.9 | 48.6 | 46.4 | 10.4 |
| 1 0 −2 | 3.9037 | 22.76 | 2 | 82.0 | 32.0 | 29.3 | 4.0 |
| 1 2 −1 | 3.8824 | 22.89 | 2 | 70.1 | 23.1 | 35.5 | 5.9 |
| 1 1 −2 | 3.7619 | 23.63 | 2 | 81.4 | 29.1 | 42.0 | 7.7 |
| 1 −2 0 | 3.7015 | 24.02 | 2 | 84.1 | 30.1 | 35.6 | 5.4 |
| 0 3 1 | 3.6894 | 24.10 | 2 | 53.5 | 12.1 | 19.6 | 1.6 |
| 1 0 3 | 3.6035 | 24.69 | 2 | 77.3 | 24.0 | 21.4 | 1.8 |
| 1 −2 1 | 3.5978 | 24.73 | 2 | 132.7 | 70.4 | 59.5 | 14.2 |
| −1 2 1 | 3.5064 | 25.38 | 2 | 83.4 | 26.3 | 25.7 | 2.5 |
| 0 2 3 | 3.4926 | 25.48 | 2 | 69.5 | 18.1 | 29.7 | 3.3 |
| 1 3 0 | 3.3665 | 26.45 | 2 | 147.9 | 75.8 | 44.4 | 7.0 |
| 0 3 2 | 3.3444 | 26.63 | 2 | 162.1 | 89.8 | 58.0 | 11.7 |
| 1 2 −2 | 3.3097 | 26.92 | 2 | 86.9 | 25.2 | 33.9 | 3.9 |
| 1 2 3 | 3.2840 | 27.13 | 2 | 55.4 | 10.1 | 16.7 | 0.9 |
| 0 2 −3 | 3.2629 | 27.31 | 2 | 52.1 | 8.8 | 15.6 | 0.8 |
| 1 −2 2 | 3.2591 | 27.34 | 2 | 156.0 | 78.7 | 57.0 | 10.7 |
| 1 3 2 | 3.1712 | 28.12 | 2 | 84.7 | 21.8 | 9.7 | 0.3 |
| 0 0 4 | 3.1475 | 28.33 | 2 | 56.5 | 9.6 | 19.2 | 1.1 |
| 1 0 −3 | 3.1435 | 28.37 | 2 | 150.7 | 67.8 | 48.5 | 7.3 |
| 0 3 −2 | 3.1411 | 28.39 | 2 | 70.3 | 14.8 | 8.3 | 0.2 |
| 1 3 −1 | 3.1378 | 28.42 | 2 | 55.4 | 9.1 | 22.2 | 1.5 |
| 0 1 4 | 3.0897 | 28.87 | 2 | 107.5 | 33.3 | 42.7 | 5.4 |
| 1 1 −3 | 3.0538 | 29.22 | 2 | 101.1 | 28.7 | 37.0 | 4.0 |
| −1 1 3 | 3.0050 | 29.71 | 2 | 94.3 | 24.1 | 33.5 | 3.2 |
| 1 1 4 | 2.9335 | 30.45 | 2 | 151.6 | 59.0 | 28.6 | 2.2 |
| 1 −3 0 | 2.9273 | 30.51 | 2 | 58.0 | 8.6 | 18.8 | 1.0 |
| 0 3 3 | 2.9116 | 30.68 | 2 | 87.5 | 19.3 | 36.1 | 3.5 |
| 1 −3 1 | 2.8634 | 31.21 | 2 | 97.9 | 23.3 | 35.9 | 3.3 |
| 0 4 0 | 2.8318 | 31.57 | 2 | 59.5 | 8.4 | 32.8 | 2.7 |
| 2 1 1 | 2.8301 | 31.59 | 2 | 156.4 | 58.1 | 43.1 | 4.7 |
| 0 4 1 | 2.8058 | 31.87 | 2 | 70.4 | 11.6 | 25.0 | 1.6 |
| 2 0 1 | 2.8001 | 31.94 | 2 | 53.9 | 6.7 | 10.8 | 0.3 |
| 2 0 0 | 2.7810 | 32.16 | 2 | 51.0 | 5.9 | 21.6 | 1.1 |
| 0 3 −3 | 2.7128 | 32.99 | 2 | 122.4 | 32.4 | 17.6 | 0.7 |
| 1 4 1 | 2.7082 | 33.05 | 2 | 69.4 | 10.4 | 19.5 | 0.9 |
| 2 2 1 | 2.6943 | 33.22 | 2 | 82.4 | 14.4 | 43.0 | 4.3 |
| 1 4 0 | 2.6914 | 33.26 | 2 | 76.4 | 12.4 | 47.0 | 5.1 |
| 2 0 2 | 2.6879 | 33.31 | 2 | 58.3 | 7.2 | 42.6 | 4.1 |
| −1 3 2 | 2.6350 | 33.99 | 2 | 70.5 | 10.1 | 30.6 | 2.1 |
| 2 2 2 | 2.6115 | 34.31 | 2 | 28.0 | 1.6 | 52.1 | 5.9 |
| 0 3 4 | 2.5068 | 35.79 | 2 | 57.6 | 6.0 | 19.7 | 0.8 |
| 1 3 −3 | 2.4539 | 36.59 | 2 | 82.9 | 11.9 | 57.4 | 6.3 |
| 2 3 1 | 2.4527 | 36.61 | 2 | 82.8 | 11.8 | 52.6 | 5.3 |
| 2 2 3 | 2.4389 | 36.82 | 2 | 130.1 | 28.8 | 81.7 | 12.7 |
| 2 3 0 | 2.4184 | 37.15 | 2 | 66.8 | 7.4 | 50.3 | 4.7 |
| 2 3 2 | 2.3965 | 37.50 | 2 | 78.9 | 10.2 | 27.6 | 1.4 |
| 0 2 5 | 2.3640 | 38.03 | 2 | 112.2 | 19.9 | 92.1 | 15.2 |
| 1 2 −4 | 2.3633 | 38.05 | 2 | 89.8 | 12.8 | 75.7 | 10.3 |
| 2 −2 1 | 2.3591 | 38.12 | 2 | 59.7 | 5.6 | 56.9 | 5.8 |
| −1 4 1 | 2.3417 | 38.41 | 2 | 75.7 | 8.9 | 27.3 | 1.3 |
| 2 1 4 | 2.2803 | 39.49 | 2 | 82.2 | 9.9 | 41.7 | 2.9 |
| 0 5 1 | 2.2578 | 39.90 | 2 | 44.0 | 2.8 | 63.9 | 6.7 |
| 2 0 4 | 2.2474 | 40.09 | 2 | 99.9 | 14.1 | 83.8 | 11.4 |
| −1 4 2 | 2.2287 | 40.44 | 2 | 75.2 | 7.8 | 56.1 | 5.1 |
| 0 5 −1 | 2.2025 | 40.94 | 2 | 81.2 | 8.9 | 42.5 | 2.8 |
| 0 5 2 | 2.1815 | 41.35 | 2 | 97.5 | 12.5 | 91.4 | 12.9 |
| 0 3 5 | 2.1671 | 41.64 | 2 | 178.8 | 41.4 | 90.4 | 12.4 |
| 2 4 0 | 2.1514 | 41.96 | 2 | 125.0 | 19.9 | 115.1 | 19.9 |
| 1 3 −4 | 2.1454 | 42.08 | 2 | 81.5 | 8.4 | 78.7 | 9.3 |
| 2 3 −2 | 2.1402 | 42.19 | 2 | 107.1 | 14.4 | 44.5 | 2.9 |
| 1 −2 5 | 2.1295 | 42.41 | 2 | 100.5 | 12.5 | 78.1 | 9.0 |
| −1 3 4 | 2.1233 | 42.54 | 2 | 89.6 | 9.9 | 50.1 | 3.7 |
| 0 1 6 | 2.0900 | 43.25 | 2 | 98.1 | 11.4 | 67.3 | 6.5 |
| 1 1 6 | 2.0747 | 43.59 | 2 | 70.7 | 5.8 | 39.4 | 2.2 |
| 1 −4 3 | 2.0733 | 43.62 | 2 | 95.0 | 10.5 | 79.1 | 8.8 |
| 2 4 −1 | 2.0655 | 43.79 | 2 | 86.7 | 8.7 | 58.7 | 4.8 |
| 2 4 3 | 2.0555 | 44.02 | 2 | 79.1 | 7.1 | 44.3 | 2.7 |
| 2 1 5 | 2.0411 | 44.34 | 2 | 107.4 | 13.0 | 88.4 | 10.7 |
| −1 2 5 | 2.0374 | 44.43 | 2 | 90.6 | 9.2 | 62.5 | 5.3 |
| 1 −5 0 | 1.9965 | 45.39 | 2 | 116.2 | 14.4 | 65.5 | 5.6 |
| 2 −2 4 | 1.9760 | 45.89 | 2 | 97.5 | 9.9 | 50.8 | 3.3 |
| −1 5 1 | 1.9755 | 45.90 | 2 | 138.2 | 19.8 | 106.2 | 14.5 |
| 2 0 −4 | 1.9519 | 46.49 | 2 | 98.1 | 9.7 | 65.0 | 5.3 |
| 2 1 −4 | 1.9434 | 46.70 | 2 | 107.4 | 11.5 | 81.5 | 8.3 |
| 2 4 −2 | 1.9412 | 46.76 | 2 | 103.7 | 10.7 | 52.9 | 3.5 |
| 0 5 −3 | 1.9369 | 46.87 | 2 | 84.9 | 7.2 | 32.1 | 1.3 |
| 2 4 4 | 1.9288 | 47.08 | 2 | 114.7 | 12.9 | 70.4 | 6.1 |
| 2 −3 3 | 1.9264 | 47.14 | 2 | 162.6 | 25.9 | 96.6 | 11.4 |
| 0 2 −6 | 1.9236 | 47.21 | 2 | 86.5 | 7.3 | 48.3 | 2.9 |
| 0 3 6 | 1.8921 | 48.05 | 2 | 63.4 | 3.8 | 83.8 | 8.3 |
| −1 3 5 | 1.8911 | 48.08 | 2 | 91.3 | 7.8 | 56.4 | 3.8 |
| 1 0 −6 | 1.8777 | 48.44 | 2 | 82.7 | 6.3 | 80.1 | 7.5 |
| 1 5 −3 | 1.8658 | 48.77 | 2 | 82.9 | 6.2 | 53.1 | 3.3 |
| 2 −4 0 | 1.8508 | 49.19 | 2 | 84.1 | 6.3 | 68.0 | 5.3 |
| 0 6 −1 | 1.8479 | 49.27 | 2 | 185.4 | 30.4 | 99.3 | 11.2 |
| 2 −2 5 | 1.8053 | 50.51 | 2 | 98.8 | 8.2 | 71.4 | 5.6 |
| 0 0 7 | 1.7986 | 50.72 | 2 | 107.5 | 9.6 | 55.1 | 3.3 |
| 3 3 1 | 1.7972 | 50.76 | 2 | 124.2 | 12.8 | 81.5 | 7.2 |
| 0 1 7 | 1.7962 | 50.79 | 2 | 131.6 | 14.3 | 89.6 | 8.7 |
| 3 0 3 | 1.7920 | 50.92 | 2 | 190.8 | 29.9 | 128.2 | 17.7 |
| −1 2 6 | 1.7893 | 51.00 | 2 | 100.5 | 8.3 | 68.0 | 5.0 |
| 1 5 5 | 1.7786 | 51.33 | 2 | 84.9 | 5.8 | 46.0 | 2.2 |
| 1 2 −6 | 1.7754 | 51.43 | 2 | 147.6 | 17.5 | 101.7 | 11.0 |
| 3 3 0 | 1.7723 | 51.52 | 2 | 115.1 | 10.6 | 70.5 | 5.3 |
| 2 0 −5 | 1.7479 | 52.30 | 2 | 97.5 | 7.4 | 71.2 | 5.2 |
| 2 5 −2 | 1.7460 | 52.36 | 2 | 108.6 | 9.1 | 64.9 | 4.3 |
| 2 −1 6 | 1.7374 | 52.64 | 2 | 139.2 | 14.8 | 76.4 | 6.0 |
| 3 −1 3 | 1.7241 | 53.08 | 2 | 124.5 | 11.6 | 77.5 | 6.0 |
| 3 3 −1 | 1.7156 | 53.36 | 2 | 104.1 | 8.0 | 75.2 | 5.6 |
| 1 5 −4 | 1.7139 | 53.42 | 2 | 137.4 | 13.9 | 100.3 | 10.0 |
| 3 2 −2 | 1.6975 | 53.97 | 2 | 95.7 | 6.6 | 65.0 | 4.1 |
| −1 5 4 | 1.6951 | 54.06 | 2 | 90.0 | 5.8 | 67.0 | 4.4 |
| 2 2 −5 | 1.6916 | 54.18 | 2 | 105.4 | 7.9 | 80.8 | 6.4 |
| 1 −6 1 | 1.6912 | 54.19 | 2 | 125.6 | 11.2 | 83.8 | 6.8 |
| 2 6 2 | 1.6900 | 54.23 | 2 | 104.7 | 7.8 | 70.3 | 4.8 |
| 0 2 −7 | 1.6801 | 54.58 | 2 | 101.9 | 7.3 | 60.9 | 3.6 |
| −1 6 2 | 1.6604 | 55.28 | 2 | 115.7 | 9.1 | 68.0 | 4.4 |
| 1 −2 7 | 1.6488 | 55.70 | 2 | 125.1 | 10.5 | 67.7 | 4.3 |
| 2 5 5 | 1.6457 | 55.82 | 2 | 118.1 | 9.3 | 103.2 | 9.9 |
| 2 4 6 | 1.6420 | 55.95 | 2 | 123.1 | 10.0 | 49.4 | 2.3 |
| 1 6 −3 | 1.6412 | 55.98 | 2 | 101.3 | 6.8 | 67.7 | 4.2 |
| −1 1 7 | 1.6325 | 56.31 | 2 | 94.7 | 5.9 | 73.1 | 4.9 |
| 2 −4 4 | 1.6296 | 56.42 | 2 | 111.3 | 8.1 | 65.0 | 3.9 |
| 2 −5 2 | 1.5999 | 57.56 | 2 | 142.0 | 12.5 | 86.1 | 6.6 |
| 1 6 5 | 1.5969 | 57.68 | 2 | 134.7 | 11.2 | 82.8 | 6.0 |
| 2 3 7 | 1.5757 | 58.53 | 2 | 111.8 | 7.5 | 79.4 | 5.4 |
| 0 1 8 | 1.5741 | 58.60 | 2 | 101.3 | 6.1 | 56.1 | 2.7 |
| 3 −3 0 | 1.5738 | 58.61 | 2 | 116.6 | 8.1 | 64.2 | 3.5 |
| 2 1 −6 | 1.5635 | 59.03 | 2 | 99.4 | 5.8 | 63.8 | 3.5 |
| 1 2 8 | 1.5625 | 59.07 | 2 | 99.8 | 5.8 | 73.9 | 4.6 |
| −2 3 5 | 1.5599 | 59.18 | 2 | 107.7 | 6.8 | 72.9 | 4.5 |
| 1 −5 5 | 1.5554 | 59.37 | 2 | 129.9 | 9.8 | 58.9 | 2.9 |
| 0 7 3 | 1.5472 | 59.72 | 2 | 109.9 | 6.9 | 51.4 | 2.2 |
| 2 5 7 | 1.4220 | 65.60 | 2 | 102.6 | 4.9 | 100.2 | 7.3 |
| −2 6 2 | 1.4196 | 65.72 | 2 | 115.4 | 6.2 | 71.2 | 3.7 |
| 1 −7 3 | 1.3961 | 66.97 | 2 | 84.1 | 3.1 | 100.5 | 7.2 |
| 4 0 0 | 1.3905 | 67.28 | 2 | 124.7 | 6.9 | 85.5 | 5.1 |
| 2 7 5 | 1.3771 | 68.03 | 2 | 72.4 | 2.3 | 96.8 | 6.5 |
| 4 3 0 | 1.3731 | 68.25 | 2 | 105.4 | 4.8 | 118.4 | 9.7 |

### Ordering F2-5

DFT's static cell, in P1, has a = 6.149, b = 11.293 and c = 11.835 Å, with α = 80.3°, β = 81.8° and γ = 82.5°. The thermal strain comes from the learned potential's phonons in twelve strained cells. To first order it is the elastic compliance times Σ E·γ/V, where E is a mode's energy with its zero-point part, γ its Grüneisen tensor and V the volume. At 300 K that gives 1.02%, 0.34% and 0.35% along a, b and c. The cell then has a = 6.211, b = 11.331 and c = 11.876 Å, with α = 80.1°, β = 81.6° and γ = 82.4°, which is 1.6% larger in volume. The fractional coordinates are left as DFT's.

#### Thermal motion

An atom of mass m has U = Σ E·e·e*/(m·ω²), averaged over the mesh's wave vectors and summed over the branches, where E is a mode's energy with its zero-point part and e the atom's part of its eigenvector. These come from the learned potential's harmonic phonons, on a mesh of 10×6×6. A finite mesh misses a little of the longest waves' motion. At 300 K the distinct sites have the following, in Å², with B = 8π²U for the mean.

| Element and Wyckoff letter | x | y | z | Least U | Middle | Greatest | Mean U | B |
| --- | --- | --- | --- | --- | --- | --- | --- | --- |
| F a | 0.9894 | 0.2268 | 0.0583 | 0.0076 | 0.0105 | 0.0136 | 0.0106 | 0.84 |
| F a | 0.3396 | 0.0614 | 0.0344 | 0.0076 | 0.0105 | 0.0132 | 0.0104 | 0.82 |
| F a | 0.0210 | 0.4623 | 0.9738 | 0.0063 | 0.0109 | 0.0173 | 0.0115 | 0.91 |
| F a | 0.5161 | 0.9489 | 0.4697 | 0.0065 | 0.0110 | 0.0166 | 0.0114 | 0.90 |
| F a | 0.5583 | 0.1905 | 0.3928 | 0.0075 | 0.0124 | 0.0269 | 0.0156 | 1.23 |
| F a | 0.1799 | 0.4224 | 0.1871 | 0.0075 | 0.0180 | 0.0202 | 0.0152 | 1.20 |
| F a | 0.7146 | 0.3767 | 0.3824 | 0.0092 | 0.0125 | 0.0190 | 0.0136 | 1.07 |
| F a | 0.1757 | 0.3269 | 0.4043 | 0.0078 | 0.0102 | 0.0143 | 0.0108 | 0.85 |
| F a | 0.1615 | 0.9044 | 0.9101 | 0.0084 | 0.0145 | 0.0271 | 0.0167 | 1.32 |
| F a | 0.6310 | 0.9015 | 0.9088 | 0.0086 | 0.0195 | 0.0237 | 0.0173 | 1.36 |
| F a | 0.8676 | 0.3075 | 0.5901 | 0.0081 | 0.0105 | 0.0171 | 0.0119 | 0.94 |
| F a | 0.9928 | 0.5652 | 0.4578 | 0.0083 | 0.0142 | 0.0172 | 0.0132 | 1.04 |
| F a | 0.4665 | 0.2295 | 0.1798 | 0.0079 | 0.0158 | 0.0261 | 0.0166 | 1.31 |
| F a | 0.7036 | 0.4153 | 0.1568 | 0.0075 | 0.0131 | 0.0211 | 0.0139 | 1.10 |
| F a | 0.4767 | 0.4787 | 0.5768 | 0.0077 | 0.0117 | 0.0177 | 0.0124 | 0.98 |
| F a | 0.3899 | 0.5272 | 0.3238 | 0.0074 | 0.0093 | 0.0267 | 0.0145 | 1.14 |
| F a | 0.1778 | 0.3967 | 0.7567 | 0.0066 | 0.0137 | 0.0152 | 0.0118 | 0.93 |
| F a | 0.3872 | 0.7611 | 0.3755 | 0.0071 | 0.0116 | 0.0141 | 0.0109 | 0.86 |
| F a | 0.3132 | 0.0000 | 0.2736 | 0.0067 | 0.0135 | 0.0203 | 0.0135 | 1.07 |
| F a | 0.7943 | 0.3268 | 0.8719 | 0.0062 | 0.0125 | 0.0160 | 0.0116 | 0.91 |
| F a | 0.7722 | 0.0111 | 0.2680 | 0.0071 | 0.0109 | 0.0264 | 0.0148 | 1.17 |
| F a | 0.3811 | 0.3201 | 0.9304 | 0.0062 | 0.0140 | 0.0149 | 0.0117 | 0.92 |
| F a | 0.6113 | 0.8398 | 0.1763 | 0.0072 | 0.0169 | 0.0216 | 0.0152 | 1.20 |
| F a | 0.1539 | 0.1692 | 0.8456 | 0.0072 | 0.0120 | 0.0195 | 0.0129 | 1.02 |
| F a | 0.8037 | 0.7789 | 0.3652 | 0.0070 | 0.0122 | 0.0127 | 0.0107 | 0.84 |
| F a | 0.6022 | 0.1417 | 0.8305 | 0.0083 | 0.0116 | 0.0151 | 0.0117 | 0.92 |
| F a | 0.1604 | 0.1077 | 0.5057 | 0.0071 | 0.0121 | 0.0216 | 0.0136 | 1.07 |
| F a | 0.9985 | 0.1763 | 0.2852 | 0.0070 | 0.0136 | 0.0158 | 0.0121 | 0.96 |
| F a | 0.7384 | 0.6412 | 0.0452 | 0.0083 | 0.0113 | 0.0206 | 0.0134 | 1.06 |
| F a | 0.7571 | 0.0910 | 0.5564 | 0.0070 | 0.0132 | 0.0231 | 0.0144 | 1.14 |
| F a | 0.1264 | 0.6504 | 0.0962 | 0.0079 | 0.0111 | 0.0133 | 0.0108 | 0.85 |
| F a | 0.3998 | 0.0103 | 0.6912 | 0.0068 | 0.0122 | 0.0191 | 0.0127 | 1.00 |
| F a | 0.1024 | 0.8682 | 0.1696 | 0.0069 | 0.0125 | 0.0157 | 0.0117 | 0.92 |
| F a | 0.8722 | 0.0261 | 0.0484 | 0.0083 | 0.0087 | 0.0207 | 0.0126 | 0.99 |
| F a | 0.8446 | 0.5885 | 0.2557 | 0.0065 | 0.0108 | 0.0264 | 0.0145 | 1.15 |
| F a | 0.4009 | 0.2418 | 0.6039 | 0.0068 | 0.0120 | 0.0170 | 0.0119 | 0.94 |
| S a | 0.9900 | 0.7671 | 0.5796 | 0.0097 | 0.0142 | 0.0512 | 0.0250 | 1.98 |
| S a | 0.4301 | 0.6632 | 0.8806 | 0.0110 | 0.0154 | 0.0259 | 0.0174 | 1.38 |
| S a | 0.6582 | 0.7334 | 0.6203 | 0.0130 | 0.0158 | 0.0244 | 0.0178 | 1.40 |
| S a | 0.1271 | 0.6684 | 0.8283 | 0.0115 | 0.0157 | 0.0240 | 0.0171 | 1.35 |
| S a | 0.0599 | 0.8320 | 0.7158 | 0.0104 | 0.0165 | 0.0334 | 0.0201 | 1.59 |
| S a | 0.6575 | 0.5928 | 0.7579 | 0.0146 | 0.0169 | 0.0195 | 0.0170 | 1.34 |
| Ca a | 0.8808 | 0.8236 | 0.0282 | 0.0075 | 0.0095 | 0.0097 | 0.0089 | 0.70 |
| Ca a | 0.6318 | 0.1854 | 0.0147 | 0.0069 | 0.0092 | 0.0117 | 0.0093 | 0.73 |
| Ca a | 0.5683 | 0.3316 | 0.7300 | 0.0069 | 0.0082 | 0.0117 | 0.0089 | 0.70 |
| Ca a | 0.1354 | 0.6887 | 0.2854 | 0.0066 | 0.0079 | 0.0108 | 0.0085 | 0.67 |
| Ca a | 0.6406 | 0.5897 | 0.4245 | 0.0070 | 0.0084 | 0.0105 | 0.0086 | 0.68 |
| Ca a | 0.1582 | 0.4164 | 0.5647 | 0.0070 | 0.0099 | 0.0110 | 0.0093 | 0.74 |
| Sc a | 0.3832 | 0.0153 | 0.8631 | 0.0066 | 0.0068 | 0.0089 | 0.0075 | 0.59 |
| Sc a | 0.0696 | 0.0500 | 0.1688 | 0.0058 | 0.0063 | 0.0067 | 0.0063 | 0.50 |
| Sc a | 0.9030 | 0.2218 | 0.4407 | 0.0064 | 0.0070 | 0.0094 | 0.0076 | 0.60 |
| Sc a | 0.4491 | 0.3562 | 0.2753 | 0.0060 | 0.0067 | 0.0085 | 0.0070 | 0.56 |
| Cr a | 0.4557 | 0.0944 | 0.5374 | 0.0057 | 0.0058 | 0.0074 | 0.0063 | 0.50 |
| Cr a | 0.9344 | 0.5237 | 0.1181 | 0.0054 | 0.0067 | 0.0074 | 0.0065 | 0.52 |
| Cr a | 0.0864 | 0.3165 | 0.9090 | 0.0053 | 0.0057 | 0.0066 | 0.0059 | 0.46 |
| Cr a | 0.5667 | 0.8944 | 0.3179 | 0.0056 | 0.0060 | 0.0071 | 0.0062 | 0.49 |

| T (K) | Mean U of F | Mean U of S | Mean U of Ca | Mean U of Sc | Mean U of Cr |
| --- | --- | --- | --- | --- | --- |
| 0 | 0.0040 | 0.0036 | 0.0024 | 0.0018 | 0.0015 |
| 100 | 0.0058 | 0.0073 | 0.0037 | 0.0030 | 0.0026 |
| 200 | 0.0092 | 0.0130 | 0.0062 | 0.0050 | 0.0043 |
| 300 | 0.0130 | 0.0191 | 0.0089 | 0.0071 | 0.0062 |
| 400 | 0.0169 | 0.0252 | 0.0117 | 0.0093 | 0.0082 |
| 600 | 0.0250 | 0.0375 | 0.0173 | 0.0138 | 0.0121 |
| 900 | 0.0372 | 0.0561 | 0.0259 | 0.0205 | 0.0181 |

#### The strongest X-ray line, worked through

For 1 −2 1, d = 3.6633 Å, so 2θ = 24.28° and sin θ/λ = 0.1365 per Å. Each element's sum is over its atoms in the calculated cell of 56, and holds their phases and thermal factors.

| Element | f (electrons) | Sum, real part | Imaginary part |
| --- | --- | --- | --- |
| F | 7.78 | 3.241 | 1.561 |
| S | 13.01 | 2.384 | 0.144 |
| Ca | 16.13 | 1.575 | 0.209 |
| Sc | 17.08 | 2.639 | 1.216 |
| Cr | 20.50 | 1.492 | 0.413 |

Adding f times each sum gives |F| = 164.1 electrons. The line's strength is |F|² times the number of equivalent reflections, 2, times the Lorentz and polarisation factor (1 + cos²2θ)/(sin²θ·cos θ) = 42.4. Neutrons have the same form without the factor 1 + cos²2θ.

#### Lines

From 2θ = 3.1° to 70°, 444 distinct reflections reach 1% of the strongest for X-rays or for neutrons. These are the 150 strongest. Reflections that overlap are listed apart.

| h k l | d (Å) | 2θ (°) | Equivalents | X-ray F (electrons) | X-ray strength (strongest = 100) | Neutron F (fm) | Neutron strength (strongest = 100) |
| --- | --- | --- | --- | --- | --- | --- | --- |
| 0 0 1 | 11.6043 | 7.61 | 2 | 41.4 | 67.8 | 47.4 | 77.9 |
| 0 1 0 | 11.0938 | 7.96 | 2 | 40.3 | 58.6 | 56.1 | 100.0 |
| 0 1 1 | 8.7285 | 10.13 | 2 | 28.9 | 18.5 | 32.6 | 20.9 |
| 0 0 2 | 5.8021 | 15.26 | 2 | 35.4 | 12.1 | 24.1 | 5.1 |
| 1 0 1 | 5.7104 | 15.51 | 2 | 98.7 | 91.4 | 40.8 | 14.1 |
| 1 1 0 | 5.6177 | 15.76 | 2 | 74.8 | 50.8 | 20.5 | 3.4 |
| 0 2 0 | 5.5469 | 15.97 | 2 | 27.4 | 6.6 | 4.7 | 0.2 |
| 0 1 2 | 5.5066 | 16.08 | 2 | 52.4 | 23.9 | 13.4 | 1.4 |
| 0 2 1 | 5.3394 | 16.59 | 2 | 29.4 | 7.1 | 15.5 | 1.8 |
| 1 0 −1 | 5.1430 | 17.23 | 2 | 33.5 | 8.5 | 8.3 | 0.5 |
| 1 −1 0 | 5.1175 | 17.31 | 2 | 44.0 | 14.5 | 15.5 | 1.6 |
| 0 1 −2 | 4.8404 | 18.31 | 2 | 48.8 | 15.9 | 10.8 | 0.7 |
| 1 −1 1 | 4.7423 | 18.70 | 2 | 20.5 | 2.7 | 42.3 | 10.5 |
| 0 2 −1 | 4.7256 | 18.76 | 2 | 50.4 | 16.1 | 21.3 | 2.7 |
| −1 1 1 | 4.6248 | 19.18 | 2 | 30.7 | 5.7 | 4.0 | 0.1 |
| 1 0 2 | 4.5003 | 19.71 | 2 | 66.5 | 25.4 | 27.5 | 4.0 |
| 1 2 1 | 4.3929 | 20.20 | 2 | 35.4 | 6.8 | 17.8 | 1.6 |
| 0 2 2 | 4.3643 | 20.33 | 2 | 84.8 | 38.7 | 43.4 | 9.4 |
| 1 2 0 | 4.3513 | 20.39 | 2 | 24.7 | 3.2 | 39.0 | 7.5 |
| 1 0 −2 | 3.9636 | 22.41 | 2 | 92.2 | 37.3 | 51.1 | 10.8 |
| 1 −1 2 | 3.9043 | 22.76 | 2 | 85.8 | 31.3 | 32.1 | 4.1 |
| 1 −2 0 | 3.8982 | 22.79 | 2 | 55.0 | 12.8 | 19.3 | 1.5 |
| 0 0 3 | 3.8681 | 22.97 | 2 | 45.9 | 8.8 | 28.2 | 3.1 |
| 0 1 3 | 3.8438 | 23.12 | 2 | 76.5 | 24.1 | 31.1 | 3.8 |
| 1 2 −1 | 3.8163 | 23.29 | 2 | 100.9 | 41.3 | 48.1 | 8.9 |
| −1 1 2 | 3.7749 | 23.55 | 2 | 79.5 | 25.0 | 44.0 | 7.2 |
| −1 2 1 | 3.7280 | 23.85 | 2 | 64.7 | 16.2 | 21.8 | 1.7 |
| 0 3 0 | 3.6979 | 24.05 | 2 | 41.5 | 6.5 | 28.0 | 2.8 |
| 0 3 1 | 3.6942 | 24.07 | 2 | 93.9 | 33.4 | 21.4 | 1.6 |
| 1 1 −2 | 3.6915 | 24.09 | 2 | 99.7 | 37.6 | 29.7 | 3.2 |
| 1 −2 1 | 3.6633 | 24.28 | 2 | 164.1 | 100.0 | 75.3 | 20.0 |
| 1 0 3 | 3.4724 | 25.63 | 2 | 46.9 | 7.3 | 9.3 | 0.3 |
| 0 2 3 | 3.4344 | 25.92 | 2 | 120.4 | 46.9 | 61.8 | 11.9 |
| 1 3 1 | 3.3948 | 26.23 | 2 | 57.7 | 10.5 | 22.1 | 1.5 |
| 0 3 2 | 3.3657 | 26.46 | 2 | 150.8 | 70.5 | 58.4 | 10.2 |
| 1 3 0 | 3.3298 | 26.75 | 2 | 127.7 | 49.4 | 51.3 | 7.7 |
| −1 2 2 | 3.2800 | 27.17 | 2 | 50.3 | 7.4 | 12.3 | 0.4 |
| 1 2 3 | 3.2550 | 27.38 | 2 | 49.8 | 7.1 | 12.6 | 0.4 |
| 1 −2 2 | 3.1931 | 27.92 | 2 | 145.6 | 58.7 | 45.6 | 5.6 |
| 1 3 2 | 3.1911 | 27.94 | 2 | 53.0 | 7.7 | 13.6 | 0.5 |
| 1 2 −2 | 3.1724 | 28.11 | 2 | 107.8 | 31.7 | 39.2 | 4.1 |
| 1 0 −3 | 3.0956 | 28.82 | 2 | 130.1 | 43.7 | 57.3 | 8.4 |
| 2 1 1 | 3.0609 | 29.15 | 2 | 150.4 | 57.0 | 43.1 | 4.6 |
| 2 0 0 | 3.0536 | 29.22 | 2 | 107.7 | 29.1 | 26.5 | 1.7 |
| −1 1 3 | 3.0366 | 29.39 | 2 | 69.8 | 12.1 | 10.8 | 0.3 |
| 1 3 −1 | 3.0363 | 29.39 | 2 | 48.3 | 5.8 | 10.5 | 0.3 |
| 1 −3 0 | 3.0195 | 29.56 | 2 | 51.4 | 6.5 | 21.3 | 1.1 |
| 0 2 −3 | 2.9631 | 30.14 | 2 | 61.6 | 8.9 | 6.4 | 0.1 |
| 1 1 −3 | 2.9297 | 30.49 | 2 | 92.8 | 19.7 | 35.3 | 2.9 |
| 0 1 4 | 2.9205 | 30.59 | 2 | 66.3 | 10.0 | 3.3 | 0.0 |
| 0 3 −2 | 2.9187 | 30.61 | 2 | 69.7 | 11.0 | 4.6 | 0.0 |
| 0 3 3 | 2.9095 | 30.70 | 2 | 91.6 | 18.9 | 29.0 | 1.9 |
| 0 0 4 | 2.9011 | 30.80 | 2 | 55.8 | 7.0 | 21.9 | 1.1 |
| 1 −3 1 | 2.8770 | 31.06 | 2 | 88.4 | 17.2 | 24.5 | 1.3 |
| 2 −1 0 | 2.8646 | 31.20 | 2 | 51.3 | 5.7 | 29.3 | 1.9 |
| 2 2 1 | 2.8608 | 31.24 | 2 | 67.2 | 9.8 | 41.7 | 3.8 |
| 1 1 4 | 2.8113 | 31.80 | 2 | 130.6 | 35.7 | 26.7 | 1.5 |
| 0 4 0 | 2.7734 | 32.25 | 2 | 62.4 | 7.9 | 20.4 | 0.9 |
| −1 3 2 | 2.7527 | 32.50 | 2 | 55.7 | 6.2 | 22.0 | 1.0 |
| 2 2 2 | 2.7475 | 32.56 | 2 | 71.8 | 10.2 | 26.9 | 1.5 |
| 1 4 1 | 2.6921 | 33.25 | 2 | 67.3 | 8.6 | 5.5 | 0.1 |
| 1 4 0 | 2.6369 | 33.97 | 2 | 70.8 | 9.1 | 16.1 | 0.5 |
| 2 0 −2 | 2.5715 | 34.86 | 2 | 64.1 | 7.0 | 30.0 | 1.6 |
| 2 3 1 | 2.5492 | 35.18 | 2 | 64.6 | 7.0 | 33.3 | 2.0 |
| 2 2 3 | 2.5189 | 35.61 | 2 | 90.7 | 13.5 | 39.1 | 2.6 |
| 2 1 −2 | 2.5181 | 35.63 | 2 | 64.0 | 6.7 | 45.1 | 3.5 |
| 2 3 0 | 2.4932 | 35.99 | 2 | 53.2 | 4.5 | 72.1 | 8.8 |
| −1 1 4 | 2.4878 | 36.07 | 2 | 65.4 | 6.8 | 9.3 | 0.1 |
| 2 3 2 | 2.4864 | 36.09 | 2 | 72.4 | 8.3 | 30.0 | 1.5 |
| 0 3 −3 | 2.4861 | 36.10 | 2 | 83.6 | 11.1 | 18.0 | 0.5 |
| 0 3 4 | 2.4781 | 36.22 | 2 | 78.6 | 9.7 | 33.6 | 1.9 |
| 1 3 4 | 2.4572 | 36.54 | 2 | 81.0 | 10.1 | 39.1 | 2.5 |
| 0 2 −4 | 2.4202 | 37.12 | 2 | 77.3 | 8.9 | 69.1 | 7.6 |
| −1 4 1 | 2.4175 | 37.16 | 2 | 69.2 | 7.1 | 15.4 | 0.4 |
| 1 1 −4 | 2.3940 | 37.54 | 2 | 67.7 | 6.7 | 48.2 | 3.6 |
| 1 3 −3 | 2.2967 | 39.19 | 2 | 69.6 | 6.4 | 7.2 | 0.1 |
| 0 2 5 | 2.2710 | 39.66 | 2 | 128.6 | 21.3 | 88.3 | 11.0 |
| 1 2 5 | 2.2567 | 39.92 | 2 | 74.5 | 7.1 | 68.0 | 6.5 |
| 2 2 4 | 2.2496 | 40.05 | 2 | 90.5 | 10.3 | 95.9 | 12.8 |
| 0 5 1 | 2.2449 | 40.14 | 2 | 81.9 | 8.4 | 85.3 | 10.1 |
| −2 1 3 | 2.2204 | 40.60 | 2 | 73.0 | 6.5 | 95.7 | 12.4 |
| 1 2 −4 | 2.2069 | 40.86 | 2 | 83.0 | 8.3 | 51.9 | 3.6 |
| 2 −3 1 | 2.1957 | 41.08 | 2 | 84.9 | 8.6 | 81.4 | 8.8 |
| 0 5 2 | 2.1896 | 41.19 | 2 | 85.3 | 8.6 | 108.7 | 15.6 |
| 2 4 0 | 2.1757 | 41.47 | 2 | 145.1 | 24.6 | 128.5 | 21.5 |
| 1 −4 2 | 2.1730 | 41.52 | 2 | 103.6 | 12.5 | 65.7 | 5.6 |
| 2 −2 3 | 2.1682 | 41.62 | 2 | 77.2 | 6.9 | 18.9 | 0.5 |
| 2 3 −2 | 2.1348 | 42.30 | 2 | 89.5 | 9.0 | 32.4 | 1.3 |
| 1 3 5 | 2.1242 | 42.52 | 2 | 70.6 | 5.5 | 78.7 | 7.7 |
| 0 3 5 | 2.1205 | 42.60 | 2 | 89.8 | 8.9 | 59.6 | 4.4 |
| 1 5 −1 | 2.0549 | 44.03 | 2 | 73.7 | 5.5 | 31.4 | 1.2 |
| 3 1 2 | 2.0282 | 44.64 | 2 | 92.6 | 8.5 | 56.3 | 3.6 |
| −1 5 1 | 2.0201 | 44.83 | 2 | 104.2 | 10.7 | 72.1 | 5.9 |
| −1 2 5 | 2.0201 | 44.83 | 2 | 108.9 | 11.6 | 81.3 | 7.5 |
| 1 −5 0 | 2.0154 | 44.94 | 2 | 90.6 | 8.0 | 55.1 | 3.4 |
| 1 3 −4 | 1.9905 | 45.54 | 2 | 69.4 | 4.6 | 82.4 | 7.5 |
| 3 −1 1 | 1.9676 | 46.10 | 2 | 110.4 | 11.2 | 68.1 | 5.0 |
| 3 1 −1 | 1.9603 | 46.28 | 2 | 81.1 | 6.0 | 32.0 | 1.1 |
| 2 4 4 | 1.9510 | 46.51 | 2 | 135.6 | 16.6 | 77.4 | 6.4 |
| 2 −4 0 | 1.9491 | 46.56 | 2 | 142.3 | 18.2 | 87.5 | 8.2 |
| 2 5 1 | 1.9387 | 46.82 | 2 | 85.0 | 6.4 | 50.9 | 2.7 |
| 2 −3 3 | 1.9349 | 46.92 | 2 | 119.5 | 12.6 | 104.9 | 11.6 |
| 1 5 4 | 1.9255 | 47.16 | 2 | 81.0 | 5.7 | 44.3 | 2.0 |
| 3 −1 2 | 1.9164 | 47.40 | 2 | 99.3 | 8.5 | 66.9 | 4.6 |
| 2 4 −2 | 1.9081 | 47.62 | 2 | 135.0 | 15.6 | 86.3 | 7.6 |
| −3 1 1 | 1.9074 | 47.64 | 2 | 90.2 | 7.0 | 40.8 | 1.7 |
| 3 0 3 | 1.9035 | 47.74 | 2 | 128.7 | 14.1 | 77.5 | 6.1 |
| −1 3 5 | 1.9007 | 47.82 | 2 | 98.4 | 8.2 | 81.3 | 6.7 |
| 1 2 −5 | 1.8879 | 48.16 | 2 | 83.7 | 5.8 | 63.4 | 4.0 |
| 2 −1 5 | 1.8766 | 48.47 | 2 | 97.1 | 7.7 | 78.3 | 6.1 |
| 3 3 0 | 1.8726 | 48.58 | 2 | 128.6 | 13.5 | 82.1 | 6.7 |
| 0 4 −4 | 1.8646 | 48.80 | 2 | 89.4 | 6.5 | 29.9 | 0.9 |
| 0 1 −6 | 1.8569 | 49.02 | 2 | 135.6 | 14.7 | 71.9 | 5.0 |
| 0 6 2 | 1.8471 | 49.30 | 2 | 107.0 | 9.1 | 72.7 | 5.1 |
| 2 2 −4 | 1.8457 | 49.33 | 2 | 86.3 | 5.9 | 73.9 | 5.3 |
| 0 3 −5 | 1.8406 | 49.48 | 2 | 106.0 | 8.8 | 88.4 | 7.5 |
| 0 3 6 | 1.8355 | 49.63 | 2 | 132.3 | 13.6 | 95.2 | 8.7 |
| 3 −1 3 | 1.8223 | 50.01 | 2 | 196.1 | 29.4 | 135.8 | 17.4 |
| 0 5 −3 | 1.8067 | 50.47 | 2 | 105.7 | 8.4 | 72.8 | 4.9 |
| 3 3 −1 | 1.7943 | 50.85 | 2 | 152.6 | 17.2 | 97.6 | 8.7 |
| 0 6 −1 | 1.7832 | 51.19 | 2 | 180.1 | 23.5 | 93.4 | 7.9 |
| 1 4 −4 | 1.7797 | 51.30 | 2 | 93.5 | 6.3 | 61.9 | 3.5 |
| −2 4 3 | 1.7612 | 51.87 | 2 | 96.8 | 6.6 | 62.9 | 3.5 |
| −1 2 6 | 1.7529 | 52.14 | 2 | 180.7 | 22.7 | 112.3 | 11.1 |
| 2 −2 5 | 1.7489 | 52.27 | 2 | 92.4 | 5.9 | 39.8 | 1.4 |
| 0 5 5 | 1.7457 | 52.37 | 2 | 121.3 | 10.1 | 89.1 | 6.9 |
| 2 0 −5 | 1.7445 | 52.41 | 2 | 105.0 | 7.6 | 64.7 | 3.7 |
| −1 5 4 | 1.7388 | 52.59 | 2 | 126.8 | 11.0 | 59.6 | 3.1 |
| 3 3 4 | 1.7354 | 52.70 | 2 | 99.6 | 6.7 | 38.2 | 1.3 |
| 2 −4 3 | 1.7207 | 53.19 | 2 | 106.6 | 7.6 | 84.5 | 6.1 |
| 3 −3 0 | 1.7058 | 53.69 | 2 | 121.8 | 9.7 | 70.9 | 4.2 |
| 2 5 −2 | 1.6997 | 53.90 | 2 | 112.9 | 8.2 | 89.7 | 6.7 |
| −1 6 2 | 1.6987 | 53.93 | 2 | 107.3 | 7.4 | 67.2 | 3.8 |
| 3 −3 1 | 1.6960 | 54.02 | 2 | 94.0 | 5.7 | 41.5 | 1.4 |
| 2 −1 6 | 1.6645 | 55.13 | 2 | 169.4 | 17.6 | 115.3 | 10.7 |
| 3 2 5 | 1.6617 | 55.23 | 2 | 96.8 | 5.7 | 45.7 | 1.7 |
| 0 0 7 | 1.6578 | 55.38 | 2 | 134.1 | 10.9 | 88.9 | 6.3 |
| 2 5 5 | 1.6502 | 55.65 | 2 | 193.3 | 22.4 | 151.7 | 18.2 |
| 1 2 −6 | 1.6425 | 55.94 | 2 | 100.7 | 6.0 | 51.7 | 2.1 |
| −2 4 4 | 1.6400 | 56.03 | 2 | 138.3 | 11.3 | 95.0 | 7.1 |
| 2 2 −5 | 1.6388 | 56.07 | 2 | 151.3 | 13.5 | 94.2 | 7.0 |
| 1 3 7 | 1.6262 | 56.55 | 2 | 113.3 | 7.4 | 48.0 | 1.8 |
| 3 5 2 | 1.6228 | 56.68 | 2 | 136.1 | 10.7 | 79.9 | 4.9 |
| 3 4 −2 | 1.5755 | 58.54 | 2 | 108.0 | 6.2 | 59.3 | 2.6 |
| 2 −2 6 | 1.5687 | 58.82 | 2 | 106.7 | 6.0 | 78.5 | 4.5 |
| 1 7 3 | 1.5667 | 58.90 | 2 | 131.5 | 9.1 | 76.3 | 4.2 |
| 4 1 1 | 1.5526 | 59.49 | 2 | 182.4 | 17.2 | 152.8 | 16.7 |
| 4 0 0 | 1.5268 | 60.60 | 2 | 107.9 | 5.8 | 72.2 | 3.6 |
| −3 4 3 | 1.4432 | 64.52 | 2 | 122.7 | 6.5 | 75.4 | 3.6 |
| 3 6 5 | 1.3676 | 68.56 | 2 | 129.1 | 6.3 | 97.4 | 5.5 |

### Limits

As a test, six supercells were drawn from the harmonic phonons' own distribution of displacements, with zero-point motion. This is the rms force that the harmonic constants miss in them, as a share of the whole, at the first of 100, 300 and 600 K where it passes 40%. The test's supercell is smaller than the phonons', and has harmonic constants of its own. A large share need not shift an element's mean frequency much.

| T (K) | All atoms of ordering F2-1 | F | S | Ca | Sc | Cr |
| --- | --- | --- | --- | --- | --- | --- |
| 600 | 40% | 40% | 31% | 55% | 35% | 31% |

| T (K) | All atoms of ordering F2-5 | F | S | Ca | Sc | Cr |
| --- | --- | --- | --- | --- | --- | --- |
| 300 | 30% | 29% | 27% | 31% | 43% | 23% |
| 600 | 45% | 44% | 38% | 43% | 62% | 28% |

Texture, absorption, anomalous scattering and diffuse scattering are left out. Each ordering is periodic, so lines that come only from its order would be weaker, broader or absent in a disordered sample. The neutron pattern is the nuclei's alone, with no magnetic lines. For Ca in ordering F2-1 55% of the rms force isn't harmonic at 600 K, so that element's motion is rough from there. In ordering F2-5 45% of the rms force at 600 K isn't harmonic, so its values at that temperature and above are rough. For Sc in ordering F2-5 43% of the rms force isn't harmonic at 300 K, so that element's motion is rough from there. No separate long-range electric term is added to the phonons, so the splitting of longitudinal from transverse optical modes is missing at Γ and rough near it.

## Local structure and the atoms' vibrations of polymorph F2

The phonons here are calculated in the learned interatomic potential that was used for the structure search.

Total scattering and X-ray absorption fine structure see distances between atoms, blurred by vibration. Neighbours tend to move together, so the blur is less than their separate motions would give. For two atoms joined by the unit vector d, the mean square relative displacement is σ² = d·U₁·d + d·U₂·d − 2⟨(d·u₁)(d·u₂)⟩, where U is an atom's own mean square displacement and the last term is summed over all the phonons with their phases.

Polymorph F2 is an ensemble of orderings. This covers ordering F2-1 (P1, 56 atoms) and ordering F2-5 (P1, 56 atoms), which stand for 76% and 22% of its weight at 300 K, each for itself and for any uncalculated orderings that are assigned to it.

### Ordering F2-1

The phonons are the learned potential's, from a supercell of 2744 atoms and a mesh of 12×6×4 wave vectors. Distances are those of its static structure, with no thermal expansion.

#### Near contacts

Each row is a set of contacts that symmetry makes equal, in the first shell of its two elements. Two elements are listed if their shortest distance is within 1.25 times the larger of their nearest-neighbour distances. A shell ends at the widest gap in their distances that begins within 1.35 times the shortest. σ² is in Å². The last column is the share of the two atoms' separate motion at 300 K that their moving together removes.

| Pair | Length (Å) | In the primitive cell | σ² at 20 K | σ² at 100 K | σ² at 200 K | σ² at 300 K | σ² at 450 K | σ² at 600 K | Correlation |
| --- | --- | --- | --- | --- | --- | --- | --- | --- | --- |
| Ca–F | 2.167 | 1 | 0.0031 | 0.0032 | 0.0037 | 0.0046 | 0.0061 | 0.0077 | 76% |
| Ca–F | 2.167 | 1 | 0.0033 | 0.0034 | 0.0041 | 0.0050 | 0.0068 | 0.0087 | 80% |
| Ca–F | 2.180 | 1 | 0.0033 | 0.0034 | 0.0040 | 0.0049 | 0.0066 | 0.0084 | 80% |
| Ca–F | 2.194 | 1 | 0.0033 | 0.0035 | 0.0041 | 0.0052 | 0.0070 | 0.0089 | 73% |
| Ca–F | 2.202 | 1 | 0.0034 | 0.0035 | 0.0041 | 0.0050 | 0.0067 | 0.0085 | 71% |
| Ca–F | 2.233 | 1 | 0.0037 | 0.0038 | 0.0047 | 0.0059 | 0.0081 | 0.0104 | 70% |
| Ca–F | 2.236 | 1 | 0.0037 | 0.0039 | 0.0048 | 0.0062 | 0.0084 | 0.0109 | 72% |
| Ca–F | 2.239 | 1 | 0.0038 | 0.0040 | 0.0049 | 0.0062 | 0.0086 | 0.0110 | 68% |
| Ca–F | 2.240 | 1 | 0.0035 | 0.0037 | 0.0045 | 0.0057 | 0.0078 | 0.0100 | 68% |
| Ca–F | 2.245 | 1 | 0.0037 | 0.0040 | 0.0050 | 0.0064 | 0.0088 | 0.0113 | 70% |
| Ca–F | 2.266 | 1 | 0.0039 | 0.0041 | 0.0051 | 0.0065 | 0.0089 | 0.0115 | 72% |
| Ca–F | 2.267 | 1 | 0.0039 | 0.0041 | 0.0052 | 0.0066 | 0.0091 | 0.0118 | 60% |
| Ca–F | 2.270 | 1 | 0.0039 | 0.0042 | 0.0052 | 0.0067 | 0.0092 | 0.0119 | 64% |
| Ca–F | 2.278 | 1 | 0.0044 | 0.0049 | 0.0066 | 0.0088 | 0.0124 | 0.0161 | 67% |
| Ca–F | 2.279 | 1 | 0.0043 | 0.0046 | 0.0059 | 0.0076 | 0.0107 | 0.0138 | 68% |
| Ca–F | 2.287 | 1 | 0.0040 | 0.0042 | 0.0053 | 0.0068 | 0.0094 | 0.0122 | 68% |
| Ca–F | 2.292 | 1 | 0.0040 | 0.0042 | 0.0052 | 0.0067 | 0.0093 | 0.0120 | 66% |
| Ca–F | 2.293 | 1 | 0.0039 | 0.0042 | 0.0052 | 0.0066 | 0.0092 | 0.0118 | 63% |
| Ca–F | 2.297 | 1 | 0.0043 | 0.0046 | 0.0059 | 0.0077 | 0.0107 | 0.0139 | 62% |
| Ca–F | 2.301 | 1 | 0.0044 | 0.0049 | 0.0065 | 0.0086 | 0.0120 | 0.0156 | 64% |
| Ca–F | 2.303 | 1 | 0.0039 | 0.0041 | 0.0050 | 0.0064 | 0.0088 | 0.0114 | 64% |
| Ca–F | 2.313 | 1 | 0.0045 | 0.0048 | 0.0061 | 0.0080 | 0.0112 | 0.0146 | 69% |
| Ca–F | 2.330 | 1 | 0.0041 | 0.0046 | 0.0060 | 0.0079 | 0.0111 | 0.0144 | 54% |
| Ca–F | 2.332 | 1 | 0.0044 | 0.0048 | 0.0063 | 0.0083 | 0.0116 | 0.0150 | 55% |
| Ca–F | 2.333 | 1 | 0.0044 | 0.0049 | 0.0065 | 0.0086 | 0.0121 | 0.0157 | 56% |
| Ca–F | 2.336 | 1 | 0.0044 | 0.0047 | 0.0062 | 0.0081 | 0.0113 | 0.0147 | 63% |
| Ca–F | 2.336 | 1 | 0.0047 | 0.0053 | 0.0072 | 0.0096 | 0.0136 | 0.0177 | 56% |
| Ca–F | 2.371 | 1 | 0.0047 | 0.0052 | 0.0071 | 0.0094 | 0.0133 | 0.0174 | 52% |
| Ca–F | 2.380 | 1 | 0.0049 | 0.0053 | 0.0071 | 0.0094 | 0.0133 | 0.0173 | 57% |
| Ca–F | 2.382 | 1 | 0.0055 | 0.0064 | 0.0092 | 0.0127 | 0.0182 | 0.0238 | 53% |
| Ca–F | 2.431 | 1 | 0.0054 | 0.0068 | 0.0102 | 0.0141 | 0.0203 | 0.0267 | 40% |
| Ca–F | 2.447 | 1 | 0.0059 | 0.0070 | 0.0102 | 0.0141 | 0.0202 | 0.0266 | 52% |
| Ca–F | 2.458 | 1 | 0.0056 | 0.0066 | 0.0095 | 0.0131 | 0.0188 | 0.0247 | 46% |
| Ca–F | 2.483 | 1 | 0.0064 | 0.0078 | 0.0118 | 0.0165 | 0.0240 | 0.0316 | 33% |
| Ca–F | 2.504 | 1 | 0.0066 | 0.0082 | 0.0125 | 0.0176 | 0.0256 | 0.0337 | 29% |
| Ca–F | 2.532 | 1 | 0.0072 | 0.0097 | 0.0155 | 0.0221 | 0.0323 | 0.0426 | 41% |
| Ca–F | 2.595 | 1 | 0.0075 | 0.0100 | 0.0161 | 0.0229 | 0.0335 | 0.0443 | 13% |
| Ca–F | 2.596 | 1 | 0.0086 | 0.0134 | 0.0228 | 0.0330 | 0.0486 | 0.0644 | 9% |
| Ca–F | 2.643 | 1 | 0.0071 | 0.0095 | 0.0152 | 0.0216 | 0.0315 | 0.0416 | 22% |
| Ca–F | 2.662 | 1 | 0.0067 | 0.0091 | 0.0145 | 0.0205 | 0.0300 | 0.0396 | 20% |
| Ca–F | 2.705 | 1 | 0.0075 | 0.0110 | 0.0183 | 0.0262 | 0.0385 | 0.0509 | 4% |
| Sc–F | 1.933 | 1 | 0.0024 | 0.0024 | 0.0025 | 0.0028 | 0.0035 | 0.0044 | 85% |
| Sc–F | 1.953 | 1 | 0.0024 | 0.0024 | 0.0026 | 0.0029 | 0.0037 | 0.0046 | 83% |
| Sc–F | 1.959 | 1 | 0.0024 | 0.0024 | 0.0026 | 0.0030 | 0.0038 | 0.0047 | 85% |
| Sc–F | 1.960 | 1 | 0.0025 | 0.0025 | 0.0026 | 0.0030 | 0.0038 | 0.0047 | 85% |
| Sc–F | 1.969 | 1 | 0.0025 | 0.0026 | 0.0028 | 0.0032 | 0.0040 | 0.0050 | 84% |
| Sc–F | 1.969 | 1 | 0.0025 | 0.0025 | 0.0027 | 0.0031 | 0.0039 | 0.0049 | 82% |
| Sc–F | 1.991 | 1 | 0.0026 | 0.0027 | 0.0030 | 0.0035 | 0.0045 | 0.0056 | 82% |
| Sc–F | 2.008 | 1 | 0.0027 | 0.0027 | 0.0030 | 0.0035 | 0.0045 | 0.0056 | 77% |
| Sc–F | 2.024 | 1 | 0.0028 | 0.0029 | 0.0033 | 0.0039 | 0.0051 | 0.0065 | 81% |
| Sc–F | 2.025 | 1 | 0.0029 | 0.0030 | 0.0033 | 0.0040 | 0.0052 | 0.0066 | 79% |
| Sc–F | 2.027 | 1 | 0.0028 | 0.0029 | 0.0032 | 0.0038 | 0.0050 | 0.0063 | 77% |
| Sc–F | 2.036 | 1 | 0.0028 | 0.0029 | 0.0034 | 0.0041 | 0.0054 | 0.0068 | 74% |
| Sc–F | 2.039 | 1 | 0.0030 | 0.0031 | 0.0036 | 0.0043 | 0.0057 | 0.0073 | 73% |
| Sc–F | 2.047 | 1 | 0.0030 | 0.0031 | 0.0036 | 0.0044 | 0.0059 | 0.0075 | 74% |
| Sc–F | 2.052 | 1 | 0.0030 | 0.0031 | 0.0035 | 0.0042 | 0.0055 | 0.0070 | 77% |
| Sc–F | 2.060 | 1 | 0.0030 | 0.0031 | 0.0035 | 0.0042 | 0.0056 | 0.0071 | 73% |
| Sc–F | 2.060 | 1 | 0.0030 | 0.0031 | 0.0036 | 0.0044 | 0.0059 | 0.0074 | 77% |
| Sc–F | 2.061 | 1 | 0.0032 | 0.0033 | 0.0040 | 0.0049 | 0.0066 | 0.0084 | 76% |
| Sc–F | 2.062 | 1 | 0.0031 | 0.0032 | 0.0037 | 0.0046 | 0.0061 | 0.0078 | 76% |
| Sc–F | 2.068 | 1 | 0.0032 | 0.0032 | 0.0037 | 0.0045 | 0.0060 | 0.0077 | 71% |
| Sc–F | 2.080 | 1 | 0.0033 | 0.0034 | 0.0040 | 0.0049 | 0.0066 | 0.0084 | 73% |
| Sc–F | 2.085 | 1 | 0.0032 | 0.0033 | 0.0040 | 0.0049 | 0.0066 | 0.0084 | 71% |
| Sc–F | 2.103 | 1 | 0.0034 | 0.0035 | 0.0042 | 0.0052 | 0.0071 | 0.0090 | 68% |
| Sc–F | 2.164 | 1 | 0.0036 | 0.0038 | 0.0047 | 0.0060 | 0.0083 | 0.0107 | 66% |
| Sc–F | 2.254 | 1 | 0.0056 | 0.0072 | 0.0109 | 0.0153 | 0.0221 | 0.0291 | 39% |
| Cr–F | 1.854 | 1 | 0.0021 | 0.0021 | 0.0022 | 0.0025 | 0.0031 | 0.0037 | 86% |
| Cr–F | 1.862 | 1 | 0.0022 | 0.0022 | 0.0023 | 0.0025 | 0.0031 | 0.0038 | 85% |
| Cr–F | 1.864 | 1 | 0.0021 | 0.0021 | 0.0023 | 0.0025 | 0.0031 | 0.0038 | 85% |
| Cr–F | 1.866 | 1 | 0.0021 | 0.0021 | 0.0023 | 0.0025 | 0.0031 | 0.0038 | 86% |
| Cr–F | 1.873 | 1 | 0.0022 | 0.0023 | 0.0024 | 0.0028 | 0.0035 | 0.0043 | 83% |
| Cr–F | 1.879 | 1 | 0.0023 | 0.0023 | 0.0025 | 0.0028 | 0.0035 | 0.0043 | 82% |
| Cr–F | 1.884 | 1 | 0.0023 | 0.0023 | 0.0024 | 0.0027 | 0.0034 | 0.0042 | 85% |
| Cr–F | 1.893 | 1 | 0.0023 | 0.0024 | 0.0025 | 0.0028 | 0.0036 | 0.0044 | 82% |
| Cr–F | 1.895 | 1 | 0.0024 | 0.0024 | 0.0026 | 0.0030 | 0.0037 | 0.0046 | 80% |
| Cr–F | 1.911 | 1 | 0.0023 | 0.0024 | 0.0026 | 0.0030 | 0.0038 | 0.0047 | 82% |
| Cr–F | 1.911 | 1 | 0.0024 | 0.0024 | 0.0026 | 0.0030 | 0.0038 | 0.0047 | 82% |
| Cr–F | 1.921 | 1 | 0.0024 | 0.0025 | 0.0027 | 0.0032 | 0.0040 | 0.0050 | 78% |
| Cr–F | 1.922 | 1 | 0.0024 | 0.0025 | 0.0027 | 0.0031 | 0.0040 | 0.0050 | 79% |
| Cr–F | 1.923 | 1 | 0.0026 | 0.0026 | 0.0028 | 0.0033 | 0.0042 | 0.0053 | 80% |
| Cr–F | 1.924 | 1 | 0.0025 | 0.0025 | 0.0027 | 0.0032 | 0.0041 | 0.0051 | 79% |
| Cr–F | 1.926 | 1 | 0.0025 | 0.0025 | 0.0028 | 0.0032 | 0.0041 | 0.0051 | 78% |
| Cr–F | 1.933 | 1 | 0.0025 | 0.0025 | 0.0028 | 0.0032 | 0.0041 | 0.0051 | 78% |
| Cr–F | 1.933 | 1 | 0.0026 | 0.0026 | 0.0029 | 0.0033 | 0.0043 | 0.0054 | 80% |
| Cr–F | 1.939 | 1 | 0.0026 | 0.0026 | 0.0029 | 0.0034 | 0.0044 | 0.0055 | 80% |
| Cr–F | 1.942 | 1 | 0.0026 | 0.0027 | 0.0030 | 0.0036 | 0.0046 | 0.0058 | 78% |
| Cr–F | 1.947 | 1 | 0.0026 | 0.0027 | 0.0030 | 0.0035 | 0.0046 | 0.0058 | 76% |
| Cr–F | 1.951 | 1 | 0.0027 | 0.0028 | 0.0031 | 0.0037 | 0.0048 | 0.0060 | 75% |
| Cr–F | 1.971 | 1 | 0.0028 | 0.0028 | 0.0032 | 0.0039 | 0.0051 | 0.0065 | 76% |
| Cr–F | 1.979 | 1 | 0.0028 | 0.0029 | 0.0033 | 0.0040 | 0.0052 | 0.0066 | 77% |
| S–S | 2.039 | 1 | 0.0022 | 0.0022 | 0.0023 | 0.0027 | 0.0034 | 0.0042 | 91% |
| S–S | 2.047 | 1 | 0.0022 | 0.0022 | 0.0024 | 0.0027 | 0.0035 | 0.0044 | 91% |
| S–S | 2.052 | 1 | 0.0023 | 0.0023 | 0.0025 | 0.0029 | 0.0038 | 0.0047 | 93% |
| S–S | 2.052 | 1 | 0.0022 | 0.0022 | 0.0024 | 0.0028 | 0.0036 | 0.0044 | 93% |
| S–S | 2.070 | 1 | 0.0024 | 0.0024 | 0.0026 | 0.0031 | 0.0040 | 0.0051 | 93% |
| S–S | 2.073 | 1 | 0.0023 | 0.0024 | 0.0026 | 0.0030 | 0.0039 | 0.0049 | 91% |

Where a shell is narrow, a measurement sees its thermal σ² and the static variance of its lengths added together. By kind, and split at any gap of over 0.2 Å, these are:

| Pair | Contacts in the primitive cell | Mean length (Å) | Static variance (Å²) | Thermal σ² at 20 K (Å²) | At 300 K | Range of lengths (Å) | Range of σ² at 300 K |
| --- | --- | --- | --- | --- | --- | --- | --- |
| Ca–F | 41 | 2.351 | 0.0193 | 0.0048 | 0.0107 | 2.167 to 2.705 | 0.0046 to 0.0330 |
| Sc–F | 25 | 2.040 | 0.0047 | 0.0030 | 0.0045 | 1.933 to 2.254 | 0.0028 to 0.0153 |
| Cr–F | 24 | 1.913 | 0.0012 | 0.0024 | 0.0031 | 1.854 to 1.979 | 0.0025 to 0.0040 |
| S–S | 6 | 2.055 | 0.0001 | 0.0023 | 0.0029 | 2.039 to 2.073 | 0.0027 to 0.0031 |

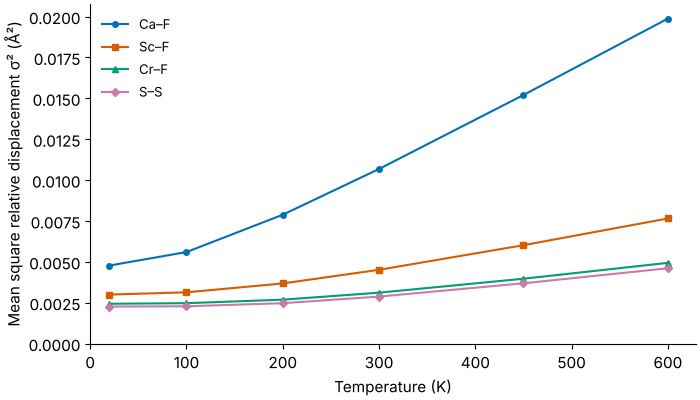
The mean σ² of each kind of near contact in ordering F2-1. A stiff bond has a small value that rises slowly.

#### Pair distribution

Every pair within 13.5 Å adds a Gaussian of variance σ² at its distance. With ρᵢⱼ(r) the pairs of two elements per Å and per atom, each counted from both of its atoms, ρ the atoms per Å³ and w an element's weight, G(r) = Σ wᵢ·wⱼ·ρᵢⱼ(r)/(⟨w⟩²·r) − 4πr·ρ. Here ρ = 1/14.448. For X-rays w is taken as the atomic number, and for neutrons it is the natural element's scattering length in pymatgen's table. At 300 K, in 1/Å²:

| r (Å) | X-rays | neutrons |
| --- | --- | --- |
| 1.20 | −1.04 | −1.04 |
| 1.30 | −1.13 | −1.13 |
| 1.40 | −1.22 | −1.22 |
| 1.50 | −1.30 | −1.30 |
| 1.60 | −1.39 | −1.39 |
| 1.70 | −1.47 | −1.47 |
| 1.80 | −0.67 | −1.08 |
| 1.90 | 2.68 | 1.64 |
| 2.00 | 2.64 | 3.49 |
| 2.10 | 1.07 | 1.70 |
| 2.20 | 0.15 | 0.07 |
| 2.30 | 0.12 | −0.21 |
| 2.40 | −0.63 | −0.63 |
| 2.50 | −0.79 | −0.10 |
| 2.60 | −0.39 | 1.08 |
| 2.70 | −0.20 | 1.67 |
| 2.80 | −0.41 | 1.34 |
| 2.90 | −0.84 | 0.46 |
| 3.00 | −1.20 | −0.37 |
| 3.10 | −1.22 | −0.82 |
| 3.20 | −0.90 | −0.99 |
| 3.30 | −0.61 | −0.89 |
| 3.40 | −0.48 | −0.81 |
| 3.50 | −0.17 | −0.83 |
| 3.60 | 0.59 | −0.51 |
| 3.70 | 0.99 | 0.10 |
| 3.80 | 1.52 | 0.86 |
| 3.90 | 1.84 | 0.93 |
| 4.00 | 1.37 | 0.56 |
| 4.10 | 0.67 | 0.19 |
| 4.20 | 0.19 | −0.06 |
| 4.30 | −0.16 | −0.25 |
| 4.40 | −0.43 | −0.35 |
| 4.50 | −0.50 | −0.17 |
| 4.60 | −0.24 | 0.24 |
| 4.70 | 0.22 | 0.64 |
| 4.80 | 0.50 | 0.70 |
| 4.90 | 0.31 | 0.36 |
| 5.00 | −0.26 | −0.11 |
| 5.10 | −0.76 | −0.36 |
| 5.20 | −0.86 | −0.28 |
| 5.30 | −0.63 | −0.03 |
| 5.40 | −0.32 | 0.18 |
| 5.50 | −0.04 | 0.32 |
| 5.60 | 0.40 | 0.53 |
| 5.70 | 0.70 | 0.68 |
| 5.80 | 0.29 | 0.44 |
| 5.90 | −0.22 | −0.05 |
| 6.00 | −0.36 | −0.38 |
| 6.10 | −0.36 | −0.41 |
| 6.20 | −0.33 | −0.30 |
| 6.30 | −0.30 | −0.32 |
| 6.40 | −0.34 | −0.51 |
| 6.50 | −0.38 | −0.65 |
| 6.60 | −0.28 | −0.59 |
| 6.70 | −0.12 | −0.42 |
| 6.80 | 0.17 | −0.21 |
| 6.90 | 0.64 | 0.09 |
| 7.00 | 0.94 | 0.33 |
| 7.10 | 0.88 | 0.44 |
| 7.20 | 0.66 | 0.46 |
| 7.30 | 0.42 | 0.40 |
| 7.40 | 0.18 | 0.27 |
| 7.50 | −0.03 | 0.06 |
| 7.60 | −0.10 | −0.06 |
| 7.70 | −0.05 | −0.10 |
| 7.80 | −0.11 | −0.18 |
| 7.90 | −0.22 | −0.22 |
| 8.00 | −0.25 | −0.24 |

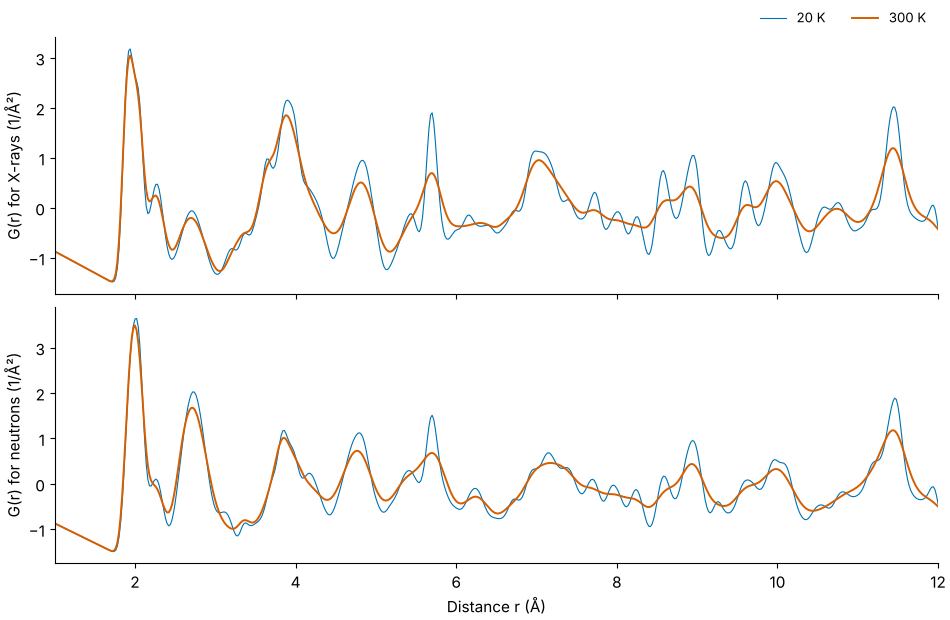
The reduced pair distribution function of ordering F2-1 at 20 and 300 K, weighted for X-rays and for neutrons. The peaks' widths come from harmonic vibration alone, with no instrument's blur.

#### Kinetic energies and isotopes

An atom's kinetic energy K is half of its share of every mode's energy, and its mean force constant is its mass times its mean square angular frequency. K exceeds the classical 3kT/2 by an amount that, when hot, goes as the force constant over the mass, so among one element's sites the stiffest draws the heavy isotopes most. Modes too soft to count elsewhere are given their classical energy here. For a nominal isotope one unit heavier than the element's mean mass m, whether or not it has one, ln β = (K/kT − 3/2)/(m + 1), to first order in the mass. For the first site below at 300 K that is (47.417/25.852 − 1.5)/(19.00 + 1) = 16.71×10⁻³. Between two phases at equilibrium the difference of their 1000 ln β is the vibrational part of the fractionation, per thousand. In the heaviest elements the nucleus's size matters more.

| Element | Atoms | Nearest neighbour (Å) | K at 20 K (meV) | K at 300 K | K at 600 K | Force constant (N/m) | 1000 ln β at 300 K | At 600 K |
| --- | --- | --- | --- | --- | --- | --- | --- | --- |
| F | 1 | 1.939 | 29.642 | 47.417 | 82.120 | 140 | 16.71 | 4.41 |
| F | 1 | 1.893 | 30.609 | 47.740 | 82.279 | 145 | 17.33 | 4.57 |
| F | 1 | 1.926 | 27.674 | 46.431 | 81.586 | 124 | 14.80 | 3.90 |
| F | 1 | 1.933 | 29.294 | 47.311 | 82.070 | 139 | 16.51 | 4.37 |
| F | 1 | 2.061 | 28.790 | 46.667 | 81.682 | 126 | 15.26 | 3.99 |
| F | 1 | 1.991 | 24.269 | 45.207 | 80.938 | 104 | 12.43 | 3.27 |
| F | 1 | 2.036 | 28.663 | 47.046 | 81.925 | 134 | 15.99 | 4.23 |
| F | 1 | 2.025 | 29.064 | 46.676 | 81.680 | 126 | 15.28 | 3.99 |
| F | 1 | 1.864 | 28.750 | 47.511 | 82.224 | 144 | 16.89 | 4.51 |
| F | 1 | 1.862 | 27.744 | 46.817 | 81.832 | 132 | 15.55 | 4.14 |
| F | 1 | 2.080 | 28.226 | 46.345 | 81.502 | 121 | 14.64 | 3.82 |
| F | 1 | 1.953 | 26.334 | 46.004 | 81.373 | 117 | 13.98 | 3.69 |
| F | 1 | 1.879 | 27.374 | 46.561 | 81.683 | 127 | 15.05 | 3.99 |
| F | 1 | 1.933 | 26.241 | 46.217 | 81.507 | 122 | 14.39 | 3.82 |
| F | 1 | 1.960 | 25.847 | 46.060 | 81.416 | 119 | 14.09 | 3.73 |
| F | 1 | 2.052 | 28.810 | 46.710 | 81.706 | 127 | 15.34 | 4.01 |
| F | 1 | 1.923 | 28.468 | 46.413 | 81.543 | 122 | 14.77 | 3.86 |
| F | 1 | 1.979 | 28.192 | 46.407 | 81.548 | 122 | 14.76 | 3.86 |
| F | 1 | 1.866 | 27.828 | 47.281 | 82.111 | 141 | 16.45 | 4.40 |
| F | 1 | 1.873 | 27.196 | 46.705 | 81.769 | 130 | 15.33 | 4.07 |
| F | 1 | 1.854 | 28.908 | 47.584 | 82.262 | 145 | 17.03 | 4.55 |
| F | 1 | 1.924 | 29.562 | 47.416 | 82.114 | 140 | 16.71 | 4.41 |
| F | 1 | 1.911 | 31.887 | 48.818 | 82.909 | 165 | 19.42 | 5.18 |
| F | 1 | 1.895 | 28.247 | 46.607 | 81.676 | 126 | 15.14 | 3.98 |
| F | 1 | 1.884 | 27.325 | 46.450 | 81.606 | 124 | 14.84 | 3.92 |
| F | 1 | 1.933 | 29.147 | 46.617 | 81.646 | 125 | 15.16 | 3.96 |
| F | 1 | 1.959 | 29.383 | 47.619 | 82.262 | 145 | 17.10 | 4.55 |
| F | 1 | 2.039 | 25.828 | 45.318 | 80.968 | 104 | 12.65 | 3.30 |
| F | 1 | 1.969 | 24.948 | 45.303 | 80.986 | 105 | 12.62 | 3.32 |
| F | 1 | 2.024 | 29.061 | 46.889 | 81.808 | 130 | 15.69 | 4.11 |
| F | 1 | 1.951 | 28.663 | 46.438 | 81.557 | 122 | 14.82 | 3.87 |
| F | 1 | 1.969 | 24.247 | 45.382 | 81.051 | 108 | 12.77 | 3.38 |
| F | 1 | 1.911 | 30.216 | 47.388 | 82.078 | 139 | 16.65 | 4.37 |
| F | 1 | 1.921 | 31.263 | 48.331 | 82.633 | 156 | 18.48 | 4.91 |
| F | 1 | 2.060 | 27.754 | 46.253 | 81.468 | 120 | 14.46 | 3.78 |
| F | 1 | 2.068 | 27.174 | 45.825 | 81.224 | 112 | 13.63 | 3.55 |
| S | 1 | 2.039 | 23.901 | 45.348 | 81.014 | 179 | 7.69 | 2.02 |
| S | 1 | 2.052 | 23.692 | 45.152 | 80.902 | 173 | 7.46 | 1.96 |
| S | 1 | 2.047 | 25.591 | 45.875 | 81.287 | 193 | 8.30 | 2.18 |
| S | 1 | 2.052 | 24.453 | 45.382 | 81.020 | 179 | 7.73 | 2.03 |
| S | 1 | 2.039 | 24.123 | 45.401 | 81.041 | 180 | 7.75 | 2.04 |
| S | 1 | 2.047 | 24.472 | 45.543 | 81.118 | 184 | 7.92 | 2.08 |
| Ca | 1 | 2.167 | 20.329 | 42.942 | 79.699 | 138 | 3.92 | 1.01 |
| Ca | 1 | 2.167 | 20.621 | 43.044 | 79.753 | 141 | 4.02 | 1.03 |
| Ca | 1 | 2.245 | 21.263 | 43.240 | 79.852 | 147 | 4.20 | 1.08 |
| Ca | 1 | 2.202 | 18.583 | 42.541 | 79.496 | 125 | 3.54 | 0.91 |
| Ca | 1 | 2.233 | 19.688 | 42.673 | 79.557 | 128 | 3.67 | 0.94 |
| Ca | 1 | 2.180 | 20.167 | 42.910 | 79.683 | 137 | 3.89 | 1.00 |
| Sc | 1 | 1.959 | 29.969 | 47.897 | 82.393 | 352 | 7.68 | 2.04 |
| Sc | 1 | 1.933 | 28.955 | 47.361 | 82.099 | 331 | 7.22 | 1.91 |
| Sc | 1 | 2.025 | 29.312 | 47.324 | 82.057 | 327 | 7.19 | 1.89 |
| Sc | 1 | 1.953 | 29.029 | 47.368 | 82.100 | 331 | 7.23 | 1.91 |
| Cr | 1 | 1.862 | 32.325 | 49.301 | 83.181 | 475 | 7.68 | 2.05 |
| Cr | 1 | 1.873 | 31.479 | 48.734 | 82.850 | 446 | 7.27 | 1.93 |
| Cr | 1 | 1.854 | 32.492 | 49.483 | 83.286 | 484 | 7.81 | 2.09 |
| Cr | 1 | 1.879 | 31.924 | 48.992 | 82.999 | 459 | 7.46 | 1.99 |

### Ordering F2-5

The phonons are the learned potential's, from a supercell of 3024 atoms and a mesh of 10×6×6 wave vectors. Distances are those of its static structure, with no thermal expansion.

#### Near contacts

Each row is a set of contacts that symmetry makes equal, in the first shell of its two elements. Two elements are listed if their shortest distance is within 1.25 times the larger of their nearest-neighbour distances. A shell ends at the widest gap in their distances that begins within 1.35 times the shortest. σ² is in Å². The last column is the share of the two atoms' separate motion at 300 K that their moving together removes.

| Pair | Length (Å) | In the primitive cell | σ² at 20 K | σ² at 100 K | σ² at 200 K | σ² at 300 K | σ² at 450 K | σ² at 600 K | Correlation |
| --- | --- | --- | --- | --- | --- | --- | --- | --- | --- |
| Ca–F | 2.164 | 1 | 0.0032 | 0.0033 | 0.0037 | 0.0045 | 0.0060 | 0.0075 | 73% |
| Ca–F | 2.170 | 1 | 0.0032 | 0.0033 | 0.0038 | 0.0047 | 0.0063 | 0.0080 | 76% |
| Ca–F | 2.195 | 1 | 0.0033 | 0.0034 | 0.0040 | 0.0049 | 0.0065 | 0.0083 | 72% |
| Ca–F | 2.203 | 1 | 0.0036 | 0.0037 | 0.0043 | 0.0053 | 0.0072 | 0.0092 | 73% |
| Ca–F | 2.204 | 1 | 0.0031 | 0.0033 | 0.0039 | 0.0049 | 0.0065 | 0.0083 | 68% |
| Ca–F | 2.214 | 1 | 0.0034 | 0.0035 | 0.0041 | 0.0051 | 0.0068 | 0.0087 | 66% |
| Ca–F | 2.231 | 1 | 0.0038 | 0.0040 | 0.0048 | 0.0061 | 0.0084 | 0.0108 | 68% |
| Ca–F | 2.233 | 1 | 0.0036 | 0.0038 | 0.0046 | 0.0058 | 0.0079 | 0.0101 | 69% |
| Ca–F | 2.240 | 1 | 0.0035 | 0.0037 | 0.0046 | 0.0058 | 0.0080 | 0.0102 | 64% |
| Ca–F | 2.249 | 1 | 0.0037 | 0.0040 | 0.0049 | 0.0063 | 0.0087 | 0.0112 | 69% |
| Ca–F | 2.249 | 1 | 0.0037 | 0.0039 | 0.0047 | 0.0060 | 0.0081 | 0.0105 | 62% |
| Ca–F | 2.250 | 1 | 0.0035 | 0.0037 | 0.0046 | 0.0058 | 0.0079 | 0.0101 | 68% |
| Ca–F | 2.262 | 1 | 0.0037 | 0.0039 | 0.0050 | 0.0063 | 0.0087 | 0.0113 | 62% |
| Ca–F | 2.264 | 1 | 0.0039 | 0.0041 | 0.0050 | 0.0063 | 0.0087 | 0.0111 | 68% |
| Ca–F | 2.269 | 1 | 0.0040 | 0.0043 | 0.0054 | 0.0069 | 0.0096 | 0.0124 | 66% |
| Ca–F | 2.285 | 1 | 0.0039 | 0.0041 | 0.0052 | 0.0066 | 0.0091 | 0.0118 | 57% |
| Ca–F | 2.291 | 1 | 0.0042 | 0.0044 | 0.0055 | 0.0071 | 0.0098 | 0.0126 | 63% |
| Ca–F | 2.308 | 1 | 0.0041 | 0.0044 | 0.0056 | 0.0073 | 0.0101 | 0.0131 | 55% |
| Ca–F | 2.308 | 1 | 0.0044 | 0.0047 | 0.0061 | 0.0080 | 0.0111 | 0.0144 | 59% |
| Ca–F | 2.319 | 1 | 0.0043 | 0.0047 | 0.0061 | 0.0081 | 0.0113 | 0.0147 | 54% |
| Ca–F | 2.323 | 1 | 0.0044 | 0.0047 | 0.0061 | 0.0080 | 0.0111 | 0.0144 | 53% |
| Ca–F | 2.323 | 1 | 0.0045 | 0.0049 | 0.0064 | 0.0084 | 0.0118 | 0.0154 | 53% |
| Ca–F | 2.324 | 1 | 0.0043 | 0.0046 | 0.0059 | 0.0077 | 0.0107 | 0.0139 | 58% |
| Ca–F | 2.325 | 1 | 0.0041 | 0.0045 | 0.0060 | 0.0079 | 0.0110 | 0.0143 | 49% |
| Ca–F | 2.327 | 1 | 0.0044 | 0.0048 | 0.0062 | 0.0081 | 0.0114 | 0.0148 | 56% |
| Ca–F | 2.329 | 1 | 0.0043 | 0.0047 | 0.0062 | 0.0081 | 0.0114 | 0.0148 | 57% |
| Ca–F | 2.332 | 1 | 0.0046 | 0.0050 | 0.0065 | 0.0085 | 0.0120 | 0.0156 | 62% |
| Ca–F | 2.334 | 1 | 0.0042 | 0.0046 | 0.0059 | 0.0078 | 0.0108 | 0.0141 | 53% |
| Ca–F | 2.344 | 1 | 0.0049 | 0.0052 | 0.0070 | 0.0093 | 0.0130 | 0.0170 | 56% |
| Ca–F | 2.359 | 1 | 0.0046 | 0.0052 | 0.0070 | 0.0094 | 0.0132 | 0.0172 | 48% |
| Ca–F | 2.374 | 1 | 0.0050 | 0.0055 | 0.0074 | 0.0099 | 0.0140 | 0.0182 | 54% |
| Ca–F | 2.380 | 1 | 0.0052 | 0.0058 | 0.0079 | 0.0107 | 0.0152 | 0.0199 | 49% |
| Ca–F | 2.387 | 1 | 0.0051 | 0.0057 | 0.0077 | 0.0104 | 0.0147 | 0.0192 | 50% |
| Ca–F | 2.408 | 1 | 0.0057 | 0.0067 | 0.0096 | 0.0132 | 0.0190 | 0.0250 | 44% |
| Ca–F | 2.415 | 1 | 0.0055 | 0.0063 | 0.0089 | 0.0121 | 0.0174 | 0.0227 | 43% |
| Ca–F | 2.424 | 1 | 0.0058 | 0.0067 | 0.0096 | 0.0131 | 0.0189 | 0.0248 | 41% |
| Ca–F | 2.425 | 1 | 0.0055 | 0.0064 | 0.0091 | 0.0124 | 0.0178 | 0.0234 | 39% |
| Ca–F | 2.466 | 1 | 0.0060 | 0.0071 | 0.0105 | 0.0145 | 0.0210 | 0.0276 | 34% |
| Ca–F | 2.471 | 1 | 0.0063 | 0.0076 | 0.0114 | 0.0160 | 0.0231 | 0.0304 | 27% |
| Ca–F | 2.474 | 1 | 0.0063 | 0.0077 | 0.0115 | 0.0161 | 0.0233 | 0.0306 | 27% |
| Ca–F | 2.524 | 1 | 0.0063 | 0.0082 | 0.0128 | 0.0180 | 0.0262 | 0.0345 | 17% |
| Sc–F | 1.932 | 1 | 0.0023 | 0.0023 | 0.0024 | 0.0027 | 0.0033 | 0.0041 | 83% |
| Sc–F | 1.938 | 1 | 0.0023 | 0.0024 | 0.0025 | 0.0028 | 0.0035 | 0.0043 | 84% |
| Sc–F | 1.949 | 1 | 0.0024 | 0.0024 | 0.0026 | 0.0030 | 0.0038 | 0.0046 | 80% |
| Sc–F | 1.979 | 1 | 0.0027 | 0.0027 | 0.0029 | 0.0034 | 0.0044 | 0.0055 | 75% |
| Sc–F | 2.031 | 1 | 0.0030 | 0.0031 | 0.0035 | 0.0043 | 0.0056 | 0.0071 | 68% |
| Sc–F | 2.033 | 1 | 0.0028 | 0.0029 | 0.0032 | 0.0038 | 0.0050 | 0.0063 | 73% |
| Sc–F | 2.034 | 1 | 0.0030 | 0.0031 | 0.0035 | 0.0043 | 0.0057 | 0.0072 | 78% |
| Sc–F | 2.037 | 1 | 0.0031 | 0.0032 | 0.0038 | 0.0046 | 0.0062 | 0.0079 | 71% |
| Sc–F | 2.037 | 1 | 0.0028 | 0.0029 | 0.0032 | 0.0038 | 0.0049 | 0.0062 | 76% |
| Sc–F | 2.043 | 1 | 0.0029 | 0.0030 | 0.0034 | 0.0041 | 0.0054 | 0.0068 | 69% |
| Sc–F | 2.045 | 1 | 0.0030 | 0.0031 | 0.0036 | 0.0044 | 0.0058 | 0.0074 | 71% |
| Sc–F | 2.049 | 1 | 0.0029 | 0.0030 | 0.0035 | 0.0043 | 0.0057 | 0.0072 | 72% |
| Sc–F | 2.063 | 1 | 0.0032 | 0.0033 | 0.0038 | 0.0047 | 0.0063 | 0.0080 | 68% |
| Sc–F | 2.073 | 1 | 0.0033 | 0.0035 | 0.0042 | 0.0053 | 0.0072 | 0.0092 | 66% |
| Sc–F | 2.077 | 1 | 0.0032 | 0.0033 | 0.0038 | 0.0047 | 0.0063 | 0.0080 | 67% |
| Sc–F | 2.079 | 1 | 0.0032 | 0.0034 | 0.0040 | 0.0050 | 0.0067 | 0.0085 | 65% |
| Sc–F | 2.083 | 1 | 0.0031 | 0.0032 | 0.0037 | 0.0045 | 0.0061 | 0.0077 | 73% |
| Sc–F | 2.113 | 1 | 0.0033 | 0.0035 | 0.0043 | 0.0054 | 0.0073 | 0.0094 | 60% |
| Sc–F | 2.118 | 1 | 0.0037 | 0.0040 | 0.0050 | 0.0064 | 0.0089 | 0.0114 | 66% |
| Sc–F | 2.118 | 1 | 0.0036 | 0.0037 | 0.0045 | 0.0056 | 0.0077 | 0.0098 | 64% |
| Sc–F | 2.129 | 1 | 0.0035 | 0.0037 | 0.0045 | 0.0058 | 0.0079 | 0.0101 | 62% |
| Sc–F | 2.132 | 1 | 0.0037 | 0.0039 | 0.0047 | 0.0060 | 0.0083 | 0.0106 | 59% |
| Sc–F | 2.145 | 1 | 0.0038 | 0.0040 | 0.0049 | 0.0062 | 0.0085 | 0.0110 | 58% |
| Sc–F | 2.206 | 1 | 0.0045 | 0.0059 | 0.0089 | 0.0122 | 0.0176 | 0.0230 | 31% |
| Sc–F | 2.230 | 1 | 0.0043 | 0.0050 | 0.0069 | 0.0092 | 0.0130 | 0.0170 | 36% |
| Sc–F | 2.255 | 1 | 0.0053 | 0.0065 | 0.0095 | 0.0131 | 0.0189 | 0.0248 | 32% |
| Sc–F | 2.422 | 1 | 0.0093 | 0.0167 | 0.0297 | 0.0434 | 0.0643 | 0.0854 | −22% |
| Cr–F | 1.849 | 1 | 0.0021 | 0.0021 | 0.0022 | 0.0024 | 0.0030 | 0.0036 | 82% |
| Cr–F | 1.851 | 1 | 0.0022 | 0.0022 | 0.0023 | 0.0025 | 0.0031 | 0.0037 | 84% |
| Cr–F | 1.869 | 1 | 0.0021 | 0.0022 | 0.0023 | 0.0026 | 0.0032 | 0.0039 | 79% |
| Cr–F | 1.879 | 1 | 0.0022 | 0.0022 | 0.0023 | 0.0026 | 0.0032 | 0.0040 | 78% |
| Cr–F | 1.883 | 1 | 0.0022 | 0.0022 | 0.0024 | 0.0027 | 0.0033 | 0.0041 | 81% |
| Cr–F | 1.887 | 1 | 0.0022 | 0.0023 | 0.0024 | 0.0027 | 0.0034 | 0.0042 | 80% |
| Cr–F | 1.891 | 1 | 0.0022 | 0.0023 | 0.0024 | 0.0027 | 0.0034 | 0.0041 | 77% |
| Cr–F | 1.901 | 1 | 0.0023 | 0.0023 | 0.0025 | 0.0028 | 0.0036 | 0.0044 | 78% |
| Cr–F | 1.901 | 1 | 0.0024 | 0.0024 | 0.0025 | 0.0029 | 0.0036 | 0.0045 | 79% |
| Cr–F | 1.907 | 1 | 0.0024 | 0.0024 | 0.0026 | 0.0031 | 0.0039 | 0.0048 | 77% |
| Cr–F | 1.910 | 1 | 0.0024 | 0.0024 | 0.0026 | 0.0030 | 0.0038 | 0.0047 | 78% |
| Cr–F | 1.912 | 1 | 0.0024 | 0.0024 | 0.0026 | 0.0030 | 0.0039 | 0.0048 | 78% |
| Cr–F | 1.914 | 1 | 0.0024 | 0.0024 | 0.0026 | 0.0030 | 0.0038 | 0.0048 | 76% |
| Cr–F | 1.914 | 1 | 0.0024 | 0.0024 | 0.0026 | 0.0030 | 0.0039 | 0.0048 | 77% |
| Cr–F | 1.917 | 1 | 0.0024 | 0.0025 | 0.0027 | 0.0031 | 0.0039 | 0.0049 | 76% |
| Cr–F | 1.924 | 1 | 0.0026 | 0.0026 | 0.0028 | 0.0033 | 0.0043 | 0.0053 | 77% |
| Cr–F | 1.927 | 1 | 0.0024 | 0.0024 | 0.0027 | 0.0031 | 0.0040 | 0.0050 | 75% |
| Cr–F | 1.929 | 1 | 0.0025 | 0.0025 | 0.0028 | 0.0032 | 0.0041 | 0.0051 | 75% |
| Cr–F | 1.930 | 1 | 0.0026 | 0.0027 | 0.0031 | 0.0037 | 0.0048 | 0.0060 | 73% |
| Cr–F | 1.938 | 1 | 0.0027 | 0.0027 | 0.0030 | 0.0035 | 0.0046 | 0.0057 | 74% |
| Cr–F | 1.947 | 1 | 0.0027 | 0.0027 | 0.0031 | 0.0037 | 0.0048 | 0.0060 | 75% |
| Cr–F | 1.953 | 1 | 0.0027 | 0.0028 | 0.0030 | 0.0036 | 0.0046 | 0.0058 | 74% |
| Cr–F | 1.956 | 1 | 0.0027 | 0.0027 | 0.0031 | 0.0037 | 0.0048 | 0.0061 | 76% |
| Cr–F | 1.959 | 1 | 0.0026 | 0.0027 | 0.0030 | 0.0035 | 0.0046 | 0.0057 | 74% |
| S–S | 2.010 | 1 | 0.0020 | 0.0020 | 0.0021 | 0.0024 | 0.0030 | 0.0037 | 89% |
| S–S | 2.038 | 1 | 0.0023 | 0.0023 | 0.0025 | 0.0029 | 0.0037 | 0.0046 | 90% |
| S–S | 2.045 | 1 | 0.0022 | 0.0023 | 0.0024 | 0.0028 | 0.0036 | 0.0045 | 91% |
| S–S | 2.074 | 1 | 0.0023 | 0.0023 | 0.0025 | 0.0029 | 0.0037 | 0.0046 | 91% |
| S–S | 2.076 | 1 | 0.0024 | 0.0024 | 0.0027 | 0.0032 | 0.0042 | 0.0053 | 90% |
| S–S | 2.100 | 1 | 0.0024 | 0.0024 | 0.0027 | 0.0032 | 0.0042 | 0.0052 | 91% |

Where a shell is narrow, a measurement sees its thermal σ² and the static variance of its lengths added together. By kind, and split at any gap of over 0.2 Å, these are:

| Pair | Contacts in the primitive cell | Mean length (Å) | Static variance (Å²) | Thermal σ² at 20 K (Å²) | At 300 K | Range of lengths (Å) | Range of σ² at 300 K |
| --- | --- | --- | --- | --- | --- | --- | --- |
| Ca–F | 41 | 2.316 | 0.0076 | 0.0044 | 0.0086 | 2.164 to 2.524 | 0.0045 to 0.0180 |
| Sc–F | 27 | 2.087 | 0.0104 | 0.0035 | 0.0068 | 1.932 to 2.422 | 0.0027 to 0.0434 |
| Cr–F | 24 | 1.910 | 0.0009 | 0.0024 | 0.0031 | 1.849 to 1.959 | 0.0024 to 0.0037 |
| S–S | 6 | 2.057 | 0.0009 | 0.0023 | 0.0029 | 2.010 to 2.100 | 0.0024 to 0.0032 |

#### Pair distribution

Every pair within 13.5 Å adds a Gaussian of variance σ² at its distance. With ρᵢⱼ(r) the pairs of two elements per Å and per atom, each counted from both of its atoms, ρ the atoms per Å³ and w an element's weight, G(r) = Σ wᵢ·wⱼ·ρᵢⱼ(r)/(⟨w⟩²·r) − 4πr·ρ. Here ρ = 1/14.335. For X-rays w is taken as the atomic number, and for neutrons it is the natural element's scattering length in pymatgen's table. At 300 K, in 1/Å²:

| r (Å) | X-rays | neutrons |
| --- | --- | --- |
| 1.20 | −1.05 | −1.05 |
| 1.30 | −1.14 | −1.14 |
| 1.40 | −1.23 | −1.23 |
| 1.50 | −1.31 | −1.31 |
| 1.60 | −1.40 | −1.40 |
| 1.70 | −1.48 | −1.49 |
| 1.80 | −0.71 | −1.11 |
| 1.90 | 2.64 | 1.33 |
| 2.00 | 2.00 | 2.42 |
| 2.10 | 1.32 | 2.28 |
| 2.20 | 0.70 | 0.94 |
| 2.30 | 0.53 | 0.33 |
| 2.40 | −0.28 | −0.18 |
| 2.50 | −0.70 | 0.11 |
| 2.60 | −0.48 | 1.13 |
| 2.70 | −0.35 | 1.60 |
| 2.80 | −0.69 | 0.88 |
| 2.90 | −1.10 | −0.07 |
| 3.00 | −1.32 | −0.71 |
| 3.10 | −1.31 | −1.08 |
| 3.20 | −1.05 | −1.18 |
| 3.30 | −0.63 | −1.09 |
| 3.40 | −0.34 | −0.94 |
| 3.50 | −0.42 | −0.79 |
| 3.60 | −0.15 | −0.55 |
| 3.70 | 0.80 | 0.11 |
| 3.80 | 1.79 | 0.96 |
| 3.90 | 2.10 | 1.22 |
| 4.00 | 1.93 | 1.19 |
| 4.10 | 0.94 | 0.50 |
| 4.20 | 0.02 | −0.07 |
| 4.30 | −0.32 | −0.27 |
| 4.40 | −0.37 | −0.24 |
| 4.50 | −0.15 | 0.07 |
| 4.60 | 0.12 | 0.50 |
| 4.70 | 0.20 | 0.75 |
| 4.80 | 0.15 | 0.82 |
| 4.90 | −0.02 | 0.67 |
| 5.00 | −0.32 | 0.35 |
| 5.10 | −0.59 | 0.07 |
| 5.20 | −0.54 | −0.01 |
| 5.30 | −0.26 | 0.01 |
| 5.40 | −0.03 | 0.04 |
| 5.50 | 0.03 | 0.06 |
| 5.60 | −0.18 | 0.00 |
| 5.70 | −0.35 | −0.16 |
| 5.80 | −0.41 | −0.44 |
| 5.90 | −0.37 | −0.62 |
| 6.00 | 0.09 | −0.34 |
| 6.10 | 0.72 | 0.14 |
| 6.20 | 0.66 | 0.10 |
| 6.30 | −0.09 | −0.35 |
| 6.40 | −0.45 | −0.48 |
| 6.50 | −0.26 | −0.26 |
| 6.60 | −0.03 | −0.07 |
| 6.70 | −0.02 | −0.09 |
| 6.80 | −0.12 | −0.23 |
| 6.90 | −0.11 | −0.34 |
| 7.00 | −0.08 | −0.27 |
| 7.10 | −0.11 | −0.16 |
| 7.20 | −0.01 | −0.15 |
| 7.30 | 0.13 | −0.17 |
| 7.40 | 0.24 | −0.09 |
| 7.50 | 0.40 | 0.07 |
| 7.60 | 0.54 | 0.24 |
| 7.70 | 0.51 | 0.35 |
| 7.80 | 0.28 | 0.32 |
| 7.90 | 0.09 | 0.23 |
| 8.00 | 0.07 | 0.20 |

#### Kinetic energies and isotopes

An atom's kinetic energy K is half of its share of every mode's energy, and its mean force constant is its mass times its mean square angular frequency. K exceeds the classical 3kT/2 by an amount that, when hot, goes as the force constant over the mass, so among one element's sites the stiffest draws the heavy isotopes most. Modes too soft to count elsewhere are given their classical energy here. For a nominal isotope one unit heavier than the element's mean mass m, whether or not it has one, ln β = (K/kT − 3/2)/(m + 1), to first order in the mass. For the first site below at 300 K that is (46.358/25.852 − 1.5)/(19.00 + 1) = 14.66×10⁻³. Between two phases at equilibrium the difference of their 1000 ln β is the vibrational part of the fractionation, per thousand. In the heaviest elements the nucleus's size matters more.

| Element | Atoms | Nearest neighbour (Å) | K at 20 K (meV) | K at 300 K | K at 600 K | Force constant (N/m) | 1000 ln β at 300 K | At 600 K |
| --- | --- | --- | --- | --- | --- | --- | --- | --- |
| F | 1 | 1.938 | 28.312 | 46.358 | 81.518 | 121 | 14.66 | 3.83 |
| F | 1 | 2.132 | 26.700 | 45.283 | 80.922 | 103 | 12.58 | 3.26 |
| F | 1 | 1.901 | 30.883 | 48.332 | 82.657 | 157 | 18.48 | 4.93 |
| F | 1 | 1.917 | 29.699 | 47.446 | 82.143 | 141 | 16.77 | 4.44 |
| F | 1 | 1.930 | 29.093 | 47.150 | 81.965 | 135 | 16.19 | 4.26 |
| F | 1 | 1.956 | 26.474 | 45.975 | 81.341 | 116 | 13.92 | 3.66 |
| F | 1 | 2.037 | 26.644 | 45.784 | 81.219 | 112 | 13.55 | 3.54 |
| F | 1 | 2.118 | 28.784 | 46.365 | 81.503 | 121 | 14.68 | 3.82 |
| F | 1 | 1.932 | 26.229 | 46.278 | 81.551 | 123 | 14.51 | 3.86 |
| F | 1 | 1.938 | 24.977 | 45.793 | 81.289 | 115 | 13.57 | 3.61 |
| F | 1 | 2.118 | 25.872 | 45.020 | 80.784 | 98 | 12.07 | 3.12 |
| F | 1 | 2.164 | 25.518 | 45.077 | 80.831 | 100 | 12.18 | 3.17 |
| F | 1 | 1.949 | 26.629 | 46.404 | 81.607 | 125 | 14.75 | 3.92 |
| F | 1 | 1.947 | 27.570 | 46.451 | 81.597 | 124 | 14.84 | 3.91 |
| F | 1 | 2.203 | 25.583 | 45.019 | 80.791 | 99 | 12.07 | 3.13 |
| F | 1 | 2.077 | 26.591 | 45.686 | 81.154 | 110 | 13.36 | 3.48 |
| F | 1 | 1.914 | 28.489 | 46.804 | 81.788 | 130 | 15.52 | 4.09 |
| F | 1 | 1.953 | 27.706 | 46.002 | 81.321 | 115 | 13.97 | 3.64 |
| F | 1 | 1.914 | 28.345 | 47.052 | 81.945 | 135 | 16.00 | 4.25 |
| F | 1 | 1.891 | 29.542 | 47.411 | 82.131 | 141 | 16.70 | 4.42 |
| F | 1 | 1.907 | 28.877 | 47.205 | 82.014 | 137 | 16.30 | 4.31 |
| F | 1 | 1.869 | 30.524 | 48.120 | 82.541 | 154 | 18.07 | 4.82 |
| F | 1 | 1.849 | 28.308 | 47.335 | 82.132 | 141 | 16.55 | 4.43 |
| F | 1 | 1.910 | 29.127 | 47.210 | 82.010 | 137 | 16.31 | 4.31 |
| F | 1 | 1.901 | 29.749 | 47.215 | 81.998 | 136 | 16.32 | 4.30 |
| F | 1 | 2.037 | 27.975 | 46.185 | 81.422 | 118 | 14.33 | 3.74 |
| F | 1 | 1.883 | 29.483 | 47.791 | 82.371 | 149 | 17.43 | 4.66 |
| F | 1 | 1.979 | 26.585 | 45.899 | 81.305 | 115 | 13.77 | 3.63 |
| F | 1 | 1.851 | 29.073 | 47.335 | 82.101 | 140 | 16.55 | 4.40 |
| F | 1 | 1.887 | 31.442 | 48.658 | 82.814 | 162 | 19.11 | 5.08 |
| F | 1 | 1.924 | 29.022 | 46.706 | 81.705 | 127 | 15.33 | 4.01 |
| F | 1 | 1.912 | 28.276 | 46.924 | 81.872 | 133 | 15.76 | 4.17 |
| F | 1 | 2.031 | 26.937 | 45.819 | 81.237 | 113 | 13.62 | 3.56 |
| F | 1 | 2.063 | 29.225 | 46.882 | 81.795 | 130 | 15.68 | 4.10 |
| F | 1 | 1.879 | 31.279 | 48.673 | 82.847 | 163 | 19.14 | 5.12 |
| F | 1 | 1.929 | 28.270 | 46.527 | 81.621 | 125 | 14.99 | 3.93 |
| S | 1 | 2.010 | 24.391 | 45.706 | 81.216 | 190 | 8.11 | 2.14 |
| S | 1 | 2.038 | 24.446 | 45.476 | 81.080 | 182 | 7.84 | 2.06 |
| S | 1 | 2.074 | 24.115 | 45.311 | 80.987 | 178 | 7.64 | 2.01 |
| S | 1 | 2.038 | 24.726 | 45.510 | 81.093 | 183 | 7.88 | 2.07 |
| S | 1 | 2.010 | 23.973 | 45.504 | 81.112 | 184 | 7.87 | 2.08 |
| S | 1 | 2.045 | 23.776 | 45.225 | 80.949 | 176 | 7.54 | 1.99 |
| Ca | 1 | 2.233 | 21.436 | 43.230 | 79.844 | 147 | 4.19 | 1.08 |
| Ca | 1 | 2.170 | 22.264 | 43.788 | 80.148 | 167 | 4.72 | 1.22 |
| Ca | 1 | 2.269 | 19.964 | 42.647 | 79.539 | 127 | 3.64 | 0.93 |
| Ca | 1 | 2.249 | 21.124 | 43.099 | 79.775 | 142 | 4.07 | 1.04 |
| Ca | 1 | 2.204 | 21.974 | 43.555 | 80.021 | 158 | 4.50 | 1.16 |
| Ca | 1 | 2.164 | 22.400 | 43.926 | 80.222 | 172 | 4.85 | 1.26 |
| Sc | 1 | 1.932 | 29.379 | 47.540 | 82.201 | 338 | 7.38 | 1.95 |
| Sc | 1 | 2.031 | 27.784 | 46.178 | 81.420 | 280 | 6.23 | 1.63 |
| Sc | 1 | 1.979 | 27.823 | 46.524 | 81.624 | 295 | 6.52 | 1.71 |
| Sc | 1 | 1.949 | 27.416 | 46.196 | 81.447 | 282 | 6.24 | 1.64 |
| Cr | 1 | 1.883 | 32.290 | 49.145 | 83.085 | 467 | 7.57 | 2.02 |
| Cr | 1 | 1.851 | 31.973 | 49.020 | 83.019 | 461 | 7.48 | 1.99 |
| Cr | 1 | 1.869 | 32.881 | 49.555 | 83.322 | 487 | 7.87 | 2.10 |
| Cr | 1 | 1.849 | 32.176 | 49.081 | 83.049 | 464 | 7.52 | 2.00 |

### Limits

As a test, six supercells were drawn from the harmonic phonons' own distribution of displacements, with zero-point motion. This is the rms force that the harmonic constants miss in them, as a share of the whole, at the first of 100, 300 and 600 K where it passes 40%. The test's supercell is smaller than the phonons', and has harmonic constants of its own. A large share need not shift an element's mean frequency much.

| T (K) | All atoms of ordering F2-1 | F | S | Ca | Sc | Cr |
| --- | --- | --- | --- | --- | --- | --- |
| 600 | 40% | 40% | 31% | 55% | 35% | 31% |

| T (K) | All atoms of ordering F2-5 | F | S | Ca | Sc | Cr |
| --- | --- | --- | --- | --- | --- | --- |
| 300 | 30% | 29% | 27% | 31% | 43% | 23% |
| 600 | 45% | 44% | 38% | 43% | 62% | 28% |

The motion is harmonic, so the peaks are symmetric. These values have no error bar of their own. The potential has no spins, so magnetic order, its heat capacity and its coupling to the lattice are left out. For Ca in ordering F2-1 55% of the rms force isn't harmonic at 600 K, so that element's motion is rough from there. In ordering F2-5 45% of the rms force at 600 K isn't harmonic, so its values at that temperature and above are rough. For Sc in ordering F2-5 43% of the rms force isn't harmonic at 300 K, so that element's motion is rough from there. No separate long-range electric term is added to the phonons, so the splitting of longitudinal from transverse optical modes is missing at Γ and rough near it.

## Optical properties of Ca3Sc2Cr2S3F18 in polymorph F2

Values are weighted means over 2 orderings of this polymorph, ordering F2-1 (P1) (76%) and ordering F2-5 (P1) (22%), which together stand for 99% of its weight at 300 K. Each one's share includes the orderings that it stands for, which have no DFT of their own.

### Ordering F2-1 (P1)

#### Set-up

The cell has 56 atoms, and these vectors in Å, which fix the axes x, y and z and all fractional coordinates: a₁ = (5.6453, -0.0138, 0.0075); a₂ = (1.7905, 11.2835, -0.0019); a₃ = (1.9025, 0.8512, 12.5499). The ground state is that of r²SCAN+rVV10 in VASP, at 600 eV on a 3×2×2 mesh, with 448 valence electrons. A Hubbard U − J of 2.5 eV on the d shell of Cr is added, as calculated in VASP for this composition, chosen within the range tried to match HSE06's moment, and the structure is kept as it was relaxed, without a U and with the relaxation's own spins. The spins are in the lowest collinear order that was found for a cell of 56 atoms, with all parallel.

```
       N       E                     dE             d eps       ncg     rms          rms(c)
DAV:   1     0.119946325837E+05    0.11995E+05   -0.20864E+05  9696   0.201E+03
DAV:   2     0.231872074035E+04   -0.96759E+04   -0.93424E+04 12696   0.115E+03
DAV:   3    -0.184063932171E+03   -0.25028E+04   -0.23443E+04 17496   0.615E+02
DAV:   4    -0.681242923211E+03   -0.49718E+03   -0.48355E+03 17920   0.330E+02
DAV:   5    -0.755815218790E+03   -0.74572E+02   -0.73481E+02 17920   0.158E+02
DAV:   6    -0.769759672456E+03   -0.13944E+02   -0.13612E+02 17920   0.689E+01    0.637E+01
DAV:   7    -0.540970901177E+03    0.22879E+03   -0.16025E+02 16088   0.791E+01    0.425E+01
DAV:   8    -0.536275662804E+03    0.46952E+01   -0.16029E+02 17376   0.585E+01    0.441E+01
DAV:   9    -0.525553943559E+03    0.10722E+02   -0.19548E+01 17640   0.286E+01    0.279E+01
DAV:  10    -0.525298246152E+03    0.25570E+00   -0.17067E+01 17800   0.224E+01    0.220E+01
DAV:  11    -0.526165484021E+03   -0.86724E+00   -0.69428E+00 17560   0.138E+01    0.156E+01
DAV:  12    -0.526654295721E+03   -0.48881E+00   -0.34373E+00 16928   0.121E+01    0.419E+00
DAV:  13    -0.526813219497E+03   -0.15892E+00   -0.11242E+00 17416   0.708E+00    0.186E+00
DAV:  14    -0.526751828631E+03    0.61391E-01   -0.19954E-01 17608   0.432E+00    0.109E+00
DAV:  15    -0.526749073818E+03    0.27548E-02   -0.91162E-02 17272   0.220E+00    0.723E-01
DAV:  16    -0.526741650980E+03    0.74228E-02   -0.45603E-02 17376   0.168E+00    0.417E-01
DAV:  17    -0.526732893375E+03    0.87576E-02   -0.11968E-02 16680   0.111E+00    0.273E-01
DAV:  18    -0.526727894283E+03    0.49991E-02   -0.14738E-02 16840   0.681E-01    0.252E-01
DAV:  19    -0.526725838188E+03    0.20561E-02   -0.80280E-03 16680   0.632E-01    0.160E-01
DAV:  20    -0.526724787267E+03    0.10509E-02   -0.27461E-03 17400   0.392E-01    0.121E-01
DAV:  21    -0.526724496272E+03    0.29100E-03   -0.17402E-03 17400   0.275E-01    0.928E-02
DAV:  22    -0.526724206271E+03    0.29000E-03   -0.43188E-04 14920   0.227E-01    0.501E-02
DAV:  23    -0.526724129530E+03    0.76741E-04   -0.47442E-04 14488   0.155E-01    0.292E-02
DAV:  24    -0.526724133704E+03   -0.41737E-05   -0.24833E-04 14576   0.980E-02    0.232E-02
DAV:  25    -0.526724114222E+03    0.19481E-04   -0.12710E-05  7360   0.674E-02    0.143E-02
DAV:  26    -0.526724103455E+03    0.10768E-04   -0.33837E-05  7840   0.523E-02
   1 F= -.52672410E+03 E0= -.52672410E+03  d E =-.102472E-31  mag=    12.0001
```

Its density was then held while many empty bands were found on other meshes. ε₂ is the sum of the squared dipoles of all the vertical transitions at each energy, broadened by Gaussians of 0.1 eV, since tetrahedra need too much memory in so large a cell. This treats electrons and holes as independent, so it has no excitons, no local fields and no transitions that need a phonon. These are the optical run's main settings.

```
ENCUT = 600
NBANDS = 458
ISMEAR = 0
SIGMA = 0.1
ISPIN = 2
LDAU = True
LDAUL = -1 -1 -1 -1 2
LDAUU = 0.0 0.0 0.0 0.0 2.5
METAGGA = R2SCAN
LUSE_VDW = True
BPARAM = 11.95
CPARAM = 0.0093
ICHARG = 11
LOPTICS = True
OMEGAMAX = 120
NEDOS = 12001
CSHIFT = 1e-06
```

#### Convergence

On the 2×1×1 mesh VASP's real part begins with the static tensor:

```
  frequency dependent      REAL DIELECTRIC FUNCTION (independent particle, no local field effects) density-density
     E(ev)        X           Y           Z
    0.000000    2.903123    2.604886    2.806600
```

On the 3×2×2 mesh VASP's real part begins with the static tensor:

```
  frequency dependent      REAL DIELECTRIC FUNCTION (independent particle, no local field effects) density-density
     E(ev)        X           Y           Z
    0.000000    2.937284    2.603732    2.801448
```

| Mesh | Distinct points | Bands | Complete to (eV) | Least direct gap (eV) | ε₁(0) along x | Along y | Along z | Mean |
| --- | --- | --- | --- | --- | --- | --- | --- | --- |
| 2×1×1 | 2 | 464 | 23.86 | 2.719 | 2.903 | 2.605 | 2.806 | 2.771 |
| 3×2×2 | 8 | 464 | 23.92 | 2.716 | 2.937 | 2.604 | 2.801 | 2.781 |

A run is complete up to its top band's lowest level, measured from the valence top. VASP rounds the number of bands up to suit its processors, so two meshes can have unlike numbers. The finer mesh is the one used from here on. As a check, the static limit was also summed directly from the dipoles at the mesh's points, as ε = 1 + (8π e²/V) Σ w r²/ΔE, where r² is the squared dipole as a mean over x, y and z, with e² = 14.400 eV Å, V = 799.59 Å³ and w each point's weight with its spins. That gives 2.781, against 2.781 from VASP. Up to 21 eV, where both runs are complete, this sum is 2.558 on the coarser mesh and 2.567 on the finer. The table shows how this sum and the oscillator strengths build up with the transitions' energy.

| Up to (eV) | ε₁(0) so far | Electrons' worth of strength |
| --- | --- | --- |
| 3 | 1.001 | 0.01 |
| 4 | 1.082 | 0.61 |
| 5 | 1.202 | 2.05 |
| 6 | 1.295 | 3.64 |
| 7 | 1.375 | 5.63 |
| 8 | 1.559 | 11.76 |
| 9 | 1.774 | 20.73 |
| 10 | 1.958 | 30.40 |
| 12 | 2.256 | 50.92 |
| 14 | 2.389 | 63.68 |
| 16 | 2.448 | 71.29 |
| 18 | 2.496 | 79.36 |
| 20 | 2.544 | 89.28 |
| 22 | 2.590 | 101.19 |
| 24 | 2.631 | 113.81 |
| 26 | 2.663 | 125.31 |
| 28 | 2.710 | 145.41 |
| 30 | 2.740 | 159.92 |
| all | 2.781 | 193.79 |

A complete set of bands would give about the cell's 448 electrons, so 254 are missing, all in transitions above 23.92 eV. One electron's strength at the energy ΔE adds (4π e² ħ²/mV)/ΔE² = 1.72 eV²/ΔE² to the static permittivity. So the permittivity here is too low, by at most 254 × 1.72/23.92² = 0.77, and by less as far as those transitions lie higher.

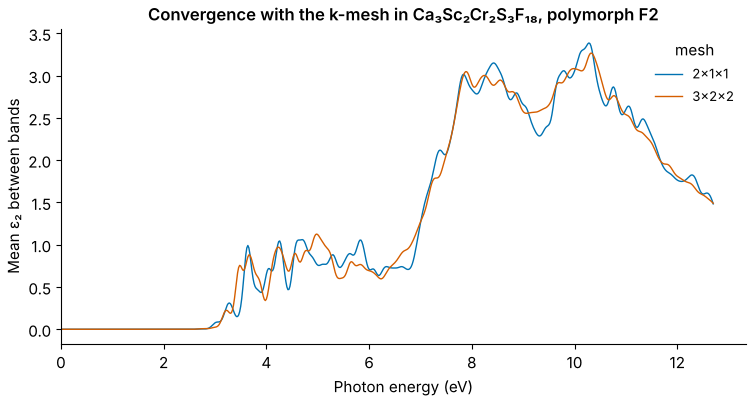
Ordering F2-1 (P1). The mean ε₂ of transitions between bands on each k-mesh, as calculated, with no shift and no further smoothing.

#### The gap

The band edges were sought on the finer mesh and in a further run at the held density, at Γ and at the points where the band edges lay without a U. These are VASP's levels in eV round the gap, where the edges and the least direct gap lie.

```
 spin component 1
 k-point     1 :       0.0000    0.5000    0.0000
  band No.  band energies     occupation
    229       1.9679      1.00000
    230       2.3686      1.00000
    231       5.0842      0.00000
    232       5.3384      0.00000
 spin component 1
 k-point     2 :       0.0000    0.5000    0.5000
  band No.  band energies     occupation
    229       1.9697      1.00000
    230       2.3658      1.00000
    231       5.0836      0.00000
    232       5.3384      0.00000
```

So r²SCAN+rVV10+U has the valence top at (0, 0.5, 0), spin 1 and the conduction bottom at (0, 0.5, 0.5), spin 1, and its gap is 5.0836 − 2.3686 = 2.715 eV. The least direct gap is 2.716 eV, at (0, 0.5, 0), spin 1.

A semilocal functional tends to make gaps too narrow, so the levels were calculated again in the hybrid HSE06, with no U. A gap needs fewer k-points than a spectrum does. It was run at 500 eV on a 3×2×1 mesh, with the points where the band edges lay without a U added at no weight where the mesh lacks them. r²SCAN+U was run first with the same settings and no rVV10, to give the starting orbitals and a gap to compare with.

```
 spin component 1
 k-point     1 :       0.0000    0.0000    0.0000
  band No.  band energies     occupation
    229       1.9894      1.00000
    230       2.3895      1.00000
    231       5.0855      0.00000
    232       5.3500      0.00000
 k-point     2 :       0.3333    0.0000    0.0000
  band No.  band energies     occupation
    229       2.0694      1.00000
    230       2.3408      1.00000
    231       5.1161      0.00000
    232       5.3130      0.00000
 k-point     3 :       0.0000    0.5000    0.0000
  band No.  band energies     occupation
    229       1.9888      1.00000
    230       2.3906      1.00000
    231       5.0831      0.00000
    232       5.3416      0.00000
 k-point     4 :       0.3333    0.5000    0.0000
  band No.  band energies     occupation
    229       2.0690      1.00000
    230       2.3400      1.00000
    231       5.1161      0.00000
    232       5.3085      0.00000
 k-point     5 :       0.0000    0.5000    0.5000
  band No.  band energies     occupation
    229       1.9907      1.00000
    230       2.3880      1.00000
    231       5.0827      0.00000
    232       5.3417      0.00000
 spin component 2
 k-point     1 :       0.0000    0.0000    0.0000
  band No.  band energies     occupation
    217       1.9879      1.00000
    218       2.3847      1.00000
    219       5.6465      0.00000
    220       6.1141      0.00000
 k-point     2 :       0.3333    0.0000    0.0000
  band No.  band energies     occupation
    217       2.0675      1.00000
    218       2.3380      1.00000
    219       5.5587      0.00000
    220       5.8314      0.00000
 k-point     3 :       0.0000    0.5000    0.0000
  band No.  band energies     occupation
    217       1.9874      1.00000
    218       2.3858      1.00000
    219       5.6498      0.00000
    220       6.1038      0.00000
 k-point     4 :       0.3333    0.5000    0.0000
  band No.  band energies     occupation
    217       2.0673      1.00000
    218       2.3373      1.00000
    219       5.5608      0.00000
    220       5.8292      0.00000
 k-point     5 :       0.0000    0.5000    0.5000
  band No.  band energies     occupation
    217       1.9886      1.00000
    218       2.3835      1.00000
    219       5.6487      0.00000
    220       6.1035      0.00000
```

Its gap is 5.0827 − 2.3906 = 2.692 eV, and its least direct gap among these few points 2.692 eV. The hybrid then took these settings and cycles.

```
ENCUT = 500
NBANDS = 272
ISPIN = 2
GGA = PE
LHFCALC = True
HFSCREEN = 0.20787
PRECFOCK = Fast
```

```
       N       E                     dE             d eps       ncg     rms          rms(c)
DAV:   1    -0.477341932616E+03   -0.47734E+03   -0.55573E+00  9440   0.166E+01    0.255E+00
DAV:   2    -0.477426016191E+03   -0.84084E-01   -0.63668E-01 10848   0.435E+00    0.262E+00
DAV:   3    -0.477418983192E+03    0.70330E-02   -0.70697E-02 10608   0.158E+00    0.207E+00
DAV:   4    -0.477413843507E+03    0.51397E-02   -0.11116E-02  8320   0.708E-01    0.156E+00
DAV:   5    -0.477411339769E+03    0.25037E-02   -0.33681E-03  5216   0.402E-01    0.118E+00
DAV:   6    -0.477410084129E+03    0.12556E-02   -0.20375E-03  4784   0.333E-01    0.870E-01
DAV:   7    -0.477409456451E+03    0.62768E-03   -0.11985E-03  4400   0.332E-01    0.648E-01
DAV:   8    -0.477409151847E+03    0.30460E-03   -0.10439E-03  3920   0.319E-01
   1 F= -.47740915E+03 E0= -.47740915E+03  d E =-.615095E-56  mag=    12.0000
```

These are its levels at every point that was run.

```
 spin component 1
 k-point     1 :       0.0000    0.0000    0.0000
  band No.  band energies     occupation
    229       1.5217      1.00000
    230       1.9510      1.00000
    231       5.3122      0.00000
    232       5.6063      0.00000
 k-point     2 :       0.3333    0.0000    0.0000
  band No.  band energies     occupation
    229       1.6133      1.00000
    230       1.8832      1.00000
    231       5.3457      0.00000
    232       5.5674      0.00000
 k-point     3 :       0.0000    0.5000    0.0000
  band No.  band energies     occupation
    229       1.5213      1.00000
    230       1.9519      1.00000
    231       5.3101      0.00000
    232       5.6004      0.00000
 k-point     4 :       0.3333    0.5000    0.0000
  band No.  band energies     occupation
    229       1.6129      1.00000
    230       1.8824      1.00000
    231       5.3461      0.00000
    232       5.5643      0.00000
 k-point     5 :       0.0000    0.5000    0.5000
  band No.  band energies     occupation
    229       1.5235      1.00000
    230       1.9503      1.00000
    231       5.3096      0.00000
    232       5.6006      0.00000
 spin component 2
 k-point     1 :       0.0000    0.0000    0.0000
  band No.  band energies     occupation
    217       1.5199      1.00000
    218       1.9469      1.00000
    219       6.1085      0.00000
    220       6.3619      0.00000
 k-point     2 :       0.3333    0.0000    0.0000
  band No.  band energies     occupation
    217       1.6117      1.00000
    218       1.8809      1.00000
    219       6.0134      0.00000
    220       6.2809      0.00000
 k-point     3 :       0.0000    0.5000    0.0000
  band No.  band energies     occupation
    217       1.5196      1.00000
    218       1.9478      1.00000
    219       6.1125      0.00000
    220       6.3607      0.00000
 k-point     4 :       0.3333    0.5000    0.0000
  band No.  band energies     occupation
    217       1.6115      1.00000
    218       1.8802      1.00000
    219       6.0163      0.00000
    220       6.2782      0.00000
 k-point     5 :       0.0000    0.5000    0.5000
  band No.  band energies     occupation
    217       1.5215      1.00000
    218       1.9465      1.00000
    219       6.1108      0.00000
    220       6.3607      0.00000
```

The valence top lies at (0, 0.5, 0) in spin 1 and the conduction bottom at (0, 0.5, 0.5) in spin 1, so the gap is 5.3096 − 1.9519 = 3.358 eV. Among these points the least direct gap is 3.358 eV, at (0, 0.5, 0). At the same settings the hybrid thus changes the gap by +0.666 eV. Those settings, with no rVV10, a lower cutoff and fewer points, take the gap from r²SCAN+rVV10+U's 2.715 to 2.692 eV, which no error bar here covers. Against the gap of the spectrum's own bands, HSE06's lies 3.3577 − 2.7150 = 0.6427 eV higher. Moving all their empty levels up by that puts their least direct gap at 2.716 + 0.643 = 3.36 eV.

These are the gaps within each spin, from the levels of those two runs.

| Spin | r²SCAN+U (eV) | HSE06 (eV) | Change |
| --- | --- | --- | --- |
| 1 | 2.692 | 3.358 | +0.666 |
| 2 | 3.173 | 4.065 | +0.892 |

So one shift doesn't suit every transition. The table of error bars also has the values with all of them moved by 0.892 eV, which shows what that could do to the permittivity and index, and doesn't apply to the edge.

For an error bar both were run again on a 2×1×1 mesh. First r²SCAN+U, then HSE06:

```
 spin component 1
 k-point     1 :       0.0000    0.0000    0.0000
  band No.  band energies     occupation
    229       1.9927      1.00000
    230       2.3866      1.00000
    231       5.0854      0.00000
    232       5.3500      0.00000
 spin component 1
 k-point     3 :       0.0000    0.5000    0.5000
  band No.  band energies     occupation
    229       1.9939      1.00000
    230       2.3850      1.00000
    231       5.0826      0.00000
    232       5.3417      0.00000
```

```
 spin component 1
 k-point     3 :       0.0000    0.5000    0.5000
  band No.  band energies     occupation
    229       1.5240      1.00000
    230       1.9483      1.00000
    231       5.3097      0.00000
    232       5.6007      0.00000
```

Here the gaps are 5.0826 − 2.3866 = 2.696 eV and 5.3097 − 1.9483 = 3.361 eV, so the hybrid's change is +0.665 eV. HSE06's gaps on the two meshes differ by |3.3577 − 3.3614| = 0.0037 eV.

Spin–orbit coupling was left out, since without a U no p, d or f shell of arsenic or a heavier element makes up 5% of either band edge.

#### Which transitions are allowed

A transition's oscillator strength along an axis is f = ΔE |r|² / (ħ²/2m), with r the dipole between its two states, read from VASP's file WAVEDER. It is added up over degenerate levels, for one spin. ħ²/2m is 3.810 eV Å². Here and below, physical constants are CODATA's. V1 is the highest filled band and C1 the lowest empty one. Here a transition counts as allowed if f reaches 0.05 along some axis, as forbidden if it stays under 0.001, and as weak in between. These are the lowest at the points of the further run, among those from at most the 11 highest filled bands to at most the 7 lowest empty ones, with r²SCAN+rVV10+U's own energies.

At (0, 0.5, 0):

| ΔE (eV) | Spin | From | To | r² along x, y, z (Å²) | f along x | f along y | f along z | Kind |
| --- | --- | --- | --- | --- | --- | --- | --- | --- |
| 2.716 | 1 | V1 (S p 88%) | C1 (Cr d 86% and F p 10%) | 0.0039, 0.0038, 0.0005 | 0.0028 | 0.0027 | 0.0004 | weak |
| 2.970 | 1 | V1 (S p 88%) | C2 (Cr d 82% and F p 12%) | 0.0118, 0.0001, 0.0000 | 0.0092 | 0.0001 | 0.0000 | weak |
| 3.116 | 1 | V2 (S p 87% and F p 10%) | C1 (Cr d 86% and F p 10%) | 0.0057, 0.0000, 0.0001 | 0.0046 | 0.0000 | 0.0001 | weak |
| 3.223 | 1 | V3 (S p 89%) | C1 (Cr d 86% and F p 10%) | 0.0000, 0.0003, 0.0005 | 0.0000 | 0.0003 | 0.0004 | forbidden |
| 3.254 | 2 | V1 (S p 89%) | C1 (S p 69% and S s 19%) | 0.0619, 0.0039, 0.0463 | 0.0529 | 0.0033 | 0.0395 | allowed |
| 3.259 | 1 | V1 (S p 88%) | C3 (S p 41%, Cr d 35% and S s 11%) | 0.0512, 0.0038, 0.0491 | 0.0438 | 0.0032 | 0.0420 | weak |
| 3.338 | 1 | V1 (S p 88%) | C4 (Cr d 77% and F p 13%) | 0.0066, 0.0001, 0.0006 | 0.0057 | 0.0001 | 0.0006 | weak |
| 3.370 | 1 | V2 (S p 87% and F p 10%) | C2 (Cr d 82% and F p 12%) | 0.0308, 0.0001, 0.0024 | 0.0273 | 0.0001 | 0.0021 | weak |
| 3.428 | 1 | V1 (S p 88%) | C5 (Cr d 79% and F p 15%) | 0.0000, 0.0006, 0.0072 | 0.0000 | 0.0005 | 0.0065 | weak |
| 3.477 | 1 | V3 (S p 89%) | C2 (Cr d 82% and F p 12%) | 0.0074, 0.0015, 0.0015 | 0.0067 | 0.0014 | 0.0013 | weak |
| 3.567 | 1 | V4 (S p 79% and F p 14%) | C1 (Cr d 86% and F p 10%) | 0.0000, 0.0010, 0.0001 | 0.0000 | 0.0009 | 0.0001 | forbidden |
| 3.605 | 1 | V1 (S p 88%) | C6 (Cr d 80% and F p 13%) | 0.0008, 0.0046, 0.0003 | 0.0008 | 0.0043 | 0.0003 | weak |

At (0, 0.5, 0.5):

| ΔE (eV) | Spin | From | To | r² along x, y, z (Å²) | f along x | f along y | f along z | Kind |
| --- | --- | --- | --- | --- | --- | --- | --- | --- |
| 2.718 | 1 | V1 (S p 88%) | C1 (Cr d 86% and F p 10%) | 0.0039, 0.0040, 0.0010 | 0.0027 | 0.0029 | 0.0007 | weak |
| 2.973 | 1 | V1 (S p 88%) | C2 (Cr d 82% and F p 12%) | 0.0123, 0.0001, 0.0001 | 0.0096 | 0.0001 | 0.0001 | weak |
| 3.114 | 1 | V2 (S p 86% and F p 11%) | C1 (Cr d 86% and F p 10%) | 0.0072, 0.0000, 0.0001 | 0.0059 | 0.0000 | 0.0001 | weak |
| 3.223 | 1 | V3 (S p 89%) | C1 (Cr d 86% and F p 10%) | 0.0001, 0.0002, 0.0004 | 0.0001 | 0.0002 | 0.0004 | forbidden |
| 3.255 | 2 | V1 (S p 89%) | C1 (S p 69% and S s 19%) | 0.0617, 0.0042, 0.0440 | 0.0527 | 0.0036 | 0.0376 | allowed |
| 3.270 | 1 | V1 (S p 88%) | C3 (S p 51%, Cr d 23% and S s 14%) | 0.0565, 0.0039, 0.0415 | 0.0485 | 0.0034 | 0.0356 | weak |
| 3.331 | 1 | V1 (S p 88%) | C4 (Cr d 81% and F p 13%) | 0.0007, 0.0004, 0.0000 | 0.0006 | 0.0004 | 0.0000 | forbidden |
| 3.369 | 1 | V2 (S p 86% and F p 11%) | C2 (Cr d 82% and F p 12%) | 0.0346, 0.0002, 0.0021 | 0.0306 | 0.0002 | 0.0018 | weak |
| 3.432 | 1 | V1 (S p 88%) | C5 (Cr d 79% and F p 15%) | 0.0000, 0.0008, 0.0071 | 0.0000 | 0.0007 | 0.0064 | weak |
| 3.478 | 1 | V3 (S p 89%) | C2 (Cr d 82% and F p 12%) | 0.0080, 0.0011, 0.0010 | 0.0073 | 0.0010 | 0.0009 | weak |
| 3.572 | 1 | V4 (S p 81% and F p 13%) | C1 (Cr d 86% and F p 10%) | 0.0000, 0.0007, 0.0002 | 0.0000 | 0.0007 | 0.0002 | forbidden |
| 3.615 | 1 | V1 (S p 88%) | C6 (Cr d 80% and F p 13%) | 0.0008, 0.0010, 0.0006 | 0.0008 | 0.0010 | 0.0006 | forbidden |

At Γ:

| ΔE (eV) | Spin | From | To | r² along x, y, z (Å²) | f along x | f along y | f along z | Kind |
| --- | --- | --- | --- | --- | --- | --- | --- | --- |
| 2.719 | 1 | V1 (S p 88%) | C1 (Cr d 86% and F p 11%) | 0.0020, 0.0023, 0.0021 | 0.0014 | 0.0016 | 0.0015 | weak |
| 2.981 | 1 | V1 (S p 88%) | C2 (Cr d 83% and F p 12%) | 0.0021, 0.0033, 0.0004 | 0.0016 | 0.0026 | 0.0003 | weak |
| 3.118 | 1 | V2 (S p 87% and F p 10%) | C1 (Cr d 86% and F p 11%) | 0.0002, 0.0000, 0.0001 | 0.0001 | 0.0000 | 0.0001 | forbidden |
| 3.213 | 1 | V1 (S p 88%) | C3 (S p 39%, Cr d 36% and S s 11%) | 0.0547, 0.0025, 0.0339 | 0.0461 | 0.0021 | 0.0286 | weak |
| 3.227 | 1 | V3 (S p 89%) | C1 (Cr d 86% and F p 11%) | 0.0003, 0.0005, 0.0004 | 0.0003 | 0.0004 | 0.0004 | forbidden |
| 3.251 | 2 | V1 (S p 89%) | C1 (S p 69% and S s 19%) | 0.0641, 0.0029, 0.0457 | 0.0547 | 0.0024 | 0.0390 | allowed |
| 3.355 | 1 | V1 (S p 88%) | C4 (Cr d 79% and F p 13%) | 0.0151, 0.0004, 0.0110 | 0.0133 | 0.0003 | 0.0097 | weak |
| 3.380 | 1 | V2 (S p 87% and F p 10%) | C2 (Cr d 83% and F p 12%) | 0.0049, 0.0048, 0.0001 | 0.0044 | 0.0042 | 0.0001 | weak |
| 3.436 | 1 | V1 (S p 88%) | C5 (Cr d 75% and F p 15%) | 0.0007, 0.0013, 0.0038 | 0.0006 | 0.0012 | 0.0034 | weak |
| 3.488 | 1 | V3 (S p 89%) | C2 (Cr d 83% and F p 12%) | 0.0005, 0.0041, 0.0001 | 0.0004 | 0.0037 | 0.0001 | weak |
| 3.571 | 1 | V4 (S p 79% and F p 14%) | C1 (Cr d 86% and F p 11%) | 0.0005, 0.0006, 0.0005 | 0.0005 | 0.0006 | 0.0005 | forbidden |
| 3.607 | 1 | V1 (S p 88%) | C6 (Cr d 80% and F p 13%) | 0.0021, 0.0000, 0.0015 | 0.0020 | 0.0000 | 0.0014 | weak |

The lowest transition, at (0, 0.5, 0), goes from S p 88% to Cr d 86% and F p 10%. It is weak, with f = 0.003 along x. The lowest allowed one at the points listed lies 0.535 eV higher, at Γ.

#### The spectrum

These are rows of VASP's imaginary part, every 0.1 eV and then every 0.5, on the 3×2×2 mesh, from just under the gap, before any shift.

```
  frequency dependent IMAGINARY DIELECTRIC FUNCTION (independent particle, no local field effects) density-density
     E(ev)      X         Y         Z
    2.500000    0.000035    0.000037    0.000014
    2.600000    0.001057    0.001185    0.000456
    2.700000    0.005160    0.007098    0.002477
    2.800000    0.006245    0.010806    0.003214
    2.900000    0.013530    0.014315    0.003971
    3.000000    0.032991    0.027485    0.010835
    3.100000    0.142997    0.026177    0.056101
    3.200000    0.422531    0.051505    0.183649
    3.300000    0.392470    0.048269    0.137604
    3.400000    1.236033    0.103017    0.129614
    3.500000    1.928954    0.122721    0.153043
    3.600000    2.057806    0.083195    0.074784
    3.700000    2.147882    0.228417    0.187030
    3.800000    1.282181    0.346928    0.341815
    3.900000    0.796346    0.321649    0.391000
    4.000000    0.601340    0.134041    0.328764
    4.100000    1.311531    0.208847    0.621333
    4.200000    1.793389    0.220656    0.811415
    4.300000    1.375127    0.179790    1.210209
    4.400000    0.795804    0.227989    1.126690
    4.500000    1.300626    0.332963    0.774034
    4.600000    1.596259    0.386638    0.590308
    4.700000    1.565053    0.376270    0.564867
    4.800000    1.544161    0.422779    0.786605
    4.900000    1.667875    0.487809    0.915272
    5.000000    1.607486    0.584533    1.190442
    5.100000    1.035452    0.685060    1.368399
    5.200000    0.967421    0.637649    1.230785
    5.300000    0.784501    0.500442    1.043578
    5.400000    0.577534    0.495384    0.743109
    5.500000    0.563679    0.521497    0.759001
    5.600000    0.528350    0.415692    1.304052
    5.700000    0.405372    0.418365    1.491117
    5.800000    0.379429    0.618155    1.308146
    5.900000    0.273360    0.756600    1.173283
    6.000000    0.241161    0.728044    1.086134
    6.100000    0.270395    0.815371    0.882959
    6.200000    0.297473    0.699443    0.825384
    6.300000    0.312129    0.674712    0.918711
    6.400000    0.392948    0.721565    1.058796
    6.500000    0.535120    0.717702    1.097965
    6.600000    0.757667    0.756161    1.101153
    6.700000    0.905431    0.854480    1.062209
    6.800000    0.978753    0.913023    1.064641
    6.900000    1.154565    1.024278    1.146160
    7.000000    1.388535    1.069007    1.339649
    7.100000    1.536647    1.103077    1.645468
    7.200000    1.743467    1.298838    2.013176
    7.300000    1.816522    1.411227    2.140023
    7.400000    1.854118    1.543854    2.157250
    7.500000    1.972613    1.839685    2.390403
    7.600000    2.174084    2.094440    2.570262
    7.700000    2.564866    2.436131    2.752026
    7.800000    3.081629    2.842511    2.855582
    7.900000    3.458519    2.918881    2.778058
    8.000000    3.231632    2.862380    2.617499
    8.100000    3.095389    2.827140    2.765204
    8.200000    3.205447    2.839025    2.932055
    8.300000    3.166072    2.770798    2.991358
    8.400000    2.913013    2.802043    2.956131
    8.500000    2.935251    2.969388    2.865097
    8.600000    2.947425    3.029993    2.784590
    8.700000    2.717352    2.899892    2.856437
    8.800000    2.479729    2.902874    3.050897
    8.900000    2.423764    2.737500    2.971771
    9.000000    2.541190    2.490682    2.681167
    9.100000    2.805710    2.306095    2.569060
    9.200000    2.927170    2.286869    2.500852
    9.300000    2.862735    2.278366    2.592249
    9.400000    2.821738    2.302639    2.677417
    9.500000    2.864727    2.348638    2.731692
    9.600000    2.982882    2.326321    3.111460
    9.700000    3.047915    2.328793    3.368828
    9.800000    2.960696    2.538499    3.326675
    9.900000    2.999087    2.684754    3.491108
   10.000000    3.128824    2.755924    3.365741
   10.100000    3.198788    2.827213    3.153508
   10.200000    3.182638    2.835147    3.270056
   10.300000    3.191916    3.041457    3.531680
   10.400000    3.052116    3.150728    3.370310
   10.500000    2.835866    3.073334    3.112451
   10.600000    2.826060    2.872543    2.655962
   10.700000    2.872719    2.796154    2.498627
   10.800000    2.788381    2.945360    2.512696
   10.900000    2.580004    2.858343    2.414314
   11.000000    2.453715    2.735434    2.444493
   11.100000    2.335117    2.691807    2.406578
   11.200000    2.265388    2.571101    2.260362
   11.300000    2.236694    2.488060    2.267816
   11.400000    2.118842    2.502393    2.193847
   11.500000    2.016266    2.536162    2.053473
   11.600000    1.943350    2.343368    1.928233
   11.700000    1.924353    2.163444    1.838445
   11.800000    1.896442    2.166459    1.797220
   11.900000    1.809214    2.047473    1.805875
   12.000000    1.770660    1.934398    1.733507
   12.100000    1.654307    1.981290    1.669568
   12.200000    1.554207    2.040551    1.612474
   12.300000    1.524060    2.038674    1.559290
   12.400000    1.509953    1.889656    1.490152
   12.500000    1.470176    1.810444    1.481538
   12.600000    1.426612    1.755826    1.454238
   12.700000    1.386710    1.668925    1.406181
   13.000000    1.238473    1.465685    1.304538
   13.500000    1.088271    1.078130    1.051264
   14.000000    0.875289    0.902551    0.836157
   14.500000    0.722855    0.750165    0.772790
   15.000000    0.664050    0.640549    0.628447
   15.500000    0.611253    0.619468    0.632530
   16.000000    0.620518    0.640291    0.615768
   16.500000    0.639386    0.633455    0.616491
   17.000000    0.656240    0.646446    0.613670
   17.500000    0.667072    0.658755    0.622438
   18.000000    0.664881    0.663616    0.660963
   18.500000    0.665980    0.690921    0.671415
   19.000000    0.695507    0.731560    0.720336
   19.500000    0.722688    0.757281    0.730722
   20.000000    0.746300    0.762352    0.741346
   20.500000    0.763478    0.750895    0.756661
   21.000000    0.768005    0.786164    0.795249
   21.500000    0.779056    0.782047    0.775560
   22.000000    0.764650    0.772661    0.753982
   22.500000    0.755773    0.779999    0.768123
   23.000000    0.768064    0.759457    0.746625
   23.500000    0.738161    0.716457    0.711107
```

Every transition under 30 eV was moved up by the 0.643 eV that brings the gap to HSE06's, with its dipole kept, and ε₁ was found again. That takes the mean static permittivity from 2.78 to 2.66, with principal values from 2.48 to 2.80.

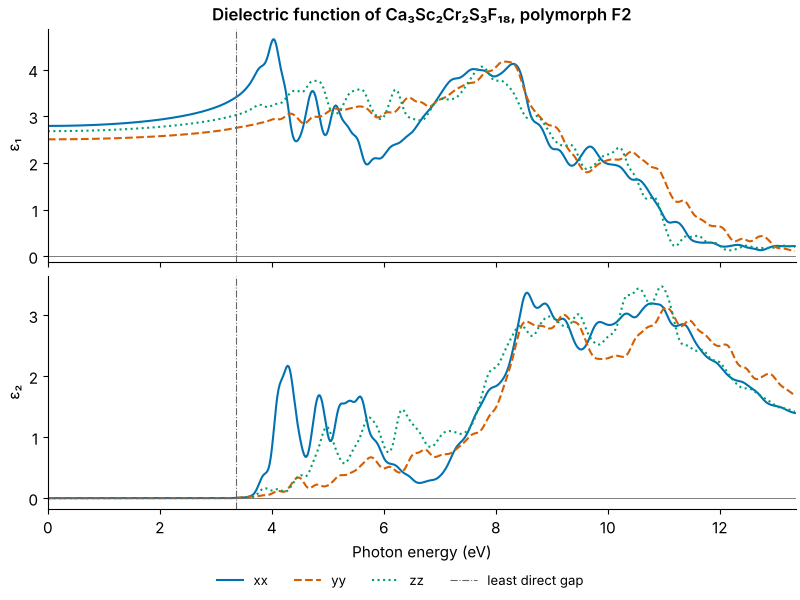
Ordering F2-1 (P1). The real (top) and imaginary (bottom) diagonal parts of the dielectric tensor from independent transitions in r²SCAN+rVV10+U, moved up by 0.64 eV to HSE06's gap, smoothed by 0.05 eV.

The table gives the tensor that results, in the axes above, each value as a mean over 0.02 eV. The complex index is n + ik = √ε, the absorption coefficient is α = 4πk/λ, and the reflectance face on is |(√ε − 1)/(√ε + 1)|². In the table n, k and α are those of the mean of the tensor's diagonal, and R is the mean over its three principal polarisations.

| Energy (eV) | ε₁ xx | ε₁ yy | ε₁ zz | ε₁ xy | ε₁ xz | ε₁ yz | ε₂ xx | ε₂ yy | ε₂ zz | ε₂ xy | ε₂ xz | ε₂ yz | n | k | α (1/µm) | R (%) |
| --- | --- | --- | --- | --- | --- | --- | --- | --- | --- | --- | --- | --- | --- | --- | --- | --- |
| 0.0 | 2.79 | 2.51 | 2.68 | -0.01 | 0.03 | -0.07 | 0.00 | 0.00 | 0.00 | 0.00 | 0.00 | 0.00 | 1.631 | 0.000 | 0.00 | 5.8 |
| 0.5 | 2.80 | 2.51 | 2.69 | -0.01 | 0.03 | -0.07 | 0.00 | 0.00 | 0.00 | 0.00 | 0.00 | 0.00 | 1.633 | 0.000 | 0.00 | 5.8 |
| 1.0 | 2.82 | 2.52 | 2.70 | -0.01 | 0.03 | -0.07 | 0.00 | 0.00 | 0.00 | 0.00 | 0.00 | 0.00 | 1.638 | 0.000 | 0.00 | 5.8 |
| 1.5 | 2.87 | 2.54 | 2.73 | -0.01 | 0.03 | -0.08 | 0.00 | 0.00 | 0.00 | 0.00 | 0.00 | 0.00 | 1.647 | 0.000 | 0.00 | 6.0 |
| 2.0 | 2.93 | 2.57 | 2.77 | -0.01 | 0.03 | -0.08 | 0.00 | 0.00 | 0.00 | 0.00 | 0.00 | 0.00 | 1.661 | 0.000 | 0.00 | 6.2 |
| 2.4 | 3.01 | 2.61 | 2.82 | -0.01 | 0.03 | -0.09 | 0.00 | 0.00 | 0.00 | 0.00 | 0.00 | 0.00 | 1.677 | 0.000 | 0.00 | 6.4 |
| 2.5 | 3.03 | 2.62 | 2.84 | -0.01 | 0.03 | -0.09 | 0.00 | 0.00 | 0.00 | 0.00 | 0.00 | 0.00 | 1.682 | 0.000 | 0.00 | 6.5 |
| 2.6 | 3.05 | 2.63 | 2.85 | -0.01 | 0.03 | -0.09 | 0.00 | 0.00 | 0.00 | 0.00 | 0.00 | 0.00 | 1.687 | 0.000 | 0.00 | 6.5 |
| 2.7 | 3.08 | 2.64 | 2.87 | -0.01 | 0.03 | -0.09 | 0.00 | 0.00 | 0.00 | 0.00 | 0.00 | 0.00 | 1.692 | 0.000 | 0.00 | 6.6 |
| 2.8 | 3.12 | 2.65 | 2.89 | -0.02 | 0.03 | -0.09 | 0.00 | 0.00 | 0.00 | 0.00 | 0.00 | 0.00 | 1.699 | 0.000 | 0.00 | 6.7 |
| 2.9 | 3.15 | 2.67 | 2.91 | -0.02 | 0.03 | -0.10 | 0.00 | 0.00 | 0.00 | 0.00 | 0.00 | 0.00 | 1.705 | 0.000 | 0.00 | 6.8 |
| 3.0 | 3.19 | 2.68 | 2.93 | -0.02 | 0.03 | -0.10 | 0.00 | 0.00 | 0.00 | 0.00 | 0.00 | 0.00 | 1.713 | 0.000 | 0.00 | 6.9 |
| 3.1 | 3.24 | 2.70 | 2.95 | -0.02 | 0.03 | -0.10 | 0.00 | 0.00 | 0.00 | 0.00 | 0.00 | 0.00 | 1.721 | 0.000 | 0.00 | 7.0 |
| 3.2 | 3.30 | 2.72 | 2.98 | -0.02 | 0.03 | -0.11 | 0.00 | 0.00 | 0.00 | 0.00 | 0.00 | 0.00 | 1.731 | 0.000 | 0.00 | 7.2 |
| 3.3 | 3.36 | 2.74 | 3.01 | -0.01 | 0.03 | -0.11 | 0.00 | 0.00 | 0.00 | 0.00 | 0.00 | 0.00 | 1.742 | 0.000 | 0.00 | 7.3 |
| 3.4 | 3.44 | 2.76 | 3.04 | -0.02 | 0.03 | -0.11 | 0.01 | 0.01 | 0.00 | 0.01 | 0.00 | -0.01 | 1.755 | 0.002 | 0.07 | 7.5 |
| 3.5 | 3.54 | 2.78 | 3.08 | -0.02 | 0.03 | -0.12 | 0.01 | 0.01 | 0.00 | 0.01 | 0.00 | 0.00 | 1.770 | 0.002 | 0.08 | 7.7 |
| 3.6 | 3.68 | 2.81 | 3.13 | -0.02 | 0.02 | -0.12 | 0.03 | 0.02 | 0.01 | 0.02 | -0.01 | -0.01 | 1.790 | 0.005 | 0.19 | 8.0 |
| 3.7 | 3.89 | 2.83 | 3.21 | -0.03 | 0.01 | -0.13 | 0.07 | 0.02 | 0.03 | 0.02 | -0.02 | -0.01 | 1.818 | 0.011 | 0.41 | 8.4 |
| 3.8 | 4.09 | 2.86 | 3.27 | -0.06 | 0.04 | -0.14 | 0.32 | 0.04 | 0.13 | 0.06 | -0.04 | -0.03 | 1.846 | 0.045 | 1.71 | 8.8 |
| 3.9 | 4.11 | 2.88 | 3.18 | -0.14 | 0.02 | -0.10 | 0.41 | 0.05 | 0.18 | 0.02 | 0.04 | -0.04 | 1.842 | 0.057 | 2.27 | 8.8 |
| 4.0 | 4.71 | 2.94 | 3.23 | -0.19 | -0.16 | -0.08 | 0.66 | 0.07 | 0.10 | -0.08 | -0.08 | 0.01 | 1.906 | 0.072 | 2.93 | 9.6 |
| 4.1 | 4.47 | 2.94 | 3.27 | -0.06 | 0.04 | -0.14 | 1.86 | 0.13 | 0.17 | -0.27 | -0.42 | 0.08 | 1.897 | 0.190 | 7.90 | 10.2 |
| 4.2 | 3.82 | 2.95 | 3.29 | 0.17 | 0.42 | -0.23 | 1.91 | 0.09 | 0.10 | -0.16 | -0.23 | 0.04 | 1.841 | 0.189 | 8.06 | 9.5 |
| 4.3 | 3.14 | 3.07 | 3.48 | 0.19 | 0.45 | -0.26 | 2.35 | 0.15 | 0.13 | 0.04 | 0.02 | -0.01 | 1.813 | 0.242 | 10.53 | 9.9 |
| 4.4 | 2.38 | 3.04 | 3.56 | -0.02 | 0.35 | -0.31 | 1.58 | 0.31 | 0.27 | 0.15 | 0.24 | -0.07 | 1.743 | 0.207 | 9.21 | 8.5 |
| 4.5 | 2.53 | 2.90 | 3.52 | -0.08 | 0.15 | -0.24 | 1.00 | 0.37 | 0.41 | -0.02 | 0.28 | -0.24 | 1.736 | 0.170 | 7.77 | 7.7 |
| 4.6 | 2.96 | 2.82 | 3.55 | 0.02 | 0.07 | -0.09 | 0.57 | 0.20 | 0.31 | -0.02 | 0.15 | -0.15 | 1.766 | 0.101 | 4.73 | 7.8 |
| 4.7 | 3.63 | 2.99 | 3.78 | 0.00 | 0.17 | -0.16 | 0.95 | 0.15 | 0.51 | 0.04 | 0.12 | -0.09 | 1.867 | 0.143 | 6.83 | 9.4 |
| 4.8 | 3.40 | 2.99 | 3.76 | -0.06 | 0.26 | -0.19 | 1.70 | 0.24 | 0.71 | 0.05 | 0.31 | -0.12 | 1.855 | 0.239 | 11.61 | 9.8 |
| 4.9 | 2.63 | 3.00 | 3.72 | -0.07 | -0.08 | -0.18 | 1.66 | 0.18 | 1.04 | 0.00 | 0.50 | -0.19 | 1.787 | 0.269 | 13.38 | 9.4 |
| 5.0 | 2.58 | 3.10 | 3.28 | -0.13 | -0.23 | -0.13 | 0.96 | 0.21 | 1.24 | 0.03 | 0.13 | -0.19 | 1.743 | 0.229 | 11.62 | 8.2 |
| 5.1 | 3.28 | 3.17 | 3.00 | -0.23 | 0.03 | -0.13 | 0.95 | 0.27 | 0.89 | -0.17 | 0.16 | -0.21 | 1.786 | 0.197 | 10.19 | 8.5 |
| 5.2 | 3.12 | 3.15 | 3.08 | 0.12 | -0.22 | -0.02 | 1.62 | 0.39 | 0.68 | -0.36 | 0.35 | -0.24 | 1.783 | 0.252 | 13.26 | 9.2 |
| 5.3 | 2.86 | 3.13 | 3.31 | 0.35 | -0.37 | 0.02 | 1.50 | 0.36 | 0.52 | 0.04 | 0.05 | -0.10 | 1.775 | 0.224 | 12.03 | 8.6 |
| 5.4 | 2.68 | 3.17 | 3.54 | 0.00 | -0.23 | -0.07 | 1.65 | 0.42 | 0.71 | 0.35 | -0.11 | -0.05 | 1.788 | 0.259 | 14.16 | 9.2 |
| 5.5 | 2.61 | 3.20 | 3.55 | -0.40 | -0.15 | -0.11 | 1.53 | 0.45 | 0.87 | 0.06 | -0.18 | -0.11 | 1.786 | 0.265 | 14.78 | 9.1 |
| 5.6 | 2.23 | 3.22 | 3.61 | -0.17 | 0.00 | -0.07 | 1.77 | 0.55 | 1.04 | -0.36 | -0.25 | -0.10 | 1.767 | 0.316 | 17.96 | 9.4 |
| 5.7 | 1.89 | 3.18 | 3.42 | 0.13 | 0.23 | -0.11 | 1.21 | 0.64 | 1.36 | -0.26 | -0.19 | -0.04 | 1.711 | 0.312 | 18.05 | 8.5 |
| 5.8 | 2.12 | 3.03 | 3.11 | 0.21 | 0.31 | -0.22 | 0.97 | 0.69 | 1.28 | -0.09 | 0.10 | -0.09 | 1.684 | 0.290 | 17.06 | 7.7 |
| 5.9 | 2.08 | 2.95 | 2.95 | 0.14 | 0.08 | -0.16 | 0.90 | 0.56 | 1.16 | 0.08 | 0.28 | -0.22 | 1.653 | 0.265 | 15.83 | 7.0 |
| 6.0 | 2.14 | 3.06 | 2.95 | 0.01 | -0.08 | -0.11 | 0.63 | 0.46 | 0.84 | 0.07 | 0.20 | -0.12 | 1.660 | 0.194 | 11.78 | 6.7 |
| 6.1 | 2.33 | 3.09 | 3.28 | 0.01 | -0.14 | -0.24 | 0.56 | 0.54 | 0.71 | 0.01 | 0.09 | -0.14 | 1.712 | 0.176 | 10.89 | 7.3 |
| 6.2 | 2.40 | 3.08 | 3.66 | 0.01 | -0.11 | -0.30 | 0.56 | 0.45 | 1.00 | 0.08 | -0.02 | -0.29 | 1.756 | 0.190 | 11.96 | 7.9 |
| 6.3 | 2.44 | 3.22 | 3.36 | -0.14 | 0.00 | -0.17 | 0.46 | 0.40 | 1.53 | 0.04 | -0.06 | -0.46 | 1.749 | 0.228 | 14.58 | 8.3 |
| 6.4 | 2.57 | 3.40 | 3.01 | -0.12 | 0.09 | -0.04 | 0.39 | 0.50 | 1.37 | -0.13 | 0.03 | -0.45 | 1.744 | 0.216 | 13.99 | 8.2 |
| 6.5 | 2.64 | 3.39 | 2.94 | 0.03 | 0.02 | 0.11 | 0.32 | 0.73 | 1.23 | -0.16 | 0.15 | -0.49 | 1.743 | 0.218 | 14.37 | 8.2 |
| 6.6 | 2.81 | 3.30 | 2.93 | 0.10 | -0.10 | 0.30 | 0.24 | 0.73 | 1.14 | -0.08 | 0.10 | -0.33 | 1.748 | 0.201 | 13.45 | 8.2 |
| 6.7 | 2.99 | 3.31 | 2.89 | 0.08 | -0.10 | 0.26 | 0.25 | 0.81 | 0.98 | -0.03 | 0.02 | -0.09 | 1.761 | 0.193 | 13.12 | 8.2 |
| 6.8 | 3.12 | 3.18 | 3.07 | 0.08 | -0.06 | 0.08 | 0.29 | 0.77 | 0.83 | -0.02 | 0.00 | -0.05 | 1.776 | 0.177 | 12.21 | 8.3 |
| 6.9 | 3.27 | 3.28 | 3.28 | 0.09 | -0.05 | 0.02 | 0.30 | 0.66 | 0.85 | 0.01 | -0.01 | -0.14 | 1.817 | 0.166 | 11.58 | 8.8 |
| 7.0 | 3.46 | 3.37 | 3.39 | 0.08 | -0.02 | 0.08 | 0.35 | 0.71 | 1.01 | 0.05 | -0.01 | -0.18 | 1.854 | 0.186 | 13.21 | 9.4 |
| 7.1 | 3.64 | 3.40 | 3.36 | 0.06 | -0.02 | 0.13 | 0.47 | 0.72 | 1.10 | 0.09 | 0.04 | -0.17 | 1.873 | 0.203 | 14.63 | 9.8 |
| 7.2 | 3.79 | 3.50 | 3.36 | -0.01 | -0.09 | 0.19 | 0.66 | 0.73 | 1.10 | 0.12 | 0.03 | -0.12 | 1.897 | 0.219 | 15.99 | 10.2 |
| 7.3 | 3.81 | 3.59 | 3.40 | -0.06 | -0.09 | 0.19 | 0.86 | 0.81 | 1.07 | 0.08 | -0.04 | 0.02 | 1.912 | 0.239 | 17.71 | 10.4 |
| 7.4 | 3.84 | 3.64 | 3.53 | -0.06 | -0.07 | 0.06 | 0.94 | 0.88 | 1.04 | 0.06 | -0.07 | 0.09 | 1.932 | 0.247 | 18.50 | 10.7 |
| 7.5 | 3.97 | 3.71 | 3.71 | -0.10 | -0.03 | -0.04 | 1.07 | 0.98 | 1.11 | 0.06 | -0.14 | 0.08 | 1.967 | 0.267 | 20.32 | 11.3 |
| 7.6 | 4.03 | 3.71 | 3.90 | -0.12 | 0.08 | -0.13 | 1.30 | 1.07 | 1.24 | 0.02 | -0.14 | 0.03 | 1.993 | 0.302 | 23.27 | 11.9 |
| 7.7 | 3.98 | 3.79 | 4.06 | -0.15 | 0.13 | -0.18 | 1.48 | 1.07 | 1.51 | 0.00 | -0.05 | -0.08 | 2.014 | 0.335 | 26.16 | 12.4 |
| 7.8 | 4.00 | 3.95 | 4.07 | -0.18 | 0.14 | -0.16 | 1.65 | 1.20 | 1.86 | -0.11 | 0.01 | -0.19 | 2.038 | 0.385 | 30.46 | 13.1 |
| 7.9 | 3.88 | 3.96 | 3.85 | -0.03 | 0.08 | -0.05 | 1.82 | 1.39 | 2.12 | -0.17 | 0.07 | -0.27 | 2.023 | 0.439 | 35.13 | 13.3 |
| 8.0 | 3.85 | 4.05 | 3.74 | 0.02 | 0.04 | 0.05 | 1.83 | 1.46 | 2.12 | -0.04 | 0.02 | -0.20 | 2.019 | 0.446 | 36.16 | 13.4 |
| 8.1 | 3.92 | 4.18 | 3.79 | -0.09 | 0.11 | 0.03 | 1.92 | 1.71 | 2.29 | -0.01 | 0.01 | -0.15 | 2.048 | 0.482 | 39.53 | 14.0 |
| 8.2 | 4.04 | 4.17 | 3.68 | -0.13 | 0.13 | 0.03 | 2.06 | 1.99 | 2.50 | -0.08 | 0.11 | -0.13 | 2.060 | 0.530 | 44.03 | 14.6 |
| 8.3 | 4.15 | 4.16 | 3.55 | -0.12 | 0.08 | -0.05 | 2.40 | 2.28 | 2.68 | -0.11 | 0.18 | -0.08 | 2.074 | 0.592 | 49.76 | 15.4 |
| 8.4 | 4.09 | 4.00 | 3.30 | -0.19 | -0.03 | -0.13 | 2.85 | 2.69 | 2.84 | -0.19 | 0.22 | -0.22 | 2.063 | 0.677 | 57.64 | 16.1 |
| 8.5 | 3.70 | 3.59 | 3.04 | -0.11 | -0.11 | 0.00 | 3.35 | 2.92 | 2.82 | -0.42 | 0.14 | -0.33 | 2.003 | 0.756 | 65.17 | 16.4 |
| 8.6 | 3.05 | 3.27 | 2.91 | 0.19 | -0.10 | 0.11 | 3.37 | 2.89 | 2.67 | -0.43 | 0.08 | -0.28 | 1.918 | 0.776 | 67.66 | 15.9 |
| 8.7 | 2.86 | 3.10 | 3.03 | 0.31 | -0.09 | 0.11 | 3.10 | 2.83 | 2.67 | -0.26 | 0.05 | -0.24 | 1.890 | 0.758 | 66.82 | 15.4 |
| 8.8 | 2.81 | 2.98 | 2.96 | 0.36 | -0.09 | 0.16 | 3.15 | 2.84 | 2.88 | -0.11 | 0.06 | -0.24 | 1.880 | 0.786 | 70.10 | 15.8 |
| 8.9 | 2.53 | 2.83 | 2.77 | 0.31 | -0.11 | 0.21 | 3.23 | 2.80 | 2.97 | 0.06 | 0.05 | -0.18 | 1.838 | 0.816 | 73.65 | 15.8 |
| 9.0 | 2.27 | 2.80 | 2.56 | 0.21 | -0.15 | 0.22 | 3.01 | 2.77 | 2.99 | 0.12 | 0.03 | -0.12 | 1.792 | 0.816 | 74.42 | 15.4 |
| 9.1 | 2.32 | 2.77 | 2.42 | 0.11 | -0.17 | 0.21 | 2.90 | 2.90 | 2.90 | 0.14 | -0.04 | -0.05 | 1.779 | 0.814 | 75.09 | 15.2 |
| 9.2 | 2.20 | 2.53 | 2.36 | 0.05 | -0.15 | 0.16 | 2.97 | 3.04 | 2.83 | 0.11 | -0.13 | 0.00 | 1.752 | 0.841 | 78.44 | 15.4 |
| 9.3 | 1.95 | 2.26 | 2.39 | 0.00 | -0.06 | 0.12 | 2.84 | 2.95 | 2.79 | 0.10 | -0.18 | 0.02 | 1.704 | 0.838 | 79.02 | 15.0 |
| 9.4 | 1.94 | 2.18 | 2.37 | -0.06 | 0.04 | 0.05 | 2.56 | 2.89 | 2.98 | 0.05 | -0.17 | 0.05 | 1.689 | 0.831 | 79.22 | 14.7 |
| 9.5 | 2.11 | 1.93 | 2.05 | -0.05 | 0.10 | -0.05 | 2.42 | 2.84 | 3.05 | -0.01 | -0.10 | 0.01 | 1.653 | 0.838 | 80.71 | 14.6 |
| 9.6 | 2.30 | 1.79 | 1.84 | -0.06 | 0.08 | -0.06 | 2.47 | 2.60 | 2.80 | -0.06 | -0.03 | -0.09 | 1.622 | 0.808 | 78.65 | 13.9 |
| 9.7 | 2.38 | 1.82 | 1.91 | 0.00 | 0.06 | -0.04 | 2.69 | 2.37 | 2.61 | -0.14 | -0.03 | -0.10 | 1.628 | 0.784 | 77.13 | 13.5 |
| 9.8 | 2.22 | 1.96 | 1.99 | 0.09 | 0.07 | -0.09 | 2.89 | 2.28 | 2.51 | -0.13 | -0.04 | -0.13 | 1.635 | 0.784 | 77.87 | 13.4 |
| 9.9 | 2.04 | 2.01 | 2.15 | 0.12 | 0.14 | -0.09 | 2.89 | 2.28 | 2.54 | -0.06 | -0.04 | -0.22 | 1.637 | 0.785 | 78.74 | 13.5 |
| 10.0 | 1.98 | 2.07 | 2.18 | 0.12 | 0.17 | -0.06 | 2.84 | 2.29 | 2.66 | -0.04 | 0.08 | -0.29 | 1.643 | 0.791 | 80.12 | 13.6 |
| 10.1 | 1.96 | 2.08 | 2.22 | 0.14 | 0.06 | -0.02 | 2.85 | 2.33 | 2.70 | 0.01 | 0.14 | -0.39 | 1.650 | 0.796 | 81.50 | 13.8 |
| 10.2 | 1.94 | 2.06 | 2.38 | 0.06 | 0.01 | 0.16 | 2.92 | 2.34 | 2.90 | 0.06 | 0.11 | -0.48 | 1.670 | 0.814 | 84.18 | 14.3 |
| 10.3 | 1.82 | 2.13 | 2.16 | 0.01 | -0.03 | 0.38 | 3.04 | 2.31 | 3.35 | -0.01 | 0.11 | -0.40 | 1.671 | 0.867 | 90.56 | 15.4 |
| 10.4 | 1.64 | 2.26 | 1.84 | 0.06 | -0.09 | 0.42 | 3.01 | 2.43 | 3.31 | -0.09 | 0.03 | -0.18 | 1.644 | 0.887 | 93.49 | 15.7 |
| 10.5 | 1.65 | 2.19 | 1.72 | 0.18 | -0.01 | 0.34 | 2.94 | 2.65 | 3.42 | -0.03 | -0.04 | -0.12 | 1.641 | 0.916 | 97.50 | 16.2 |
| 10.6 | 1.62 | 2.08 | 1.37 | 0.12 | 0.03 | 0.37 | 3.08 | 2.71 | 3.45 | 0.12 | -0.02 | -0.08 | 1.614 | 0.955 | 102.56 | 16.9 |
| 10.7 | 1.46 | 1.99 | 1.19 | -0.05 | 0.08 | 0.34 | 3.18 | 2.82 | 3.22 | 0.07 | -0.02 | 0.04 | 1.579 | 0.973 | 105.51 | 17.1 |
| 10.8 | 1.25 | 1.89 | 1.29 | 0.00 | 0.13 | 0.20 | 3.20 | 2.82 | 3.16 | -0.08 | 0.08 | 0.08 | 1.561 | 0.980 | 107.29 | 17.1 |
| 10.9 | 1.09 | 1.89 | 1.18 | 0.05 | 0.05 | 0.13 | 3.18 | 2.94 | 3.47 | -0.09 | 0.17 | -0.01 | 1.561 | 1.024 | 113.12 | 18.1 |
| 11.0 | 0.84 | 1.67 | 0.70 | 0.14 | -0.03 | 0.12 | 3.14 | 3.14 | 3.47 | -0.16 | 0.16 | -0.11 | 1.499 | 1.085 | 120.92 | 19.5 |
| 11.1 | 0.70 | 1.37 | 0.37 | 0.31 | -0.07 | 0.28 | 2.90 | 3.12 | 3.25 | -0.06 | 0.12 | -0.19 | 1.416 | 1.091 | 122.79 | 19.8 |
| 11.2 | 0.75 | 1.16 | 0.16 | 0.27 | -0.09 | 0.38 | 2.81 | 2.96 | 2.84 | 0.17 | 0.13 | -0.02 | 1.350 | 1.063 | 120.66 | 19.5 |
| 11.3 | 0.70 | 1.18 | 0.34 | 0.10 | -0.18 | 0.27 | 2.85 | 2.78 | 2.51 | 0.16 | 0.10 | 0.05 | 1.333 | 1.018 | 116.64 | 18.1 |
| 11.4 | 0.50 | 1.19 | 0.45 | 0.14 | -0.21 | 0.25 | 2.86 | 2.90 | 2.52 | 0.10 | -0.02 | 0.01 | 1.335 | 1.034 | 119.52 | 18.6 |
| 11.5 | 0.33 | 0.95 | 0.40 | 0.16 | -0.13 | 0.32 | 2.66 | 2.92 | 2.45 | 0.21 | -0.12 | -0.01 | 1.284 | 1.044 | 121.64 | 19.0 |
| 11.6 | 0.30 | 0.82 | 0.46 | 0.02 | -0.06 | 0.42 | 2.50 | 2.76 | 2.40 | 0.29 | -0.11 | 0.11 | 1.253 | 1.021 | 119.99 | 18.5 |
| 11.7 | 0.29 | 0.78 | 0.37 | -0.14 | -0.02 | 0.31 | 2.38 | 2.71 | 2.46 | 0.20 | -0.14 | 0.33 | 1.234 | 1.021 | 121.02 | 18.5 |
| 11.8 | 0.30 | 0.66 | 0.27 | -0.11 | 0.08 | 0.06 | 2.29 | 2.63 | 2.31 | 0.03 | -0.12 | 0.28 | 1.195 | 1.009 | 120.65 | 18.2 |
| 11.9 | 0.29 | 0.64 | 0.31 | -0.02 | 0.10 | 0.05 | 2.25 | 2.52 | 2.25 | 0.01 | -0.01 | 0.11 | 1.181 | 0.991 | 119.51 | 17.8 |
| 12.0 | 0.21 | 0.65 | 0.22 | 0.00 | 0.05 | 0.11 | 2.18 | 2.49 | 2.25 | 0.03 | 0.03 | 0.08 | 1.160 | 0.993 | 120.75 | 18.1 |
| 12.1 | 0.20 | 0.56 | 0.13 | 0.01 | 0.01 | 0.13 | 2.05 | 2.54 | 2.12 | 0.02 | 0.03 | 0.08 | 1.131 | 0.989 | 121.32 | 18.3 |
| 12.2 | 0.22 | 0.35 | 0.12 | 0.04 | 0.01 | 0.16 | 1.97 | 2.45 | 1.98 | 0.05 | -0.01 | 0.10 | 1.090 | 0.978 | 120.97 | 18.3 |
| 12.3 | 0.25 | 0.31 | 0.15 | 0.00 | 0.05 | 0.15 | 1.93 | 2.21 | 1.87 | 0.08 | -0.01 | 0.14 | 1.062 | 0.943 | 117.59 | 17.5 |
| 12.4 | 0.23 | 0.40 | 0.21 | -0.01 | 0.04 | 0.14 | 1.92 | 2.15 | 1.80 | 0.04 | 0.02 | 0.14 | 1.062 | 0.921 | 115.70 | 16.9 |
| 12.5 | 0.18 | 0.32 | 0.24 | 0.01 | 0.04 | 0.13 | 1.85 | 2.13 | 1.81 | 0.04 | 0.02 | 0.17 | 1.046 | 0.922 | 116.77 | 17.1 |
| 12.6 | 0.17 | 0.33 | 0.18 | 0.00 | 0.07 | 0.09 | 1.78 | 1.96 | 1.77 | 0.06 | 0.04 | 0.17 | 1.020 | 0.900 | 114.98 | 16.7 |
| 12.7 | 0.13 | 0.44 | 0.18 | -0.01 | 0.04 | 0.10 | 1.71 | 1.96 | 1.70 | 0.04 | 0.09 | 0.15 | 1.013 | 0.883 | 113.60 | 16.4 |
| 12.8 | 0.14 | 0.43 | 0.18 | 0.01 | 0.01 | 0.11 | 1.59 | 2.02 | 1.64 | 0.02 | 0.10 | 0.20 | 1.004 | 0.871 | 113.02 | 16.2 |
| 12.9 | 0.20 | 0.31 | 0.18 | 0.03 | -0.03 | 0.05 | 1.53 | 2.06 | 1.58 | 0.05 | 0.10 | 0.25 | 0.992 | 0.869 | 113.62 | 16.1 |
| 13.0 | 0.23 | 0.18 | 0.18 | 0.00 | -0.08 | -0.03 | 1.51 | 1.95 | 1.51 | 0.07 | 0.06 | 0.22 | 0.966 | 0.858 | 113.11 | 16.0 |
| 13.1 | 0.22 | 0.17 | 0.23 | -0.01 | -0.06 | -0.05 | 1.49 | 1.83 | 1.48 | 0.06 | 0.00 | 0.18 | 0.955 | 0.839 | 111.38 | 15.5 |
| 13.2 | 0.21 | 0.15 | 0.22 | 0.00 | -0.01 | -0.06 | 1.44 | 1.79 | 1.47 | 0.05 | 0.01 | 0.16 | 0.942 | 0.831 | 111.22 | 15.5 |
| 13.3 | 0.22 | 0.12 | 0.20 | 0.00 | -0.01 | -0.08 | 1.41 | 1.71 | 1.43 | 0.06 | 0.03 | 0.13 | 0.924 | 0.821 | 110.62 | 15.5 |
| 13.5 | 0.21 | 0.12 | 0.24 | -0.02 | -0.03 | -0.08 | 1.33 | 1.56 | 1.32 | 0.05 | 0.02 | 0.07 | 0.897 | 0.783 | 107.11 | 14.8 |
| 14.0 | 0.28 | 0.08 | 0.20 | -0.01 | -0.03 | -0.01 | 1.16 | 1.24 | 1.15 | 0.04 | 0.00 | -0.02 | 0.831 | 0.710 | 100.81 | 13.8 |
| 14.5 | 0.31 | 0.22 | 0.25 | -0.03 | -0.02 | 0.02 | 0.91 | 0.95 | 0.94 | 0.04 | 0.04 | 0.06 | 0.784 | 0.596 | 87.54 | 11.4 |
| 15.0 | 0.41 | 0.37 | 0.41 | -0.02 | -0.06 | -0.01 | 0.75 | 0.78 | 0.80 | 0.01 | -0.01 | 0.02 | 0.796 | 0.488 | 74.18 | 8.1 |
| 15.5 | 0.55 | 0.50 | 0.50 | -0.04 | 0.00 | -0.04 | 0.70 | 0.65 | 0.65 | 0.01 | -0.02 | 0.01 | 0.825 | 0.403 | 63.36 | 5.6 |
| 16.0 | 0.60 | 0.67 | 0.63 | -0.02 | 0.00 | -0.01 | 0.65 | 0.61 | 0.64 | 0.01 | -0.01 | 0.00 | 0.876 | 0.362 | 58.65 | 4.0 |
| 16.5 | 0.74 | 0.78 | 0.71 | -0.01 | -0.02 | 0.00 | 0.62 | 0.64 | 0.62 | 0.03 | 0.00 | -0.03 | 0.926 | 0.337 | 56.38 | 3.1 |
| 17.0 | 0.82 | 0.81 | 0.80 | 0.00 | -0.01 | 0.01 | 0.64 | 0.65 | 0.61 | 0.00 | 0.01 | -0.02 | 0.958 | 0.330 | 56.92 | 2.8 |
| 17.5 | 0.84 | 0.86 | 0.85 | -0.02 | -0.02 | 0.02 | 0.66 | 0.65 | 0.61 | 0.01 | 0.00 | 0.01 | 0.978 | 0.327 | 57.94 | 2.7 |
| 18.0 | 0.90 | 0.92 | 0.88 | -0.01 | -0.03 | 0.01 | 0.67 | 0.64 | 0.62 | 0.01 | 0.00 | -0.01 | 1.001 | 0.320 | 58.45 | 2.5 |
| 18.5 | 0.90 | 0.91 | 0.93 | -0.04 | -0.02 | 0.01 | 0.67 | 0.68 | 0.66 | 0.00 | -0.01 | 0.01 | 1.011 | 0.331 | 61.99 | 2.6 |
| 19.0 | 0.94 | 0.96 | 0.94 | -0.04 | -0.03 | 0.00 | 0.65 | 0.68 | 0.66 | 0.01 | -0.01 | 0.00 | 1.026 | 0.324 | 62.43 | 2.5 |
| 19.5 | 0.96 | 0.96 | 0.97 | -0.03 | -0.01 | 0.00 | 0.69 | 0.73 | 0.69 | 0.00 | -0.02 | 0.01 | 1.039 | 0.338 | 66.83 | 2.7 |
| 20.0 | 0.95 | 0.96 | 0.95 | -0.05 | -0.01 | 0.00 | 0.71 | 0.76 | 0.70 | -0.04 | 0.00 | -0.01 | 1.038 | 0.349 | 70.83 | 2.9 |
| 20.5 | 0.95 | 0.93 | 0.93 | -0.02 | 0.00 | 0.01 | 0.74 | 0.77 | 0.75 | -0.02 | 0.00 | -0.01 | 1.035 | 0.365 | 75.86 | 3.1 |
| 21.0 | 0.90 | 0.90 | 0.93 | 0.01 | 0.01 | 0.02 | 0.78 | 0.75 | 0.75 | -0.03 | -0.03 | 0.00 | 1.025 | 0.372 | 79.20 | 3.3 |
| 21.5 | 0.89 | 0.90 | 0.91 | 0.01 | -0.01 | 0.01 | 0.77 | 0.79 | 0.79 | -0.04 | -0.02 | 0.01 | 1.022 | 0.384 | 83.63 | 3.5 |
| 22.0 | 0.88 | 0.89 | 0.85 | 0.01 | 0.00 | 0.00 | 0.76 | 0.76 | 0.77 | -0.02 | -0.01 | 0.03 | 1.008 | 0.379 | 84.58 | 3.5 |
| 22.5 | 0.84 | 0.84 | 0.84 | 0.02 | 0.01 | 0.01 | 0.77 | 0.79 | 0.75 | -0.01 | -0.02 | 0.01 | 0.994 | 0.387 | 88.34 | 3.6 |
| 23.0 | 0.82 | 0.83 | 0.83 | 0.01 | 0.01 | 0.01 | 0.74 | 0.78 | 0.75 | 0.01 | 0.00 | 0.01 | 0.987 | 0.384 | 89.51 | 3.6 |
| 23.5 | 0.80 | 0.79 | 0.77 | 0.00 | 0.02 | 0.00 | 0.76 | 0.76 | 0.76 | -0.01 | 0.00 | 0.03 | 0.970 | 0.392 | 93.31 | 3.8 |
| 24.0 | 0.76 | 0.76 | 0.76 | 0.01 | -0.01 | 0.01 | 0.73 | 0.74 | 0.73 | -0.01 | 0.00 | 0.01 | 0.951 | 0.385 | 93.55 | 3.8 |
| 24.5 | 0.74 | 0.74 | 0.73 | 0.01 | 0.00 | 0.00 | 0.72 | 0.73 | 0.70 | 0.00 | 0.00 | 0.00 | 0.939 | 0.381 | 94.64 | 3.8 |

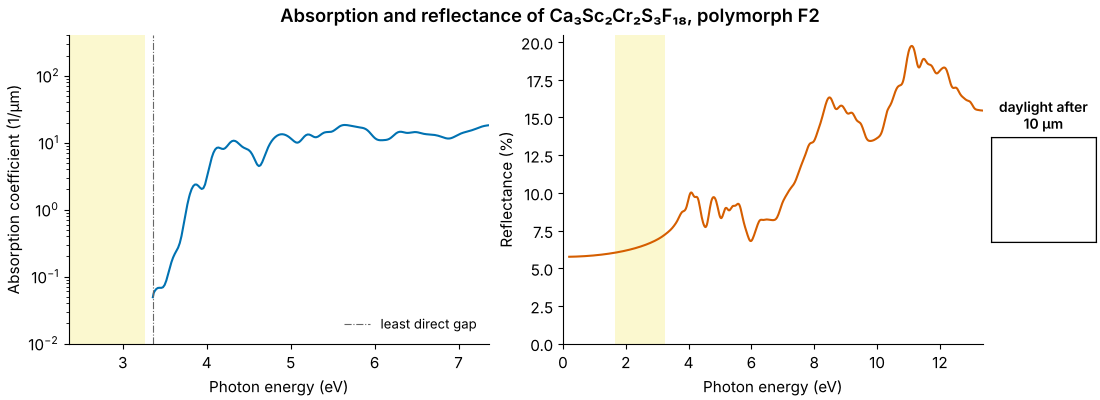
Ordering F2-1 (P1). The absorption coefficient of the mean permittivity (left), and the reflectance face on as a mean over polarisations, smoothed by 0.05 eV (middle), moved up by 0.64 eV to HSE06's gap. Yellow marks the visible range. The square is the colour of daylight after 10 µm of the crystal, with no loss to reflection.

Daylight that has passed 10 µm of the crystal has the CIELAB coordinates L* 100, a* 0, b* 0, which is colourless. With no shift it has L* 100, a* -10, b* 20, which is yellow-green. Daylight and the eye are the CIE's standards, D65 and the observer of 1931. Excitons, which are left out, absorb below the gap, and so could colour it.

These are the most prominent peaks of the mean ε₂ between bands below 13 eV, after smoothing by 0.1 eV. The shares are those of the transitions within 0.25 eV of each, by the shells on which they start and end.

| Energy (eV) | ε₂ | Largest shares |
| --- | --- | --- |
| 4.30 | 0.77 | S p → S p 44%, S p → Cr d 21% and S p → S s 12% |
| 5.64 | 1.05 | S p → Sc d 29%, S p → Cr d 19% and S p → S p 18% |
| 8.88 | 2.96 | F p → Cr d 35%, F p → Sc d 23% and F p → S p 11% |
| 10.96 | 3.18 | F p → Sc d 26%, F p → Ca d 19% and F p → Cr d 10% |

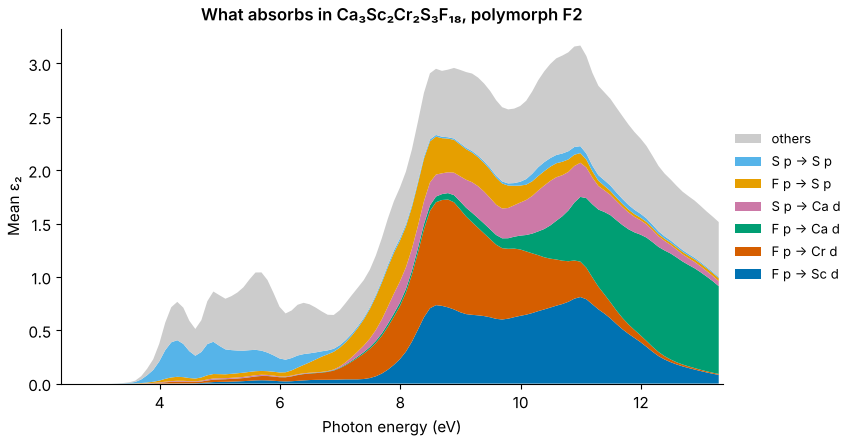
Ordering F2-1 (P1). The mean ε₂, moved up by 0.64 eV to HSE06's gap, smoothed by 0.1 eV and split by the shells on which its transitions start and end. The shares are those at the coarser mesh's points, by the states' weights in the atoms' spheres.

#### Energy loss and films

A fast electron loses energy in proportion to −Im(1/ε), which peaks at a plasmon, where ε₁ passes through zero. A peak at which ε₁ stays far from zero comes from transitions between bands, and the main plasmon can lie above the range shown. Local fields, which are left out, move such peaks, and transitions above 30 eV count here only by their static part.

A free-standing film of thickness d passes the share |(1 − r²) e^(iδ) / (1 − r² e^(2iδ))|² of the light, with r = (√ε − 1)/(√ε + 1) and δ = 2π √ε d/λ. The table gives it in %, for the mean permittivity.

| Wavelength (nm) | 50 nm | 200 nm | 1000 nm |
| --- | --- | --- | --- |
| 193 | 46.0 | 5.1 | 0.0 |
| 248 | 48.6 | 8.5 | 0.0 |
| 355 | 73.2 | 98.3 | 91.5 |
| 405 | 76.7 | 82.4 | 75.7 |
| 486 | 81.1 | 79.3 | 98.6 |
| 589 | 85.4 | 95.7 | 81.8 |
| 656 | 87.6 | 100.0 | 99.2 |
| 1064 | 94.5 | 81.2 | 98.2 |
| 1550 | 97.3 | 80.2 | 97.1 |
| 2500 | 98.9 | 87.8 | 85.1 |

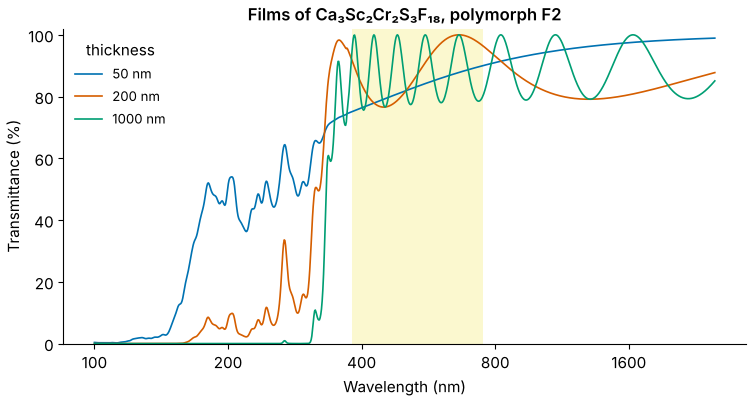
Ordering F2-1 (P1). The transmittance of free-standing films of fine grains, with their interference fringes, moved up by 0.64 eV to HSE06's gap. Yellow marks the visible range.

#### Refractive index

Under the gap the principal indices are the roots of the tensor's eigenvalues, and the birefringence is the greatest less the least. The lattice's part, which lowers the index in the infrared, is left out.

| Wavelength (nm) | Least | Middle | Greatest | Mean | Birefringence |
| --- | --- | --- | --- | --- | --- |
| 405 | 1.630 | 1.724 | 1.796 | 1.717 | 0.167 |
| 486 | 1.610 | 1.694 | 1.746 | 1.683 | 0.136 |
| 589 | 1.598 | 1.676 | 1.719 | 1.664 | 0.121 |
| 656 | 1.593 | 1.669 | 1.709 | 1.657 | 0.116 |
| 1064 | 1.582 | 1.652 | 1.686 | 1.640 | 0.104 |
| 1550 | 1.578 | 1.647 | 1.680 | 1.635 | 0.101 |
| 2500 | 1.576 | 1.645 | 1.676 | 1.632 | 0.100 |
| 5000 | 1.576 | 1.644 | 1.675 | 1.631 | 0.099 |

The Abbe number is (n₅₈₉ − 1)/(n₄₈₆ − n₆₅₆) = 0.6641/0.02633 = 25. Infrared phonons and excitons, which are missing, would both lower it.

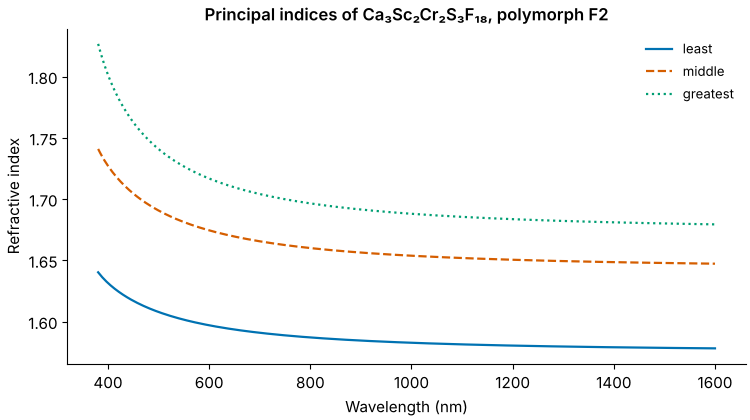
Ordering F2-1 (P1). The three principal refractive indices where the crystal doesn't absorb by direct transitions, moved up by 0.64 eV to HSE06's gap. The lattice's part is left out.

Up to 2.52 eV the mean permittivity fits Sellmeier's form n² = 1.9458 + 0.7155 λ²/(λ² − 0.04636), with λ in µm, and misses by 8.2e-05 as a root mean square. From it come the group index, n − λ dn/dλ, and the dispersion of the group velocity, λ³/(2πc²) d²n/dλ². The lattice's part, which turns the dispersion negative in the infrared, is left out.

| Wavelength (nm) | Index | Group index | Dispersion (fs²/mm) |
| --- | --- | --- | --- |
| 589 | 1.665 | 1.741 | 285 |
| 656 | 1.658 | 1.716 | 234 |
| 1064 | 1.641 | 1.660 | 116 |
| 1550 | 1.636 | 1.644 | 74 |
| 2500 | 1.633 | 1.636 | 44 |

#### As a solar absorber

A film of thickness d with a mirror behind it absorbs the share 1 − exp(−2αd) of each energy in the standard spectrum AM1.5G (ASTM G173, 1000 W/m²), which gives its short-circuit current J. Its dark current is taken as the emission of a perfect absorber with its gap of 3.3577 eV, without spin–orbit coupling, at 300 K: J₀ = 2πq (kT)³ (x² + 2x + 2) exp(−x)/(h³c²) = 1.84e-50 mA/cm², with q the electron's charge and x the gap over kT. So a weak edge lowers the current, and isn't allowed to raise the open-circuit voltage, V = kT ln(J/J₀ + 1)/q. The efficiency is the greatest power on the diode's curve, J × V × the fill factor, over the sunlight's. All the sunlight above the gap would give 0.7 mA/cm² and 1.9%, which is Shockley and Queisser's limit. Defects, reflection and transport are left out.

| Thickness (nm) | J (mA/cm²) | Share of the light above the gap (%) | V (V) | Fill factor | Efficiency (%) |
| --- | --- | --- | --- | --- | --- |
| 50 | 0.03 | 5 | 2.872 | 0.949 | 0.1 |
| 100 | 0.06 | 9 | 2.888 | 0.949 | 0.2 |
| 200 | 0.10 | 15 | 2.902 | 0.949 | 0.3 |
| 500 | 0.19 | 27 | 2.918 | 0.950 | 0.5 |
| 1000 | 0.27 | 39 | 2.927 | 0.950 | 0.7 |
| 2000 | 0.36 | 52 | 2.934 | 0.950 | 1.0 |
| 5000 | 0.51 | 73 | 2.943 | 0.950 | 1.4 |

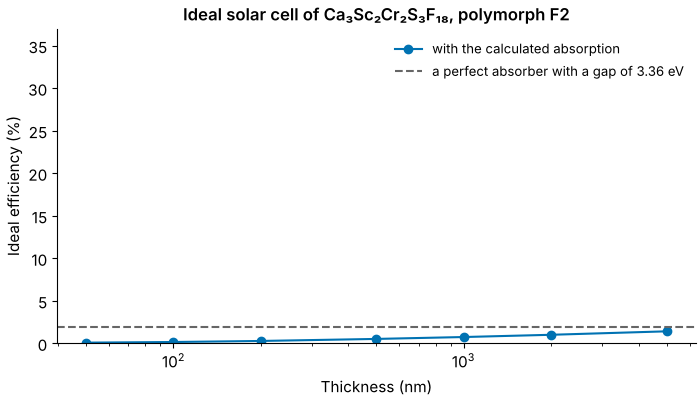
Ordering F2-1 (P1). An ideal solar cell's efficiency against the film's thickness, with two passes of the light and a perfect absorber's dark current.

#### Error bars

Each value was found again from the coarser mesh's spectrum, and with the gap raised by its own error bar. Its error bar is the root of the sum of the two changes' squares. That covers the sampling of the Brillouin zone alone. The last column has each value with r²SCAN+rVV10+U's own gap, and so shows how much it hangs on the functional. Neither covers excitons, local fields or the lattice's motion.

|  | Finer mesh | Coarser mesh | Gap raised by its error bar | ± | Shifted by 0.89 eV | With no shift |
| --- | --- | --- | --- | --- | --- | --- |
| Mean electronic permittivity after the shift | 2.661 | 2.653 | 2.661 | 0.008 | 2.620 | 2.781 |
| Least principal permittivity | 2.481 | 2.483 | 2.481 | 0.002 | 2.449 | 2.575 |
| Greatest principal permittivity | 2.802 | 2.776 | 2.802 | 0.026 | 2.754 | 2.945 |
| Mean index at 589 nm | 1.6641 | 1.6609 | 1.6638 | 0.0032 | 1.6477 | 1.7146 |
| Birefringence at 589 nm without local fields | 0.1208 | 0.1091 | 0.1207 | 0.0118 | 0.1130 | 0.1498 |
| Abbe number | 25.2 | 25.8 | 25.3 | 0.6 | 28.4 | 16.4 |
| Energy at which absorption first reaches 1 per µm (eV) | 3.757 | 3.748 | 3.761 | 0.010 | 4.002 | 3.128 |
| Absorption 0.5 eV above the least direct gap (1/µm) | 2.36 | 2.69 | 2.36 | 0.32 | 2.51 | 1.96 |
| Absorption 1 eV above the least direct gap (1/µm) | 10.26 | 9.05 | 10.27 | 1.21 | 10.86 | 8.68 |
| Ideal solar efficiency of a 500 nm film (%) | 0.52 | 0.68 | 0.51 | 0.15 | 0.11 | 3.30 |
| Ideal solar efficiency of a 2 µm film (%) | 1.01 | 1.17 | 0.99 | 0.16 | 0.32 | 4.96 |
| Solar limit of a perfect absorber with the same gap (%) | 1.95 | 1.95 | 1.92 | 0.02 | 0.87 | 8.55 |
| Reflectance at 589 nm (%) | 6.22 | 6.17 | 6.22 | 0.05 | 5.99 | 6.94 |

The error bar of HSE06's gaps is the 0.0037 eV between its two meshes, and covers the mesh alone.

### Ordering F2-5 (P1)

#### Set-up

The cell has 56 atoms, and these vectors in Å, which fix the axes x, y and z and all fractional coordinates: a₁ = (6.1488, -0.0017, -0.0014); a₂ = (1.4770, 11.1962, -0.0204); a₃ = (1.6851, 1.8181, 11.5725). The ground state is that of r²SCAN+rVV10 in VASP, at 600 eV on a 3×2×2 mesh, with 448 valence electrons. A Hubbard U − J of 2.5 eV on the d shell of Cr is added, as calculated in VASP for this composition, chosen within the range tried to match HSE06's moment, and the structure is kept as it was relaxed, without a U and with the relaxation's own spins. The spins are parallel, as in the relaxation, which need not be the lowest order.

```
       N       E                     dE             d eps       ncg     rms          rms(c)
DAV:   1     0.120377346694E+05    0.12038E+05   -0.20836E+05  9688   0.201E+03
DAV:   2     0.232491953979E+04   -0.97128E+04   -0.93788E+04 12744   0.115E+03
DAV:   3    -0.181270053937E+03   -0.25062E+04   -0.23503E+04 17368   0.615E+02
DAV:   4    -0.681363670316E+03   -0.50009E+03   -0.48595E+03 17920   0.332E+02
DAV:   5    -0.757775367252E+03   -0.76412E+02   -0.75263E+02 17920   0.162E+02
DAV:   6    -0.772068435531E+03   -0.14293E+02   -0.13989E+02 17920   0.705E+01    0.664E+01
DAV:   7    -0.543306881631E+03    0.22876E+03   -0.13592E+02 16040   0.807E+01    0.508E+01
DAV:   8    -0.538916920822E+03    0.43900E+01   -0.16838E+02 17256   0.718E+01    0.464E+01
DAV:   9    -0.524816265192E+03    0.14101E+02   -0.27273E+01 17768   0.301E+01    0.287E+01
DAV:  10    -0.524915504406E+03   -0.99239E-01   -0.19922E+01 17576   0.235E+01    0.224E+01
DAV:  11    -0.525941521336E+03   -0.10260E+01   -0.75680E+00 17648   0.149E+01    0.159E+01
DAV:  12    -0.526549717540E+03   -0.60820E+00   -0.35802E+00 17056   0.124E+01    0.470E+00
DAV:  13    -0.526762021470E+03   -0.21230E+00   -0.11413E+00 17488   0.682E+00    0.188E+00
DAV:  14    -0.526721012099E+03    0.41009E-01   -0.18036E-01 17664   0.377E+00    0.105E+00
DAV:  15    -0.526723995021E+03   -0.29829E-02   -0.76128E-02 17376   0.245E+00    0.681E-01
DAV:  16    -0.526719683265E+03    0.43118E-02   -0.29917E-02 17016   0.135E+00    0.384E-01
DAV:  17    -0.526718775737E+03    0.90753E-03   -0.79757E-03 16944   0.835E-01    0.174E-01
DAV:  18    -0.526718038493E+03    0.73724E-03   -0.61464E-03 17144   0.501E-01    0.144E-01
DAV:  19    -0.526717741753E+03    0.29674E-03   -0.25935E-03 15928   0.381E-01    0.863E-02
DAV:  20    -0.526717460295E+03    0.28146E-03   -0.10454E-03 16152   0.205E-01    0.596E-02
DAV:  21    -0.526717433423E+03    0.26872E-04   -0.51467E-04 16120   0.137E-01    0.376E-02
DAV:  22    -0.526717358522E+03    0.74901E-04   -0.12642E-04 10728   0.911E-02    0.187E-02
DAV:  23    -0.526717352418E+03    0.61035E-05   -0.15934E-04 12344   0.660E-02
   1 F= -.52671735E+03 E0= -.52671735E+03  d E =-.102213E-36  mag=    11.9998
```

Its density was then held while many empty bands were found on other meshes. ε₂ is the sum of the squared dipoles of all the vertical transitions at each energy, broadened by Gaussians of 0.1 eV, since tetrahedra need too much memory in so large a cell. This treats electrons and holes as independent, so it has no excitons, no local fields and no transitions that need a phonon. These are the optical run's main settings.

```
ENCUT = 600
NBANDS = 457
ISMEAR = 0
SIGMA = 0.1
ISPIN = 2
LDAU = True
LDAUL = -1 -1 -1 -1 2
LDAUU = 0.0 0.0 0.0 0.0 2.5
METAGGA = R2SCAN
LUSE_VDW = True
BPARAM = 11.95
CPARAM = 0.0093
ICHARG = 11
LOPTICS = True
OMEGAMAX = 120
NEDOS = 12001
CSHIFT = 1e-06
```

#### Convergence

On the 2×1×1 mesh VASP's real part begins with the static tensor:

```
  frequency dependent      REAL DIELECTRIC FUNCTION (independent particle, no local field effects) density-density
     E(ev)        X           Y           Z
    0.000000    3.029921    2.605239    2.806337
```

On the 3×2×2 mesh VASP's real part begins with the static tensor:

```
  frequency dependent      REAL DIELECTRIC FUNCTION (independent particle, no local field effects) density-density
     E(ev)        X           Y           Z
    0.000000    3.031233    2.606780    2.803243
```

| Mesh | Distinct points | Bands | Complete to (eV) | Least direct gap (eV) | ε₁(0) along x | Along y | Along z | Mean |
| --- | --- | --- | --- | --- | --- | --- | --- | --- |
| 2×1×1 | 2 | 464 | 23.62 | 2.789 | 3.029 | 2.605 | 2.806 | 2.814 |
| 3×2×2 | 8 | 464 | 23.61 | 2.770 | 3.031 | 2.607 | 2.803 | 2.814 |

A run is complete up to its top band's lowest level, measured from the valence top. VASP rounds the number of bands up to suit its processors, so two meshes can have unlike numbers. The finer mesh is the one used from here on. As a check, the static limit was also summed directly from the dipoles at the mesh's points, as ε = 1 + (8π e²/V) Σ w r²/ΔE, where r² is the squared dipole as a mean over x, y and z, with e² = 14.400 eV Å, V = 796.97 Å³ and w each point's weight with its spins. That gives 2.814, against 2.814 from VASP. Up to 21 eV, where both runs are complete, this sum is 2.598 on the coarser mesh and 2.599 on the finer. The table shows how this sum and the oscillator strengths build up with the transitions' energy.

| Up to (eV) | ε₁(0) so far | Electrons' worth of strength |
| --- | --- | --- |
| 3 | 1.006 | 0.03 |
| 4 | 1.123 | 0.86 |
| 5 | 1.227 | 2.12 |
| 6 | 1.320 | 3.76 |
| 7 | 1.413 | 6.06 |
| 8 | 1.595 | 12.07 |
| 9 | 1.812 | 21.14 |
| 10 | 2.000 | 30.92 |
| 12 | 2.285 | 50.53 |
| 14 | 2.420 | 63.47 |
| 16 | 2.481 | 71.33 |
| 18 | 2.528 | 79.15 |
| 20 | 2.575 | 89.02 |
| 22 | 2.621 | 100.70 |
| 24 | 2.661 | 113.04 |
| 26 | 2.694 | 124.95 |
| 28 | 2.742 | 145.31 |
| 30 | 2.773 | 159.96 |
| all | 2.814 | 194.11 |

A complete set of bands would give about the cell's 448 electrons, so 254 are missing, all in transitions above 23.61 eV. One electron's strength at the energy ΔE adds (4π e² ħ²/mV)/ΔE² = 1.73 eV²/ΔE² to the static permittivity. So the permittivity here is too low, by at most 254 × 1.73/23.61² = 0.79, and by less as far as those transitions lie higher.

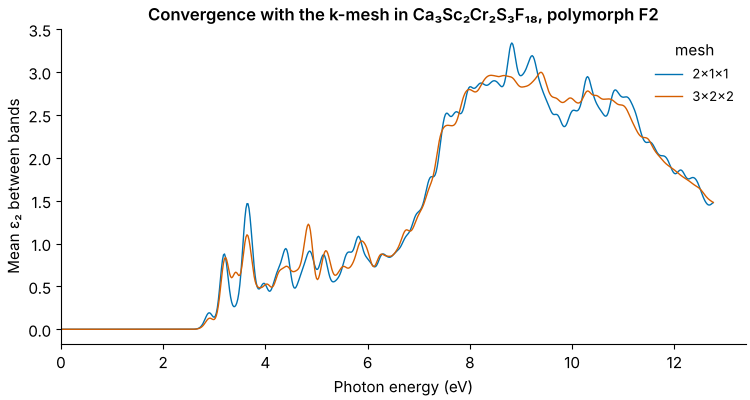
Ordering F2-5 (P1). The mean ε₂ of transitions between bands on each k-mesh, as calculated, with no shift and no further smoothing.

#### The gap

The band edges were sought on the finer mesh and in a further run at the held density, at Γ and at the points where the band edges lay without a U. These are VASP's levels in eV round the gap, where the edges and the least direct gap lie.

```
 spin component 1
 k-point     2 :       0.0000    0.5000    0.0000
  band No.  band energies     occupation
    229       2.3037      1.00000
    230       2.7285      1.00000
    231       5.5057      0.00000
    232       5.5590      0.00000
 spin component 1
 k-point     1 :       0.0000    0.5000    0.5000
  band No.  band energies     occupation
    229       2.3009      1.00000
    230       2.7242      1.00000
    231       5.4941      0.00000
    232       5.5796      0.00000
```

So r²SCAN+rVV10+U has the valence top at (0, 0.5, 0), spin 1 and the conduction bottom at (0, 0.5, 0.5), spin 1, and its gap is 5.4941 − 2.7285 = 2.766 eV. The least direct gap is 2.770 eV, at (0, 0.5, 0.5), spin 1.

A semilocal functional tends to make gaps too narrow, so the levels were calculated again in the hybrid HSE06, with no U. A gap needs fewer k-points than a spectrum does. It was run at 500 eV on a 2×2×1 mesh, with the points where the band edges lay without a U added at no weight where the mesh lacks them. r²SCAN+U was run first with the same settings and no rVV10, to give the starting orbitals and a gap to compare with.

```
 spin component 1
 k-point     1 :       0.0000    0.0000    0.0000
  band No.  band energies     occupation
    229       2.3194      1.00000
    230       2.7409      1.00000
    231       5.5228      0.00000
    232       5.5963      0.00000
 k-point     2 :       0.5000    0.0000    0.0000
  band No.  band energies     occupation
    229       2.2527      1.00000
    230       2.3970      1.00000
    231       5.5217      0.00000
    232       5.5833      0.00000
 k-point     3 :       0.0000    0.5000    0.0000
  band No.  band energies     occupation
    229       2.3213      1.00000
    230       2.7422      1.00000
    231       5.5142      0.00000
    232       5.5664      0.00000
 k-point     4 :       0.5000    0.5000    0.0000
  band No.  band energies     occupation
    229       2.2529      1.00000
    230       2.3966      1.00000
    231       5.5251      0.00000
    232       5.5796      0.00000
 k-point     5 :       0.5000    0.0000    0.5000
  band No.  band energies     occupation
    229       2.2516      1.00000
    230       2.3950      1.00000
    231       5.5181      0.00000
    232       5.5898      0.00000
 spin component 2
 k-point     1 :       0.0000    0.0000    0.0000
  band No.  band energies     occupation
    217       2.3181      1.00000
    218       2.7385      1.00000
    219       5.6496      0.00000
    220       5.9333      0.00000
 k-point     2 :       0.5000    0.0000    0.0000
  band No.  band energies     occupation
    217       2.2493      1.00000
    218       2.3955      1.00000
    219       5.6727      0.00000
    220       5.8872      0.00000
 k-point     3 :       0.0000    0.5000    0.0000
  band No.  band energies     occupation
    217       2.3196      1.00000
    218       2.7400      1.00000
    219       5.6517      0.00000
    220       5.9304      0.00000
 k-point     4 :       0.5000    0.5000    0.0000
  band No.  band energies     occupation
    217       2.2493      1.00000
    218       2.3954      1.00000
    219       5.6724      0.00000
    220       5.8860      0.00000
 k-point     5 :       0.5000    0.0000    0.5000
  band No.  band energies     occupation
    217       2.2481      1.00000
    218       2.3939      1.00000
    219       5.6757      0.00000
    220       5.8847      0.00000
```

Its gap is 5.5142 − 2.7422 = 2.772 eV, and its least direct gap among these few points 2.772 eV. The hybrid then took these settings and cycles.

```
ENCUT = 500
NBANDS = 272
ISPIN = 2
GGA = PE
LHFCALC = True
HFSCREEN = 0.20787
PRECFOCK = Fast
```

```
       N       E                     dE             d eps       ncg     rms          rms(c)
DAV:   1    -0.477261659225E+03   -0.47726E+03   -0.55199E+00  9472   0.164E+01    0.258E+00
DAV:   2    -0.477346640050E+03   -0.84981E-01   -0.65010E-01 10864   0.454E+00    0.263E+00
DAV:   3    -0.477339086604E+03    0.75534E-02   -0.68526E-02 10656   0.152E+00    0.208E+00
DAV:   4    -0.477333684693E+03    0.54019E-02   -0.10268E-02  8080   0.692E-01    0.157E+00
DAV:   5    -0.477331066978E+03    0.26177E-02   -0.36290E-03  5376   0.391E-01    0.117E+00
DAV:   6    -0.477329741173E+03    0.13258E-02   -0.17102E-03  4544   0.337E-01    0.868E-01
DAV:   7    -0.477329097049E+03    0.64412E-03   -0.12895E-03  4384   0.347E-01    0.645E-01
DAV:   8    -0.477328810896E+03    0.28615E-03   -0.11916E-03  3920   0.331E-01
   1 F= -.47732881E+03 E0= -.47732881E+03  d E =-.145282E-66  mag=    12.0000
```

These are its levels at every point that was run.

```
 spin component 1
 k-point     1 :       0.0000    0.0000    0.0000
  band No.  band energies     occupation
    229       1.8896      1.00000
    230       2.3091      1.00000
    231       5.8042      0.00000
    232       5.8760      0.00000
 k-point     2 :       0.5000    0.0000    0.0000
  band No.  band energies     occupation
    229       1.8021      1.00000
    230       1.9392      1.00000
    231       5.8019      0.00000
    232       5.8677      0.00000
 k-point     3 :       0.0000    0.5000    0.0000
  band No.  band energies     occupation
    229       1.8913      1.00000
    230       2.3103      1.00000
    231       5.7969      0.00000
    232       5.8588      0.00000
 k-point     4 :       0.5000    0.5000    0.0000
  band No.  band energies     occupation
    229       1.8023      1.00000
    230       1.9389      1.00000
    231       5.8041      0.00000
    232       5.8671      0.00000
 k-point     5 :       0.5000    0.0000    0.5000
  band No.  band energies     occupation
    229       1.8022      1.00000
    230       1.9385      1.00000
    231       5.7959      0.00000
    232       5.8723      0.00000
 spin component 2
 k-point     1 :       0.0000    0.0000    0.0000
  band No.  band energies     occupation
    217       1.8884      1.00000
    218       2.3070      1.00000
    219       6.1053      0.00000
    220       6.4141      0.00000
 k-point     2 :       0.5000    0.0000    0.0000
  band No.  band energies     occupation
    217       1.7990      1.00000
    218       1.9382      1.00000
    219       6.1143      0.00000
    220       6.3385      0.00000
 k-point     3 :       0.0000    0.5000    0.0000
  band No.  band energies     occupation
    217       1.8897      1.00000
    218       2.3084      1.00000
    219       6.1083      0.00000
    220       6.4099      0.00000
 k-point     4 :       0.5000    0.5000    0.0000
  band No.  band energies     occupation
    217       1.7990      1.00000
    218       1.9382      1.00000
    219       6.1141      0.00000
    220       6.3376      0.00000
 k-point     5 :       0.5000    0.0000    0.5000
  band No.  band energies     occupation
    217       1.7992      1.00000
    218       1.9379      1.00000
    219       6.1169      0.00000
    220       6.3354      0.00000
```

The valence top lies at (0, 0.5, 0) in spin 1 and the conduction bottom at (0.5, 0, 0.5) in spin 1, so the gap is 5.7959 − 2.3103 = 3.486 eV. Among these points the least direct gap is 3.487 eV, at (0, 0.5, 0). At the same settings the hybrid thus changes the gap by +0.714 eV. Those settings, with no rVV10, a lower cutoff and fewer points, take the gap from r²SCAN+rVV10+U's 2.766 to 2.772 eV, which no error bar here covers. Against the gap of the spectrum's own bands, HSE06's lies 3.4856 − 2.7656 = 0.7200 eV higher. Moving all their empty levels up by that puts their least direct gap at 2.770 + 0.720 = 3.49 eV.

These are the gaps within each spin, from the levels of those two runs.

| Spin | r²SCAN+U (eV) | HSE06 (eV) | Change |
| --- | --- | --- | --- |
| 1 | 2.772 | 3.486 | +0.714 |
| 2 | 2.909 | 3.797 | +0.888 |

For an error bar both were run again on a 2×1×1 mesh. First r²SCAN+U, then HSE06:

```
 spin component 1
 k-point     3 :       0.0000    0.5000    0.0000
  band No.  band energies     occupation
    229       2.3205      1.00000
    230       2.7414      1.00000
    231       5.5142      0.00000
    232       5.5664      0.00000
```

```
 spin component 1
 k-point     3 :       0.0000    0.5000    0.0000
  band No.  band energies     occupation
    229       1.8914      1.00000
    230       2.3102      1.00000
    231       5.7967      0.00000
    232       5.8583      0.00000
 spin component 1
 k-point     4 :       0.5000    0.0000    0.5000
  band No.  band energies     occupation
    229       1.8005      1.00000
    230       1.9367      1.00000
    231       5.7966      0.00000
    232       5.8726      0.00000
```

Here the gaps are 5.5142 − 2.7414 = 2.773 eV and 5.7966 − 2.3102 = 3.486 eV, so the hybrid's change is +0.714 eV. HSE06's gaps on the two meshes differ by |3.4856 − 3.4864| = 0.0008 eV.

Spin–orbit coupling was left out, since without a U no p, d or f shell of arsenic or a heavier element makes up 5% of either band edge.

#### Which transitions are allowed

A transition's oscillator strength along an axis is f = ΔE |r|² / (ħ²/2m), with r the dipole between its two states, read from VASP's file WAVEDER. It is added up over degenerate levels, for one spin. ħ²/2m is 3.810 eV Å². Here and below, physical constants are CODATA's. V1 is the highest filled band and C1 the lowest empty one. Here a transition counts as allowed if f reaches 0.05 along some axis, as forbidden if it stays under 0.001, and as weak in between. These are the lowest at the points of the further run, among those from at most the 11 highest filled bands to at most the 7 lowest empty ones, with r²SCAN+rVV10+U's own energies.

At (0, 0.5, 0.5):

| ΔE (eV) | Spin | From | To | r² along x, y, z (Å²) | f along x | f along y | f along z | Kind |
| --- | --- | --- | --- | --- | --- | --- | --- | --- |
| 2.770 | 1 | V1 (S p 89%) | C1 (Cr d 72%) | 0.0219, 0.0036, 0.0020 | 0.0159 | 0.0026 | 0.0014 | weak |
| 2.855 | 1 | V1 (S p 89%) | C2 (Cr d 74% and F p 10%) | 0.0222, 0.0000, 0.0013 | 0.0167 | 0.0000 | 0.0009 | weak |
| 2.906 | 2 | V1 (S p 89%) | C1 (S p 70% and S s 18%) | 0.1552, 0.0000, 0.0082 | 0.1184 | 0.0000 | 0.0062 | allowed |
| 2.913 | 1 | V1 (S p 89%) | C3 (Cr d 78% and F p 11%) | 0.0274, 0.0074, 0.0000 | 0.0210 | 0.0056 | 0.0000 | weak |
| 2.970 | 1 | V1 (S p 89%) | C4 (Cr d 63%, S p 14% and F p 10%) | 0.0876, 0.0002, 0.0058 | 0.0683 | 0.0002 | 0.0045 | allowed |
| 3.096 | 1 | V1 (S p 89%) | C5 (Cr d 73% and F p 11%) | 0.1291, 0.0015, 0.0002 | 0.1049 | 0.0012 | 0.0001 | allowed |
| 3.173 | 2 | V1 (S p 89%) | C2 (S p 75% and S s 14%) | 0.5737, 0.0081, 0.0036 | 0.4778 | 0.0067 | 0.0030 | allowed |
| 3.193 | 1 | V2 (S p 89%) | C1 (Cr d 72%) | 0.0426, 0.0001, 0.0002 | 0.0357 | 0.0001 | 0.0002 | weak |
| 3.198 | 1 | V1 (S p 89%) | C6 (S p 49% and Cr d 30%) | 0.4473, 0.0038, 0.0053 | 0.3755 | 0.0032 | 0.0044 | allowed |
| 3.261 | 1 | V1 (S p 89%) | C7 (Cr d 74%, F p 11% and Sc d 10%) | 0.0017, 0.0001, 0.0000 | 0.0014 | 0.0001 | 0.0000 | weak |
| 3.279 | 1 | V2 (S p 89%) | C2 (Cr d 74% and F p 10%) | 0.0188, 0.0012, 0.0009 | 0.0162 | 0.0010 | 0.0008 | weak |
| 3.330 | 2 | V2 (S p 90%) | C1 (S p 70% and S s 18%) | 0.0812, 0.0023, 0.0001 | 0.0710 | 0.0020 | 0.0001 | allowed |

At (0, 0.5, 0):

| ΔE (eV) | Spin | From | To | r² along x, y, z (Å²) | f along x | f along y | f along z | Kind |
| --- | --- | --- | --- | --- | --- | --- | --- | --- |
| 2.777 | 1 | V1 (S p 88%) | C1 (Cr d 72%) | 0.0310, 0.0015, 0.0055 | 0.0226 | 0.0011 | 0.0040 | weak |
| 2.831 | 1 | V1 (S p 88%) | C2 (Cr d 74%) | 0.0203, 0.0000, 0.0028 | 0.0151 | 0.0000 | 0.0021 | weak |
| 2.901 | 2 | V1 (S p 89%) | C1 (S p 70% and S s 18%) | 0.1529, 0.0000, 0.0112 | 0.1164 | 0.0000 | 0.0086 | allowed |
| 2.918 | 1 | V1 (S p 88%) | C3 (Cr d 78% and F p 11%) | 0.0191, 0.0072, 0.0004 | 0.0147 | 0.0055 | 0.0003 | weak |
| 2.963 | 1 | V1 (S p 88%) | C4 (Cr d 64%, S p 13% and F p 10%) | 0.0691, 0.0001, 0.0040 | 0.0537 | 0.0001 | 0.0031 | allowed |
| 3.096 | 1 | V1 (S p 88%) | C5 (Cr d 74% and F p 11%) | 0.1199, 0.0011, 0.0003 | 0.0975 | 0.0009 | 0.0002 | allowed |
| 3.175 | 2 | V1 (S p 89%) | C2 (S p 76% and S s 14%) | 0.5791, 0.0076, 0.0034 | 0.4826 | 0.0063 | 0.0028 | allowed |
| 3.192 | 1 | V1 (S p 88%) | C6 (S p 47% and Cr d 31%) | 0.4705, 0.0048, 0.0038 | 0.3942 | 0.0040 | 0.0032 | allowed |
| 3.202 | 1 | V2 (S p 89%) | C1 (Cr d 72%) | 0.0341, 0.0000, 0.0000 | 0.0287 | 0.0000 | 0.0000 | weak |
| 3.255 | 1 | V2 (S p 89%) | C2 (Cr d 74%) | 0.0280, 0.0025, 0.0003 | 0.0239 | 0.0021 | 0.0003 | weak |
| 3.257 | 1 | V1 (S p 88%) | C7 (Cr d 73%, F p 11% and Sc d 11%) | 0.0187, 0.0003, 0.0004 | 0.0160 | 0.0002 | 0.0003 | weak |
| 3.326 | 2 | V2 (S p 90%) | C1 (S p 70% and S s 18%) | 0.0847, 0.0024, 0.0001 | 0.0739 | 0.0021 | 0.0001 | allowed |

At (0.5, 0, 0.5):

| ΔE (eV) | Spin | From | To | r² along x, y, z (Å²) | f along x | f along y | f along z | Kind |
| --- | --- | --- | --- | --- | --- | --- | --- | --- |
| 3.131 | 1 | V1 (S p 87%) | C1 (Cr d 77% and F p 10%) | 0.0003, 0.0041, 0.0002 | 0.0003 | 0.0034 | 0.0002 | weak |
| 3.196 | 1 | V1 (S p 87%) | C2 (Cr d 71% and S p 11%) | 0.0249, 0.0047, 0.0138 | 0.0209 | 0.0039 | 0.0116 | weak |
| 3.257 | 2 | V1 (S p 88%) | C1 (S p 73% and S s 14%) | 0.0189, 0.0475, 0.0258 | 0.0162 | 0.0406 | 0.0220 | weak |
| 3.274 | 1 | V2 (S p 88%) | C1 (Cr d 77% and F p 10%) | 0.0007, 0.0001, 0.0002 | 0.0006 | 0.0001 | 0.0001 | forbidden |
| 3.291 | 1 | V1 (S p 87%) | C3 (Cr d 58%, S p 21% and F p 10%) | 0.0040, 0.0419, 0.0115 | 0.0034 | 0.0362 | 0.0100 | weak |
| 3.340 | 1 | V2 (S p 88%) | C2 (Cr d 71% and S p 11%) | 0.0168, 0.0112, 0.0069 | 0.0147 | 0.0098 | 0.0060 | weak |
| 3.403 | 2 | V2 (S p 89%) | C1 (S p 73% and S s 14%) | 0.0077, 0.0207, 0.0053 | 0.0069 | 0.0185 | 0.0047 | weak |
| 3.435 | 1 | V2 (S p 88%) | C3 (Cr d 58%, S p 21% and F p 10%) | 0.0001, 0.0116, 0.0004 | 0.0001 | 0.0105 | 0.0004 | weak |
| 3.449 | 1 | V1 (S p 87%) | C4 (S p 38% and Cr d 37%) | 0.0770, 0.0033, 0.0025 | 0.0697 | 0.0029 | 0.0023 | allowed |
| 3.468 | 2 | V1 (S p 88%) | C2 (S p 71% and S s 14%) | 0.1209, 0.0048, 0.0040 | 0.1100 | 0.0043 | 0.0036 | allowed |
| 3.480 | 1 | V1 (S p 87%) | C5 (Cr d 76% and F p 13%) | 0.0037, 0.0009, 0.0002 | 0.0034 | 0.0008 | 0.0002 | weak |
| 3.591 | 1 | V1 (S p 87%) | C6 (Cr d 76% and F p 14%) | 0.0018, 0.0000, 0.0003 | 0.0017 | 0.0000 | 0.0003 | weak |

At Γ:

| ΔE (eV) | Spin | From | To | r² along x, y, z (Å²) | f along x | f along y | f along z | Kind |
| --- | --- | --- | --- | --- | --- | --- | --- | --- |
| 2.789 | 1 | V1 (S p 88%) | C1 (Cr d 75% and F p 10%) | 0.0169, 0.0024, 0.0038 | 0.0124 | 0.0017 | 0.0028 | weak |
| 2.860 | 1 | V1 (S p 88%) | C2 (Cr d 68% and S p 12%) | 0.0533, 0.0007, 0.0057 | 0.0400 | 0.0006 | 0.0043 | weak |
| 2.894 | 1 | V1 (S p 88%) | C3 (Cr d 77% and F p 10%) | 0.0158, 0.0023, 0.0000 | 0.0120 | 0.0018 | 0.0000 | weak |
| 2.900 | 2 | V1 (S p 89%) | C1 (S p 70% and S s 18%) | 0.1579, 0.0001, 0.0111 | 0.1202 | 0.0001 | 0.0084 | allowed |
| 2.959 | 1 | V1 (S p 88%) | C4 (Cr d 69% and F p 10%) | 0.0546, 0.0000, 0.0032 | 0.0424 | 0.0000 | 0.0025 | weak |
| 3.100 | 1 | V1 (S p 88%) | C5 (Cr d 74% and F p 11%) | 0.1226, 0.0005, 0.0002 | 0.0998 | 0.0004 | 0.0001 | allowed |
| 3.180 | 2 | V1 (S p 89%) | C2 (S p 76% and S s 14%) | 0.5808, 0.0060, 0.0033 | 0.4847 | 0.0050 | 0.0027 | allowed |
| 3.194 | 1 | V1 (S p 88%) | C6 (S p 50% and Cr d 29%) | 0.4744, 0.0053, 0.0047 | 0.3976 | 0.0044 | 0.0040 | allowed |
| 3.214 | 1 | V2 (S p 89%) | C1 (Cr d 75% and F p 10%) | 0.0308, 0.0017, 0.0000 | 0.0260 | 0.0014 | 0.0000 | weak |
| 3.260 | 1 | V1 (S p 88%) | C7 (Cr d 73%, F p 11% and Sc d 11%) | 0.0086, 0.0000, 0.0000 | 0.0074 | 0.0000 | 0.0000 | weak |
| 3.286 | 1 | V2 (S p 89%) | C2 (Cr d 68% and S p 12%) | 0.0362, 0.0000, 0.0009 | 0.0312 | 0.0000 | 0.0008 | weak |
| 3.320 | 1 | V2 (S p 89%) | C3 (Cr d 77% and F p 10%) | 0.0039, 0.0007, 0.0005 | 0.0034 | 0.0006 | 0.0004 | weak |

The lowest transition, at (0, 0.5, 0.5), goes from S p 89% to Cr d 72%. It is weak, with f = 0.016 along x. The lowest allowed one at the points listed lies 0.130 eV higher, at Γ.

#### The spectrum

These are rows of VASP's imaginary part, every 0.1 eV and then every 0.5, on the 3×2×2 mesh, from just under the gap, before any shift.

```
  frequency dependent IMAGINARY DIELECTRIC FUNCTION (independent particle, no local field effects) density-density
     E(ev)      X         Y         Z
    2.500000    0.000012    0.000001    0.000002
    2.600000    0.001247    0.000140    0.000177
    2.700000    0.023382    0.002041    0.002889
    2.800000    0.150260    0.006237    0.012348
    2.900000    0.351183    0.008909    0.021583
    3.000000    0.334199    0.010220    0.015775
    3.100000    1.084115    0.044318    0.040859
    3.200000    2.232392    0.164773    0.093555
    3.300000    1.599059    0.169526    0.082925
    3.400000    1.706784    0.133531    0.092351
    3.500000    1.676867    0.150485    0.106327
    3.600000    2.652731    0.268868    0.184789
    3.700000    2.530759    0.176883    0.175342
    3.800000    1.167135    0.148462    0.307985
    3.900000    0.686686    0.201243    0.573005
    4.000000    0.661799    0.188947    0.729531
    4.100000    0.620376    0.179249    0.675550
    4.200000    0.576221    0.291104    0.808886
    4.300000    0.786992    0.362533    0.948348
    4.400000    0.873841    0.244380    1.085132
    4.500000    0.981050    0.209529    0.877270
    4.600000    1.281977    0.179044    0.590389
    4.700000    1.621146    0.172135    0.577061
    4.800000    2.299568    0.253276    0.887568
    4.900000    1.923147    0.292680    0.955311
    5.000000    0.830639    0.264755    0.690212
    5.100000    0.783286    0.429921    1.057455
    5.200000    0.923191    0.647955    1.162680
    5.300000    0.751391    0.492977    0.862885
    5.400000    0.538479    0.389489    0.992072
    5.500000    0.653113    0.408477    1.091375
    5.600000    0.869180    0.319054    0.938596
    5.700000    1.281719    0.267311    0.746478
    5.800000    1.308620    0.394283    1.106216
    5.900000    0.818726    0.580857    1.706932
    6.000000    0.584130    0.652642    1.517802
    6.100000    0.512727    0.620084    1.081996
    6.200000    0.620692    0.696532    1.157220
    6.300000    0.673887    0.689810    1.237204
    6.400000    0.699889    0.668403    1.162535
    6.500000    0.695871    0.661036    1.256443
    6.600000    0.792580    0.749929    1.330724
    6.700000    0.911978    1.111323    1.279300
    6.800000    0.946933    1.262187    1.246919
    6.900000    1.043574    1.265510    1.295453
    7.000000    1.227814    1.420352    1.375460
    7.100000    1.350750    1.578797    1.465073
    7.200000    1.514551    1.706050    1.701820
    7.300000    1.709763    1.812464    1.978582
    7.400000    1.927652    2.101800    2.570272
    7.500000    2.022798    2.242854    2.841609
    7.600000    2.190990    2.236337    2.690802
    7.700000    2.285846    2.308514    2.558634
    7.800000    2.505794    2.512839    2.622666
    7.900000    2.730953    2.653696    2.860340
    8.000000    2.811553    2.660437    2.917430
    8.100000    2.709003    2.693765    2.893047
    8.200000    2.665219    2.753567    3.052258
    8.300000    2.791425    2.883815    3.117223
    8.400000    2.940756    2.904553    3.037154
    8.500000    3.032030    2.825698    2.999099
    8.600000    3.045578    2.854695    2.958762
    8.700000    3.113063    2.923072    2.838636
    8.800000    3.179880    2.947105    2.683151
    8.900000    3.128917    2.853245    2.668251
    9.000000    3.167566    2.660796    2.656587
    9.100000    3.220366    2.502777    2.771187
    9.200000    3.205961    2.502628    2.899200
    9.300000    3.211248    2.487320    3.120381
    9.400000    3.084976    2.570287    3.327225
    9.500000    2.999218    2.546862    3.013041
    9.600000    2.963045    2.484754    2.697316
    9.700000    2.931759    2.415019    2.722226
    9.800000    2.757051    2.438384    2.735885
    9.900000    2.634042    2.611383    2.797185
   10.000000    2.481824    2.680496    2.905741
   10.100000    2.418794    2.697067    2.800534
   10.200000    2.403001    2.826606    2.831617
   10.300000    2.490672    3.012284    2.850715
   10.400000    2.538455    2.961027    2.696779
   10.500000    2.546479    2.913967    2.696376
   10.600000    2.451781    2.940040    2.658003
   10.700000    2.445934    3.004694    2.591600
   10.800000    2.573035    2.914390    2.525805
   10.900000    2.651719    2.710402    2.494863
   11.000000    2.740155    2.610578    2.473244
   11.100000    2.665297    2.600684    2.322587
   11.200000    2.451258    2.557734    2.160480
   11.300000    2.357642    2.434062    2.031855
   11.400000    2.234678    2.533329    1.951979
   11.500000    2.109131    2.592641    1.938488
   11.600000    2.043100    2.305064    1.953447
   11.700000    1.992348    2.123585    1.937802
   11.800000    1.871322    2.081286    1.901105
   11.900000    1.759586    2.049536    1.891698
   12.000000    1.717524    1.987233    1.865296
   12.100000    1.673175    1.953937    1.801990
   12.200000    1.628466    1.961267    1.705190
   12.300000    1.605773    1.916234    1.643750
   12.400000    1.623366    1.829918    1.591451
   12.500000    1.597056    1.767754    1.543982
   12.600000    1.540687    1.664910    1.478676
   12.700000    1.502816    1.591936    1.413024
   13.000000    1.344535    1.435640    1.251117
   13.500000    1.127392    1.173543    1.063011
   14.000000    0.910819    0.954106    0.882682
   14.500000    0.732894    0.758418    0.755875
   15.000000    0.681345    0.699548    0.694209
   15.500000    0.657982    0.629249    0.649236
   16.000000    0.604652    0.598678    0.609370
   16.500000    0.601987    0.592461    0.619378
   17.000000    0.613268    0.634783    0.607704
   17.500000    0.632564    0.631686    0.651802
   18.000000    0.634255    0.652613    0.683169
   18.500000    0.670788    0.706553    0.662729
   19.000000    0.695579    0.700624    0.685984
   19.500000    0.712276    0.752294    0.738010
   20.000000    0.762530    0.777863    0.733342
   20.500000    0.761806    0.777591    0.766601
   21.000000    0.729464    0.777714    0.751185
   21.500000    0.751479    0.760512    0.741031
   22.000000    0.744349    0.767162    0.743624
   22.500000    0.738465    0.764411    0.729483
   23.000000    0.689122    0.782706    0.705320
   23.500000    0.723302    0.750149    0.718679
```

Every transition under 30 eV was moved up by the 0.720 eV that brings the gap to HSE06's, with its dipole kept, and ε₁ was found again. That takes the mean static permittivity from 2.81 to 2.68, with principal values from 2.49 to 2.86.

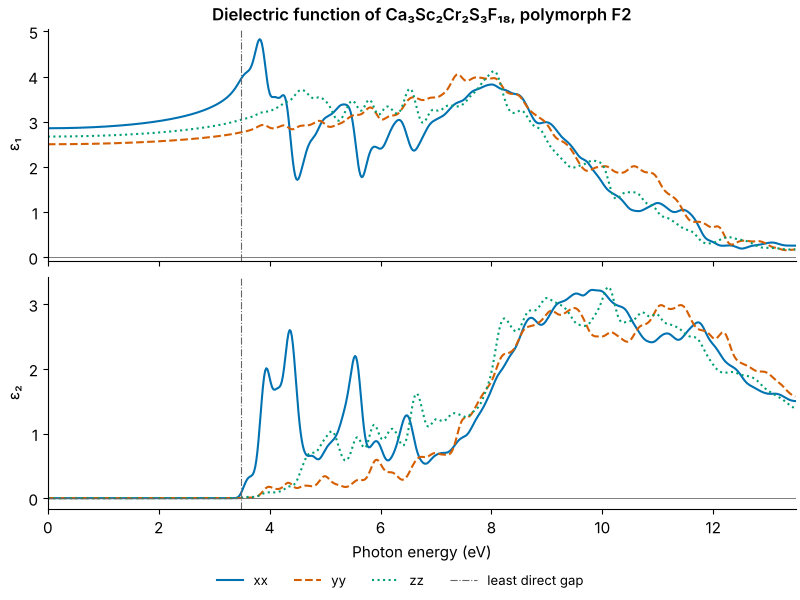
Ordering F2-5 (P1). The real (top) and imaginary (bottom) diagonal parts of the dielectric tensor from independent transitions in r²SCAN+rVV10+U, moved up by 0.72 eV to HSE06's gap, smoothed by 0.05 eV.

The table gives the tensor that results, in the axes above, each value as a mean over 0.02 eV. The complex index is n + ik = √ε, the absorption coefficient is α = 4πk/λ, and the reflectance face on is |(√ε − 1)/(√ε + 1)|². In the table n, k and α are those of the mean of the tensor's diagonal, and R is the mean over its three principal polarisations.

| Energy (eV) | ε₁ xx | ε₁ yy | ε₁ zz | ε₁ xy | ε₁ xz | ε₁ yz | ε₂ xx | ε₂ yy | ε₂ zz | ε₂ xy | ε₂ xz | ε₂ yz | n | k | α (1/µm) | R (%) |
| --- | --- | --- | --- | --- | --- | --- | --- | --- | --- | --- | --- | --- | --- | --- | --- | --- |
| 0.0 | 2.85 | 2.50 | 2.67 | -0.01 | 0.04 | -0.05 | 0.00 | 0.00 | 0.00 | 0.00 | 0.00 | 0.00 | 1.636 | 0.000 | 0.00 | 5.8 |
| 0.5 | 2.86 | 2.50 | 2.68 | -0.01 | 0.04 | -0.05 | 0.00 | 0.00 | 0.00 | 0.00 | 0.00 | 0.00 | 1.637 | 0.000 | 0.00 | 5.8 |
| 1.0 | 2.89 | 2.52 | 2.69 | -0.01 | 0.04 | -0.05 | 0.00 | 0.00 | 0.00 | 0.00 | 0.00 | 0.00 | 1.643 | 0.000 | 0.00 | 5.9 |
| 1.5 | 2.94 | 2.54 | 2.72 | -0.01 | 0.04 | -0.06 | 0.00 | 0.00 | 0.00 | 0.00 | 0.00 | 0.00 | 1.652 | 0.000 | 0.00 | 6.0 |
| 2.0 | 3.01 | 2.57 | 2.76 | -0.01 | 0.05 | -0.06 | 0.00 | 0.00 | 0.00 | 0.00 | 0.00 | 0.00 | 1.667 | 0.000 | 0.00 | 6.3 |
| 2.5 | 3.13 | 2.61 | 2.82 | -0.01 | 0.05 | -0.07 | 0.00 | 0.00 | 0.00 | 0.00 | 0.00 | 0.00 | 1.689 | 0.000 | 0.00 | 6.6 |
| 2.6 | 3.17 | 2.62 | 2.83 | -0.01 | 0.05 | -0.07 | 0.00 | 0.00 | 0.00 | 0.00 | 0.00 | 0.00 | 1.695 | 0.000 | 0.00 | 6.6 |
| 2.7 | 3.20 | 2.63 | 2.85 | -0.01 | 0.05 | -0.07 | 0.00 | 0.00 | 0.00 | 0.00 | 0.00 | 0.00 | 1.701 | 0.000 | 0.00 | 6.7 |
| 2.8 | 3.25 | 2.64 | 2.87 | -0.01 | 0.05 | -0.07 | 0.00 | 0.00 | 0.00 | 0.00 | 0.00 | 0.00 | 1.708 | 0.000 | 0.00 | 6.8 |
| 2.9 | 3.29 | 2.65 | 2.89 | -0.02 | 0.06 | -0.07 | 0.00 | 0.00 | 0.00 | 0.00 | 0.00 | 0.00 | 1.716 | 0.000 | 0.00 | 6.9 |
| 3.0 | 3.35 | 2.67 | 2.91 | -0.02 | 0.06 | -0.08 | 0.00 | 0.00 | 0.00 | 0.00 | 0.00 | 0.00 | 1.725 | 0.000 | 0.00 | 7.1 |
| 3.1 | 3.42 | 2.68 | 2.93 | -0.02 | 0.06 | -0.08 | 0.00 | 0.00 | 0.00 | 0.00 | 0.00 | 0.00 | 1.735 | 0.000 | 0.00 | 7.2 |
| 3.2 | 3.50 | 2.70 | 2.95 | -0.02 | 0.06 | -0.08 | 0.00 | 0.00 | 0.00 | 0.00 | 0.00 | 0.00 | 1.747 | 0.000 | 0.00 | 7.4 |
| 3.3 | 3.61 | 2.72 | 2.98 | -0.02 | 0.07 | -0.09 | 0.00 | 0.00 | 0.00 | 0.00 | 0.00 | 0.00 | 1.762 | 0.000 | 0.00 | 7.6 |
| 3.4 | 3.77 | 2.74 | 3.01 | -0.02 | 0.08 | -0.09 | 0.00 | 0.00 | 0.00 | 0.00 | 0.00 | 0.00 | 1.782 | 0.000 | 0.00 | 7.9 |
| 3.5 | 3.99 | 2.77 | 3.05 | -0.01 | 0.09 | -0.09 | 0.11 | 0.01 | 0.01 | 0.00 | 0.03 | 0.00 | 1.808 | 0.012 | 0.42 | 8.2 |
| 3.6 | 4.11 | 2.79 | 3.08 | 0.00 | 0.05 | -0.09 | 0.33 | 0.01 | 0.02 | 0.02 | 0.08 | 0.00 | 1.824 | 0.033 | 1.21 | 8.5 |
| 3.7 | 4.26 | 2.83 | 3.12 | -0.01 | -0.03 | -0.10 | 0.31 | 0.01 | 0.02 | 0.02 | 0.05 | 0.00 | 1.845 | 0.031 | 1.15 | 8.8 |
| 3.8 | 4.93 | 2.90 | 3.18 | 0.01 | -0.08 | -0.10 | 0.77 | 0.03 | 0.03 | 0.07 | -0.06 | 0.00 | 1.917 | 0.072 | 2.78 | 9.8 |
| 3.9 | 4.55 | 2.95 | 3.22 | -0.10 | 0.03 | -0.10 | 2.10 | 0.13 | 0.08 | 0.16 | -0.25 | 0.03 | 1.901 | 0.203 | 8.03 | 10.3 |
| 4.0 | 3.44 | 2.85 | 3.23 | -0.25 | 0.33 | -0.17 | 1.83 | 0.19 | 0.09 | 0.04 | -0.18 | 0.04 | 1.792 | 0.197 | 7.98 | 8.9 |
| 4.1 | 3.62 | 2.85 | 3.29 | -0.22 | 0.35 | -0.20 | 1.67 | 0.14 | 0.09 | -0.10 | 0.08 | -0.02 | 1.812 | 0.175 | 7.27 | 9.0 |
| 4.2 | 3.47 | 2.90 | 3.35 | -0.19 | 0.27 | -0.21 | 1.64 | 0.14 | 0.10 | -0.16 | 0.18 | -0.04 | 1.809 | 0.173 | 7.37 | 9.0 |
| 4.3 | 3.67 | 2.93 | 3.44 | -0.11 | 0.13 | -0.21 | 2.35 | 0.25 | 0.17 | -0.34 | 0.38 | -0.13 | 1.847 | 0.250 | 10.89 | 10.2 |
| 4.4 | 2.24 | 2.80 | 3.48 | 0.20 | -0.22 | -0.12 | 2.73 | 0.21 | 0.18 | -0.27 | 0.17 | -0.12 | 1.712 | 0.304 | 13.56 | 10.1 |
| 4.5 | 1.56 | 2.89 | 3.67 | 0.19 | -0.07 | -0.15 | 1.45 | 0.14 | 0.27 | 0.01 | -0.14 | -0.12 | 1.655 | 0.187 | 8.51 | 7.9 |
| 4.6 | 2.07 | 2.92 | 3.72 | -0.01 | 0.24 | -0.08 | 0.74 | 0.20 | 0.52 | 0.05 | -0.16 | -0.14 | 1.709 | 0.142 | 6.62 | 7.3 |
| 4.7 | 2.51 | 2.91 | 3.60 | -0.03 | 0.33 | -0.07 | 0.63 | 0.19 | 0.71 | -0.08 | 0.16 | -0.07 | 1.741 | 0.147 | 7.00 | 7.6 |
| 4.8 | 2.64 | 2.96 | 3.49 | 0.04 | 0.18 | -0.13 | 0.66 | 0.18 | 0.69 | -0.07 | 0.27 | -0.02 | 1.748 | 0.145 | 7.07 | 7.7 |
| 4.9 | 2.91 | 3.04 | 3.57 | -0.02 | 0.08 | -0.23 | 0.57 | 0.26 | 0.78 | -0.06 | 0.35 | -0.12 | 1.787 | 0.150 | 7.45 | 8.3 |
| 5.0 | 3.10 | 2.94 | 3.46 | 0.02 | -0.15 | -0.13 | 0.76 | 0.37 | 0.93 | -0.14 | 0.33 | -0.20 | 1.789 | 0.191 | 9.70 | 8.6 |
| 5.1 | 3.15 | 2.87 | 3.33 | 0.11 | -0.25 | -0.13 | 0.86 | 0.26 | 1.06 | -0.13 | 0.14 | -0.17 | 1.777 | 0.205 | 10.58 | 8.4 |
| 5.2 | 3.27 | 2.93 | 3.00 | 0.18 | -0.23 | -0.06 | 0.94 | 0.21 | 0.95 | -0.06 | -0.04 | -0.24 | 1.762 | 0.199 | 10.51 | 8.2 |
| 5.3 | 3.40 | 2.97 | 3.05 | 0.13 | -0.06 | 0.01 | 1.22 | 0.19 | 0.63 | 0.04 | -0.19 | -0.16 | 1.781 | 0.190 | 10.20 | 8.5 |
| 5.4 | 3.39 | 3.06 | 3.33 | 0.13 | 0.18 | -0.03 | 1.52 | 0.16 | 0.55 | 0.00 | -0.07 | -0.09 | 1.817 | 0.206 | 11.25 | 9.1 |
| 5.5 | 3.12 | 3.15 | 3.52 | 0.21 | 0.07 | -0.08 | 2.18 | 0.23 | 0.81 | 0.16 | 0.14 | -0.11 | 1.830 | 0.294 | 16.39 | 10.2 |
| 5.6 | 1.89 | 3.14 | 3.26 | -0.05 | -0.04 | -0.05 | 2.15 | 0.30 | 1.01 | 0.29 | 0.03 | -0.16 | 1.696 | 0.339 | 19.26 | 9.6 |
| 5.7 | 1.74 | 3.20 | 3.27 | -0.20 | 0.07 | -0.02 | 0.96 | 0.26 | 0.70 | 0.11 | -0.02 | -0.08 | 1.665 | 0.192 | 11.11 | 7.2 |
| 5.8 | 2.35 | 3.34 | 3.58 | -0.23 | 0.12 | -0.11 | 0.74 | 0.38 | 0.95 | 0.00 | 0.10 | -0.04 | 1.769 | 0.196 | 11.50 | 8.2 |
| 5.9 | 2.48 | 3.24 | 3.22 | -0.21 | -0.01 | -0.16 | 0.91 | 0.63 | 1.21 | -0.20 | 0.18 | -0.12 | 1.747 | 0.262 | 15.69 | 8.2 |
| 6.0 | 2.36 | 3.02 | 3.14 | 0.04 | -0.14 | -0.17 | 0.82 | 0.54 | 0.89 | -0.25 | 0.08 | -0.14 | 1.699 | 0.220 | 13.36 | 7.4 |
| 6.1 | 2.55 | 3.08 | 3.37 | 0.08 | -0.06 | -0.19 | 0.56 | 0.39 | 0.94 | -0.10 | -0.08 | -0.22 | 1.742 | 0.181 | 11.20 | 7.8 |
| 6.2 | 2.87 | 3.14 | 3.28 | 0.06 | 0.06 | -0.14 | 0.62 | 0.41 | 1.10 | -0.13 | -0.03 | -0.28 | 1.772 | 0.201 | 12.63 | 8.4 |
| 6.3 | 3.05 | 3.14 | 3.13 | 0.17 | 0.01 | -0.08 | 0.82 | 0.34 | 1.00 | -0.09 | -0.02 | -0.29 | 1.774 | 0.203 | 12.97 | 8.4 |
| 6.4 | 3.01 | 3.30 | 3.34 | 0.16 | 0.14 | -0.10 | 1.21 | 0.26 | 0.75 | 0.03 | -0.10 | -0.26 | 1.805 | 0.205 | 13.32 | 8.9 |
| 6.5 | 2.58 | 3.50 | 3.78 | 0.10 | 0.26 | -0.17 | 1.33 | 0.36 | 0.99 | 0.07 | 0.13 | -0.38 | 1.830 | 0.244 | 16.07 | 9.6 |
| 6.6 | 2.29 | 3.55 | 3.62 | 0.03 | 0.07 | -0.02 | 0.93 | 0.55 | 1.62 | 0.08 | 0.23 | -0.59 | 1.799 | 0.286 | 19.15 | 9.4 |
| 6.7 | 2.51 | 3.49 | 3.03 | -0.01 | -0.01 | 0.30 | 0.60 | 0.65 | 1.61 | 0.03 | 0.21 | -0.53 | 1.757 | 0.271 | 18.41 | 8.9 |
| 6.8 | 2.75 | 3.47 | 2.96 | 0.04 | -0.10 | 0.35 | 0.51 | 0.63 | 1.14 | -0.01 | 0.16 | -0.26 | 1.762 | 0.215 | 14.85 | 8.4 |
| 6.9 | 2.98 | 3.54 | 3.27 | 0.05 | -0.11 | 0.27 | 0.59 | 0.67 | 1.10 | 0.07 | 0.08 | -0.21 | 1.820 | 0.216 | 15.10 | 9.1 |
| 7.0 | 3.04 | 3.52 | 3.25 | -0.05 | -0.12 | 0.30 | 0.67 | 0.70 | 1.25 | 0.06 | 0.02 | -0.18 | 1.824 | 0.240 | 17.05 | 9.3 |
| 7.1 | 3.11 | 3.59 | 3.25 | -0.05 | -0.08 | 0.31 | 0.71 | 0.67 | 1.18 | -0.01 | -0.04 | -0.09 | 1.835 | 0.232 | 16.72 | 9.3 |
| 7.2 | 3.20 | 3.69 | 3.37 | -0.02 | -0.02 | 0.24 | 0.69 | 0.66 | 1.22 | -0.04 | -0.09 | 0.00 | 1.864 | 0.230 | 16.82 | 9.7 |
| 7.3 | 3.36 | 3.93 | 3.35 | 0.02 | 0.06 | 0.16 | 0.77 | 0.71 | 1.33 | -0.05 | -0.08 | -0.02 | 1.899 | 0.246 | 18.20 | 10.4 |
| 7.4 | 3.43 | 4.10 | 3.33 | 0.05 | 0.11 | 0.16 | 0.90 | 1.05 | 1.30 | -0.02 | -0.01 | 0.00 | 1.924 | 0.281 | 21.08 | 10.8 |
| 7.5 | 3.47 | 3.90 | 3.38 | 0.04 | 0.07 | 0.05 | 0.95 | 1.27 | 1.26 | 0.03 | 0.05 | 0.00 | 1.917 | 0.302 | 22.94 | 10.8 |
| 7.6 | 3.62 | 3.91 | 3.54 | -0.01 | 0.05 | 0.05 | 1.01 | 1.24 | 1.26 | 0.02 | 0.03 | -0.11 | 1.945 | 0.301 | 23.20 | 11.2 |
| 7.7 | 3.70 | 3.99 | 3.64 | 0.01 | 0.06 | 0.12 | 1.19 | 1.39 | 1.37 | -0.01 | 0.00 | -0.12 | 1.972 | 0.333 | 26.02 | 11.8 |
| 7.8 | 3.74 | 3.97 | 3.81 | 0.02 | 0.12 | 0.11 | 1.32 | 1.55 | 1.43 | 0.02 | -0.02 | -0.07 | 1.993 | 0.360 | 28.43 | 12.3 |
| 7.9 | 3.80 | 3.95 | 3.96 | -0.02 | 0.20 | 0.06 | 1.48 | 1.68 | 1.67 | 0.00 | 0.05 | -0.15 | 2.016 | 0.399 | 31.97 | 12.9 |
| 8.0 | 3.83 | 3.96 | 4.10 | 0.01 | 0.23 | 0.20 | 1.67 | 1.78 | 1.90 | -0.02 | 0.17 | -0.20 | 2.039 | 0.438 | 35.49 | 13.5 |
| 8.1 | 3.78 | 3.97 | 4.12 | 0.00 | 0.09 | 0.24 | 1.89 | 2.04 | 2.45 | 0.01 | 0.33 | -0.08 | 2.055 | 0.518 | 42.50 | 14.4 |
| 8.2 | 3.71 | 3.76 | 3.66 | -0.01 | -0.11 | 0.18 | 1.99 | 2.23 | 2.82 | -0.01 | 0.26 | -0.08 | 2.012 | 0.583 | 48.43 | 14.6 |
| 8.3 | 3.68 | 3.62 | 3.26 | -0.01 | -0.15 | 0.25 | 2.16 | 2.24 | 2.73 | 0.00 | 0.07 | -0.13 | 1.971 | 0.603 | 50.75 | 14.4 |
| 8.4 | 3.61 | 3.62 | 3.17 | -0.03 | 0.01 | 0.35 | 2.27 | 2.28 | 2.58 | -0.02 | -0.03 | -0.05 | 1.958 | 0.607 | 51.71 | 14.2 |
| 8.5 | 3.61 | 3.60 | 3.25 | -0.02 | 0.13 | 0.38 | 2.45 | 2.47 | 2.58 | -0.05 | 0.09 | 0.09 | 1.972 | 0.634 | 54.60 | 14.6 |
| 8.6 | 3.45 | 3.41 | 3.22 | 0.00 | 0.09 | 0.28 | 2.69 | 2.64 | 2.82 | -0.05 | 0.22 | 0.28 | 1.960 | 0.694 | 60.46 | 15.1 |
| 8.7 | 3.19 | 3.24 | 2.98 | 0.02 | -0.04 | 0.06 | 2.81 | 2.66 | 2.92 | -0.08 | 0.26 | 0.26 | 1.916 | 0.730 | 64.35 | 15.2 |
| 8.8 | 2.97 | 3.14 | 2.88 | 0.08 | -0.11 | 0.05 | 2.74 | 2.69 | 2.88 | -0.05 | 0.18 | 0.12 | 1.881 | 0.736 | 65.69 | 14.9 |
| 8.9 | 2.96 | 3.06 | 2.83 | 0.08 | -0.06 | 0.12 | 2.66 | 2.74 | 3.02 | 0.01 | 0.17 | 0.18 | 1.874 | 0.748 | 67.49 | 15.0 |
| 9.0 | 3.00 | 2.97 | 2.57 | 0.01 | -0.12 | -0.02 | 2.75 | 2.86 | 3.12 | 0.06 | 0.23 | 0.27 | 1.860 | 0.782 | 71.33 | 15.4 |
| 9.1 | 2.93 | 2.73 | 2.39 | -0.06 | -0.24 | -0.15 | 2.91 | 2.92 | 3.05 | -0.03 | 0.20 | 0.15 | 1.827 | 0.810 | 74.67 | 15.6 |
| 9.2 | 2.76 | 2.60 | 2.26 | 0.02 | -0.30 | -0.16 | 3.03 | 2.83 | 3.01 | -0.11 | 0.05 | 0.06 | 1.794 | 0.824 | 76.82 | 15.5 |
| 9.3 | 2.62 | 2.56 | 2.13 | 0.11 | -0.21 | -0.17 | 3.04 | 2.84 | 2.96 | -0.08 | -0.06 | -0.07 | 1.769 | 0.833 | 78.52 | 15.4 |
| 9.4 | 2.52 | 2.45 | 2.00 | 0.12 | -0.14 | -0.03 | 3.10 | 2.91 | 2.87 | 0.00 | -0.04 | -0.14 | 1.744 | 0.848 | 80.80 | 15.5 |
| 9.5 | 2.37 | 2.27 | 1.98 | 0.10 | -0.16 | 0.04 | 3.17 | 2.96 | 2.71 | 0.05 | -0.05 | -0.08 | 1.716 | 0.859 | 82.67 | 15.4 |
| 9.6 | 2.19 | 2.04 | 2.03 | 0.02 | -0.12 | 0.03 | 3.14 | 2.88 | 2.68 | 0.11 | -0.11 | -0.01 | 1.682 | 0.862 | 83.92 | 15.2 |
| 9.7 | 2.16 | 1.90 | 2.07 | -0.07 | -0.10 | -0.07 | 3.14 | 2.70 | 2.65 | 0.06 | -0.11 | 0.01 | 1.663 | 0.851 | 83.66 | 14.9 |
| 9.8 | 1.98 | 1.93 | 2.15 | -0.09 | -0.07 | -0.13 | 3.24 | 2.52 | 2.74 | -0.02 | -0.20 | -0.12 | 1.658 | 0.854 | 84.78 | 14.9 |
| 9.9 | 1.83 | 2.00 | 2.12 | -0.07 | 0.08 | -0.04 | 3.20 | 2.50 | 2.87 | -0.11 | -0.22 | -0.22 | 1.653 | 0.865 | 86.79 | 15.1 |
| 10.0 | 1.65 | 2.00 | 2.09 | 0.04 | 0.19 | 0.02 | 3.21 | 2.49 | 3.06 | -0.14 | -0.13 | -0.25 | 1.644 | 0.889 | 90.06 | 15.5 |
| 10.1 | 1.48 | 2.02 | 1.76 | 0.09 | 0.24 | 0.12 | 3.10 | 2.55 | 3.33 | -0.08 | 0.00 | -0.35 | 1.616 | 0.927 | 94.90 | 16.2 |
| 10.2 | 1.40 | 1.90 | 1.28 | 0.06 | 0.18 | 0.38 | 3.01 | 2.56 | 3.10 | -0.07 | 0.13 | -0.29 | 1.549 | 0.933 | 96.48 | 16.2 |
| 10.3 | 1.33 | 1.86 | 1.31 | 0.08 | 0.10 | 0.45 | 2.97 | 2.49 | 2.73 | -0.12 | 0.14 | -0.04 | 1.520 | 0.898 | 93.77 | 15.4 |
| 10.4 | 1.20 | 1.87 | 1.45 | 0.17 | 0.10 | 0.36 | 2.95 | 2.43 | 2.72 | -0.10 | 0.18 | 0.10 | 1.516 | 0.890 | 93.78 | 15.1 |
| 10.5 | 1.05 | 1.98 | 1.43 | 0.21 | 0.01 | 0.26 | 2.80 | 2.42 | 2.74 | -0.02 | 0.23 | 0.17 | 1.505 | 0.881 | 93.76 | 14.9 |
| 10.6 | 1.02 | 2.03 | 1.44 | 0.20 | -0.06 | 0.19 | 2.65 | 2.58 | 2.77 | 0.04 | 0.19 | 0.13 | 1.510 | 0.883 | 94.85 | 15.0 |
| 10.7 | 1.01 | 1.92 | 1.35 | 0.17 | -0.10 | 0.23 | 2.51 | 2.68 | 2.90 | 0.07 | 0.17 | 0.12 | 1.496 | 0.901 | 97.72 | 15.3 |
| 10.8 | 1.09 | 1.87 | 1.17 | 0.16 | -0.13 | 0.23 | 2.43 | 2.69 | 2.83 | 0.08 | 0.10 | 0.22 | 1.477 | 0.896 | 98.11 | 15.1 |
| 10.9 | 1.15 | 1.88 | 1.17 | 0.19 | -0.08 | 0.12 | 2.40 | 2.78 | 2.81 | 0.13 | 0.10 | 0.27 | 1.485 | 0.897 | 99.08 | 15.0 |
| 11.0 | 1.22 | 1.75 | 0.99 | 0.12 | -0.15 | 0.05 | 2.46 | 2.98 | 2.87 | 0.24 | 0.14 | 0.26 | 1.481 | 0.936 | 104.31 | 15.8 |
| 11.1 | 1.15 | 1.49 | 0.88 | -0.01 | -0.21 | -0.01 | 2.54 | 2.98 | 2.71 | 0.20 | 0.06 | 0.24 | 1.442 | 0.951 | 106.96 | 16.1 |
| 11.2 | 1.05 | 1.39 | 0.86 | -0.01 | -0.18 | -0.05 | 2.56 | 2.92 | 2.70 | 0.12 | -0.01 | 0.21 | 1.422 | 0.959 | 108.82 | 16.2 |
| 11.3 | 0.98 | 1.32 | 0.78 | 0.02 | -0.16 | -0.09 | 2.47 | 2.93 | 2.66 | 0.11 | -0.03 | 0.18 | 1.397 | 0.962 | 110.17 | 16.3 |
| 11.4 | 1.04 | 1.17 | 0.68 | 0.01 | -0.15 | -0.08 | 2.44 | 3.00 | 2.62 | 0.16 | -0.08 | 0.14 | 1.382 | 0.972 | 112.33 | 16.5 |
| 11.5 | 1.05 | 0.92 | 0.61 | -0.03 | -0.09 | -0.11 | 2.55 | 2.95 | 2.53 | 0.15 | -0.14 | 0.15 | 1.355 | 0.987 | 115.08 | 16.9 |
| 11.6 | 0.95 | 0.78 | 0.59 | -0.06 | 0.02 | -0.17 | 2.64 | 2.76 | 2.49 | 0.16 | -0.12 | 0.09 | 1.325 | 0.992 | 116.64 | 17.1 |
| 11.7 | 0.79 | 0.78 | 0.47 | -0.12 | 0.04 | -0.14 | 2.73 | 2.62 | 2.49 | 0.13 | -0.02 | 0.01 | 1.301 | 1.005 | 119.14 | 17.6 |
| 11.8 | 0.52 | 0.78 | 0.32 | -0.15 | -0.01 | -0.10 | 2.69 | 2.59 | 2.36 | 0.07 | 0.03 | 0.00 | 1.254 | 1.016 | 121.56 | 18.1 |
| 11.9 | 0.37 | 0.69 | 0.30 | -0.15 | -0.08 | -0.11 | 2.49 | 2.58 | 2.19 | 0.01 | -0.01 | 0.02 | 1.207 | 1.001 | 120.73 | 18.0 |
| 12.0 | 0.34 | 0.65 | 0.31 | -0.12 | -0.03 | -0.14 | 2.38 | 2.45 | 2.06 | -0.06 | -0.09 | -0.03 | 1.177 | 0.976 | 118.69 | 17.5 |
| 12.1 | 0.26 | 0.71 | 0.37 | -0.05 | 0.06 | -0.11 | 2.26 | 2.50 | 1.96 | -0.12 | -0.05 | -0.09 | 1.168 | 0.958 | 117.52 | 17.0 |
| 12.2 | 0.25 | 0.49 | 0.44 | 0.08 | 0.03 | -0.06 | 2.12 | 2.61 | 1.94 | -0.10 | 0.03 | -0.10 | 1.151 | 0.966 | 119.40 | 17.2 |
| 12.3 | 0.27 | 0.25 | 0.45 | 0.12 | -0.02 | -0.04 | 2.05 | 2.36 | 1.95 | 0.04 | -0.01 | -0.10 | 1.111 | 0.955 | 119.03 | 17.2 |
| 12.4 | 0.24 | 0.31 | 0.40 | 0.03 | 0.03 | 0.00 | 2.01 | 2.15 | 1.95 | 0.11 | -0.01 | -0.11 | 1.090 | 0.933 | 117.29 | 16.8 |
| 12.5 | 0.18 | 0.37 | 0.39 | -0.05 | 0.01 | 0.01 | 1.90 | 2.09 | 1.90 | 0.07 | 0.03 | -0.08 | 1.072 | 0.916 | 116.07 | 16.5 |
| 12.6 | 0.21 | 0.36 | 0.36 | -0.05 | 0.00 | 0.00 | 1.78 | 2.06 | 1.90 | 0.02 | 0.01 | -0.10 | 1.060 | 0.901 | 115.03 | 16.2 |
| 12.7 | 0.25 | 0.34 | 0.31 | -0.02 | 0.03 | 0.04 | 1.73 | 2.00 | 1.87 | -0.02 | 0.03 | -0.12 | 1.047 | 0.892 | 114.79 | 16.0 |
| 12.8 | 0.27 | 0.36 | 0.24 | 0.04 | -0.01 | 0.10 | 1.68 | 1.95 | 1.82 | -0.01 | 0.06 | -0.10 | 1.031 | 0.881 | 114.30 | 15.9 |
| 12.9 | 0.29 | 0.34 | 0.21 | 0.04 | -0.04 | 0.10 | 1.63 | 1.96 | 1.72 | 0.06 | 0.03 | -0.06 | 1.018 | 0.870 | 113.80 | 15.7 |
| 13.0 | 0.32 | 0.26 | 0.21 | -0.01 | -0.02 | 0.10 | 1.61 | 1.93 | 1.66 | 0.08 | -0.01 | -0.07 | 1.004 | 0.863 | 113.74 | 15.6 |
| 13.1 | 0.33 | 0.21 | 0.20 | -0.05 | 0.02 | 0.16 | 1.62 | 1.84 | 1.60 | 0.06 | 0.00 | -0.05 | 0.988 | 0.854 | 113.42 | 15.6 |
| 13.2 | 0.28 | 0.19 | 0.19 | -0.05 | 0.03 | 0.16 | 1.61 | 1.78 | 1.56 | 0.03 | 0.03 | 0.04 | 0.970 | 0.849 | 113.64 | 15.8 |
| 13.3 | 0.26 | 0.15 | 0.17 | -0.06 | 0.03 | 0.10 | 1.55 | 1.69 | 1.50 | 0.01 | 0.07 | 0.08 | 0.944 | 0.837 | 112.83 | 15.8 |
| 13.4 | 0.26 | 0.16 | 0.17 | -0.03 | -0.01 | 0.06 | 1.51 | 1.60 | 1.43 | -0.02 | 0.10 | 0.06 | 0.928 | 0.815 | 110.69 | 15.3 |
| 13.5 | 0.25 | 0.17 | 0.18 | 0.01 | -0.06 | 0.07 | 1.50 | 1.55 | 1.36 | -0.01 | 0.09 | 0.05 | 0.917 | 0.802 | 109.70 | 15.0 |
| 14.0 | 0.19 | 0.14 | 0.24 | -0.01 | -0.07 | 0.03 | 1.19 | 1.35 | 1.12 | 0.03 | 0.00 | 0.06 | 0.844 | 0.722 | 102.50 | 13.9 |
| 14.5 | 0.24 | 0.25 | 0.30 | -0.06 | -0.03 | -0.03 | 0.97 | 1.01 | 0.98 | 0.01 | 0.00 | 0.09 | 0.802 | 0.617 | 90.67 | 11.6 |
| 15.0 | 0.35 | 0.32 | 0.40 | -0.03 | -0.05 | -0.04 | 0.81 | 0.81 | 0.83 | -0.04 | -0.04 | 0.05 | 0.791 | 0.517 | 78.54 | 9.0 |
| 15.5 | 0.50 | 0.50 | 0.53 | -0.01 | -0.01 | -0.02 | 0.73 | 0.68 | 0.71 | -0.04 | -0.01 | -0.01 | 0.833 | 0.425 | 66.82 | 5.9 |
| 16.0 | 0.61 | 0.59 | 0.62 | 0.02 | 0.00 | -0.01 | 0.67 | 0.66 | 0.69 | -0.01 | -0.01 | 0.01 | 0.869 | 0.387 | 62.74 | 4.6 |
| 16.5 | 0.65 | 0.71 | 0.69 | 0.00 | -0.01 | 0.01 | 0.66 | 0.66 | 0.63 | 0.00 | -0.01 | -0.03 | 0.901 | 0.362 | 60.50 | 3.8 |
| 17.0 | 0.74 | 0.78 | 0.79 | -0.02 | -0.02 | 0.01 | 0.62 | 0.60 | 0.62 | 0.03 | -0.01 | 0.01 | 0.938 | 0.328 | 56.48 | 2.9 |
| 17.5 | 0.84 | 0.86 | 0.84 | -0.01 | -0.03 | 0.01 | 0.60 | 0.61 | 0.60 | -0.02 | 0.00 | 0.01 | 0.970 | 0.311 | 55.14 | 2.5 |
| 18.0 | 0.87 | 0.89 | 0.92 | 0.00 | -0.01 | 0.01 | 0.62 | 0.63 | 0.64 | -0.01 | -0.01 | 0.01 | 0.996 | 0.316 | 57.63 | 2.4 |
| 18.5 | 0.89 | 0.94 | 0.93 | 0.01 | -0.01 | 0.01 | 0.63 | 0.66 | 0.68 | 0.00 | -0.01 | 0.02 | 1.010 | 0.324 | 60.81 | 2.5 |
| 19.0 | 0.93 | 0.96 | 0.91 | 0.00 | -0.02 | 0.01 | 0.64 | 0.69 | 0.69 | 0.02 | -0.01 | 0.01 | 1.021 | 0.330 | 63.49 | 2.6 |
| 19.5 | 0.94 | 0.97 | 0.94 | -0.02 | 0.00 | -0.01 | 0.69 | 0.71 | 0.69 | 0.01 | -0.01 | 0.02 | 1.032 | 0.338 | 66.79 | 2.7 |
| 20.0 | 0.94 | 0.96 | 0.97 | -0.03 | -0.03 | -0.01 | 0.72 | 0.74 | 0.69 | 0.00 | -0.01 | 0.01 | 1.038 | 0.345 | 69.89 | 2.8 |
| 20.5 | 0.94 | 0.94 | 0.92 | -0.03 | 0.00 | -0.01 | 0.75 | 0.76 | 0.73 | -0.02 | -0.03 | 0.00 | 1.033 | 0.362 | 75.27 | 3.1 |
| 21.0 | 0.90 | 0.93 | 0.93 | -0.02 | 0.00 | 0.01 | 0.76 | 0.76 | 0.75 | -0.01 | -0.01 | -0.01 | 1.027 | 0.369 | 78.56 | 3.2 |
| 21.5 | 0.87 | 0.91 | 0.90 | -0.02 | -0.01 | 0.02 | 0.73 | 0.77 | 0.76 | -0.01 | 0.00 | -0.01 | 1.016 | 0.372 | 81.02 | 3.3 |
| 22.0 | 0.87 | 0.88 | 0.86 | -0.02 | 0.00 | 0.00 | 0.76 | 0.76 | 0.73 | -0.01 | -0.01 | -0.02 | 1.006 | 0.374 | 83.44 | 3.4 |
| 22.5 | 0.83 | 0.86 | 0.84 | 0.00 | 0.00 | 0.02 | 0.74 | 0.78 | 0.74 | -0.02 | -0.01 | -0.01 | 0.995 | 0.379 | 86.34 | 3.5 |
| 23.0 | 0.80 | 0.85 | 0.81 | 0.02 | 0.00 | 0.02 | 0.73 | 0.77 | 0.72 | -0.01 | 0.00 | 0.00 | 0.982 | 0.377 | 87.88 | 3.5 |
| 23.5 | 0.79 | 0.85 | 0.81 | 0.01 | -0.01 | 0.01 | 0.69 | 0.77 | 0.72 | 0.00 | 0.00 | -0.01 | 0.977 | 0.372 | 88.56 | 3.4 |
| 24.0 | 0.79 | 0.77 | 0.80 | 0.01 | 0.00 | 0.02 | 0.70 | 0.79 | 0.71 | -0.01 | 0.00 | -0.01 | 0.965 | 0.380 | 92.42 | 3.6 |

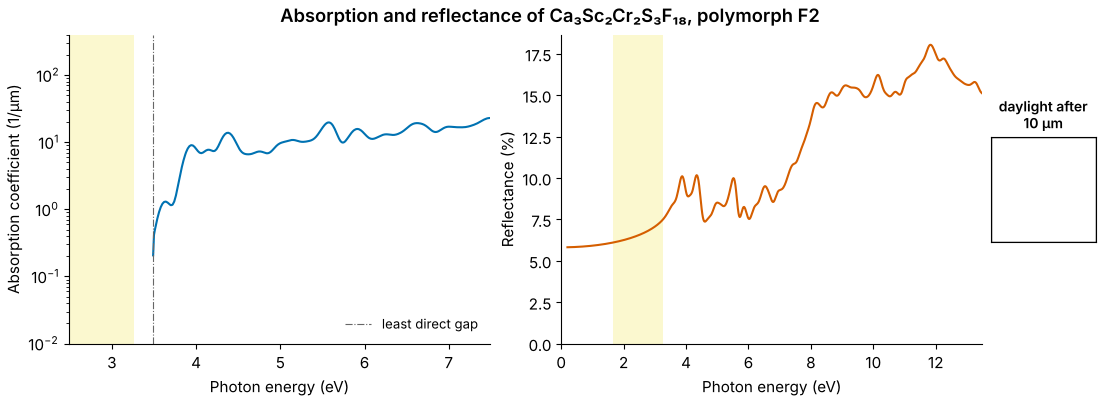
Ordering F2-5 (P1). The absorption coefficient of the mean permittivity (left), and the reflectance face on as a mean over polarisations, smoothed by 0.05 eV (middle), moved up by 0.72 eV to HSE06's gap. Yellow marks the visible range. The square is the colour of daylight after 10 µm of the crystal, with no loss to reflection.

Daylight that has passed 10 µm of the crystal has the CIELAB coordinates L* 100, a* 0, b* 0, which is colourless. With no shift it has L* 100, a* -14, b* 29, which is yellow-green. Daylight and the eye are the CIE's standards, D65 and the observer of 1931. Excitons, which are left out, absorb below the gap, and so could colour it.

These are the most prominent peaks of the mean ε₂ between bands below 13 eV, after smoothing by 0.1 eV. The shares are those of the transitions within 0.25 eV of each, by the shells on which they start and end.

| Energy (eV) | ε₂ | Largest shares |
| --- | --- | --- |
| 4.36 | 0.87 | S p → S p 40%, S p → Cr d 25% and S p → S s 9% |
| 5.54 | 0.99 | S p → Sc d 26%, S p → Cr d 20% and S p → S p 18% |
| 9.26 | 2.95 | F p → Cr d 31%, F p → Sc d 26% and S p → Ca d 10% |

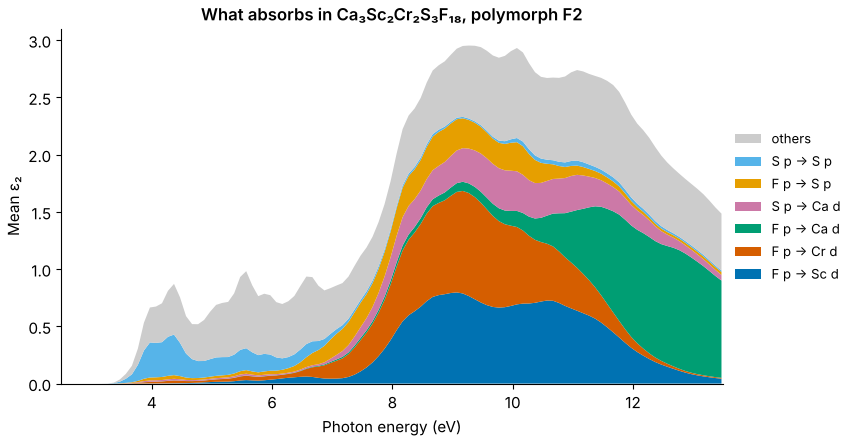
Ordering F2-5 (P1). The mean ε₂, moved up by 0.72 eV to HSE06's gap, smoothed by 0.1 eV and split by the shells on which its transitions start and end. The shares are those at the coarser mesh's points, by the states' weights in the atoms' spheres.

#### Energy loss and films

A fast electron loses energy in proportion to −Im(1/ε), which peaks at a plasmon, where ε₁ passes through zero. A peak at which ε₁ stays far from zero comes from transitions between bands, and the main plasmon can lie above the range shown. Local fields, which are left out, move such peaks, and transitions above 30 eV count here only by their static part.

A free-standing film of thickness d passes the share |(1 − r²) e^(iδ) / (1 − r² e^(2iδ))|² of the light, with r = (√ε − 1)/(√ε + 1) and δ = 2π √ε d/λ. The table gives it in %, for the mean permittivity.

| Wavelength (nm) | 50 nm | 200 nm | 1000 nm |
| --- | --- | --- | --- |
| 193 | 46.4 | 5.4 | 0.0 |
| 248 | 53.0 | 12.5 | 0.0 |
| 355 | 71.1 | 93.6 | 68.4 |
| 405 | 76.0 | 82.8 | 75.5 |
| 486 | 80.7 | 78.7 | 99.6 |
| 589 | 85.2 | 95.4 | 82.7 |
| 656 | 87.4 | 99.9 | 98.6 |
| 1064 | 94.5 | 81.1 | 97.8 |
| 1550 | 97.3 | 80.0 | 96.7 |
| 2500 | 98.9 | 87.6 | 84.7 |

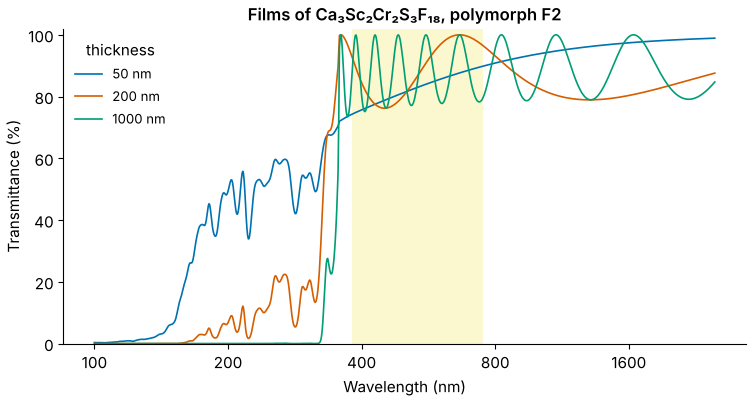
Ordering F2-5 (P1). The transmittance of free-standing films of fine grains, with their interference fringes, moved up by 0.72 eV to HSE06's gap. Yellow marks the visible range.

#### Refractive index

Under the gap the principal indices are the roots of the tensor's eigenvalues, and the birefringence is the greatest less the least. The lattice's part, which lowers the index in the infrared, is left out.

| Wavelength (nm) | Least | Middle | Greatest | Mean | Birefringence |
| --- | --- | --- | --- | --- | --- |
| 405 | 1.629 | 1.713 | 1.844 | 1.729 | 0.215 |
| 486 | 1.610 | 1.685 | 1.777 | 1.691 | 0.167 |
| 589 | 1.598 | 1.667 | 1.744 | 1.670 | 0.146 |
| 656 | 1.594 | 1.661 | 1.733 | 1.662 | 0.139 |
| 1064 | 1.583 | 1.645 | 1.706 | 1.645 | 0.123 |
| 1550 | 1.580 | 1.640 | 1.699 | 1.639 | 0.119 |
| 2500 | 1.578 | 1.637 | 1.695 | 1.637 | 0.117 |
| 5000 | 1.577 | 1.636 | 1.693 | 1.635 | 0.116 |

The Abbe number is (n₅₈₉ − 1)/(n₄₈₆ − n₆₅₆) = 0.6699/0.02839 = 24. Infrared phonons and excitons, which are missing, would both lower it.

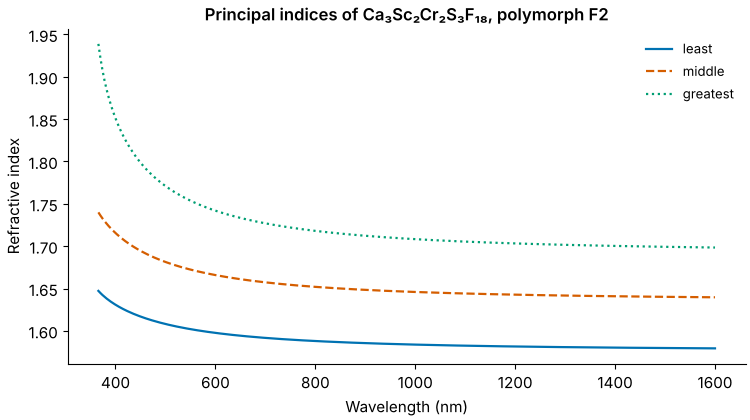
Ordering F2-5 (P1). The three principal refractive indices where the crystal doesn't absorb by direct transitions, moved up by 0.72 eV to HSE06's gap. The lattice's part is left out.

Up to 2.62 eV the mean permittivity fits Sellmeier's form n² = 2.0204 + 0.6549 λ²/(λ² − 0.05261), with λ in µm, and misses by 1.6e-04 as a root mean square. From it come the group index, n − λ dn/dλ, and the dispersion of the group velocity, λ³/(2πc²) d²n/dλ². The lattice's part, which turns the dispersion negative in the infrared, is left out.

| Wavelength (nm) | Index | Group index | Dispersion (fs²/mm) |
| --- | --- | --- | --- |
| 486 | 1.692 | 1.835 | 499 |
| 589 | 1.671 | 1.754 | 316 |
| 656 | 1.663 | 1.726 | 255 |
| 1064 | 1.645 | 1.666 | 122 |
| 1550 | 1.640 | 1.649 | 77 |
| 2500 | 1.637 | 1.641 | 46 |

#### As a solar absorber

A film of thickness d with a mirror behind it absorbs the share 1 − exp(−2αd) of each energy in the standard spectrum AM1.5G (ASTM G173, 1000 W/m²), which gives its short-circuit current J. Its dark current is taken as the emission of a perfect absorber with its gap of 3.4856 eV, without spin–orbit coupling, at 300 K: J₀ = 2πq (kT)³ (x² + 2x + 2) exp(−x)/(h³c²) = 1.40e-52 mA/cm², with q the electron's charge and x the gap over kT. So a weak edge lowers the current, and isn't allowed to raise the open-circuit voltage, V = kT ln(J/J₀ + 1)/q. The efficiency is the greatest power on the diode's curve, J × V × the fill factor, over the sunlight's. All the sunlight above the gap would give 0.5 mA/cm² and 1.3%, which is Shockley and Queisser's limit. Defects, reflection and transport are left out.

| Thickness (nm) | J (mA/cm²) | Share of the light above the gap (%) | V (V) | Fill factor | Efficiency (%) |
| --- | --- | --- | --- | --- | --- |
| 50 | 0.08 | 17 | 3.020 | 0.951 | 0.2 |
| 100 | 0.13 | 28 | 3.034 | 0.951 | 0.4 |
| 200 | 0.20 | 44 | 3.045 | 0.951 | 0.6 |
| 500 | 0.32 | 69 | 3.057 | 0.952 | 0.9 |
| 1000 | 0.40 | 86 | 3.063 | 0.952 | 1.2 |
| 2000 | 0.44 | 95 | 3.065 | 0.952 | 1.3 |
| 5000 | 0.45 | 98 | 3.066 | 0.952 | 1.3 |

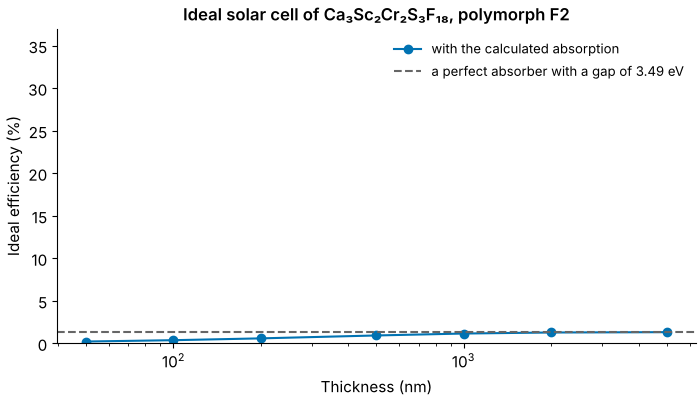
Ordering F2-5 (P1). An ideal solar cell's efficiency against the film's thickness, with two passes of the light and a perfect absorber's dark current.

#### Error bars

Each value was found again from the coarser mesh's spectrum, and with the gap raised by its own error bar. Its error bar is the root of the sum of the two changes' squares. That covers the sampling of the Brillouin zone alone. The last column has each value with r²SCAN+rVV10+U's own gap, and so shows how much it hangs on the functional. Neither covers excitons, local fields or the lattice's motion.

|  | Finer mesh | Coarser mesh | Gap raised by its error bar | ± | With no shift |
| --- | --- | --- | --- | --- | --- |
| Mean electronic permittivity after the shift | 2.675 | 2.675 | 2.675 | 0.001 | 2.814 |
| Least principal permittivity | 2.486 | 2.485 | 2.485 | 0.001 | 2.589 |
| Greatest principal permittivity | 2.864 | 2.862 | 2.864 | 0.002 | 3.041 |
| Mean index at 589 nm | 1.6699 | 1.6699 | 1.6699 | 0.0001 | 1.7313 |
| Birefringence at 589 nm without local fields | 0.1457 | 0.1460 | 0.1457 | 0.0003 | 0.1936 |
| Abbe number | 23.6 | 23.4 | 23.6 | 0.2 | 13.0 |
| Energy at which absorption first reaches 1 per µm (eV) | 3.571 | 3.527 | 3.572 | 0.044 | 2.893 |
| Absorption 0.5 eV above the least direct gap (1/µm) | 8.28 | 7.08 | 8.28 | 1.20 | 6.72 |
| Absorption 1 eV above the least direct gap (1/µm) | 9.03 | 11.44 | 9.03 | 2.41 | 7.50 |
| Ideal solar efficiency of a 500 nm film (%) | 0.93 | 1.06 | 0.93 | 0.13 | 5.67 |
| Ideal solar efficiency of a 2 µm film (%) | 1.28 | 1.31 | 1.28 | 0.03 | 7.30 |
| Solar limit of a perfect absorber with the same gap (%) | 1.35 | 1.35 | 1.34 | 0.00 | 7.67 |
| Reflectance at 589 nm (%) | 6.31 | 6.31 | 6.30 | 0.00 | 7.18 |

The error bar of HSE06's gaps is the 0.0008 eV between its two meshes, and covers the mesh alone.

### Means over the orderings

The weights are scaled to add to one: 0.772 and 0.228. The spread is the weighted standard deviation, and the error bar is the weighted mean of the orderings' own.

|  | F2-1 (P1) | F2-5 (P1) | Weighted mean | Spread |
| --- | --- | --- | --- | --- |
| Gap in r²SCAN+rVV10+U (eV) | 2.71 | 2.77 | 2.73 | 0.02 |
| Least direct gap in r²SCAN+rVV10+U (eV) | 2.72 | 2.77 | 2.73 | 0.02 |
| Gap in HSE06 (eV) | 3.36 | 3.49 | 3.39 ± 0.01 | 0.05 |
| Least direct gap after the shift (eV) | 3.36 | 3.49 | 3.39 ± 0.01 | 0.06 |
| Mean electronic permittivity after the shift | 2.66 | 2.68 | 2.66 ± 0.01 | 0.01 |
| Most that the missing bands could add to it, by the sum rule | 0.77 | 0.79 | 0.77 | 0.01 |
| Least principal permittivity | 2.48 | 2.49 | 2.48 ± 0.01 | 0.00 |
| Greatest principal permittivity | 2.80 | 2.86 | 2.82 ± 0.02 | 0.03 |
| Mean permittivity with no shift | 2.78 | 2.81 | 2.79 | 0.01 |
| Mean index at 589 nm | 1.664 | 1.670 | 1.665 ± 0.002 | 0.002 |
| Birefringence at 589 nm without local fields | 0.121 | 0.146 | 0.126 ± 0.009 | 0.010 |
| Abbe number | 25 | 24 | 25 ± 1 | 1 |
| Energy at which absorption first reaches 1 per µm (eV) | 3.76 | 3.57 | 3.71 ± 0.02 | 0.08 |
| Absorption 0.5 eV above the least direct gap (1/µm) | 2.4 | 8.3 | 3.7 ± 0.5 | 2.5 |
| Absorption 1 eV above the least direct gap (1/µm) | 10.3 | 9.0 | 10.0 ± 1.5 | 0.5 |
| Ideal solar efficiency of a 500 nm film (%) | 0.5 | 0.9 | 0.6 ± 0.1 | 0.2 |
| Ideal solar efficiency of a 2 µm film (%) | 1.0 | 1.3 | 1.1 ± 0.1 | 0.1 |
| Solar limit of a perfect absorber with the same gap (%) | 1.9 | 1.3 | 1.8 ± 0.1 | 0.3 |
| Reflectance at 589 nm (%) | 6.2 | 6.3 | 6.2 ± 0.1 | 0.0 |

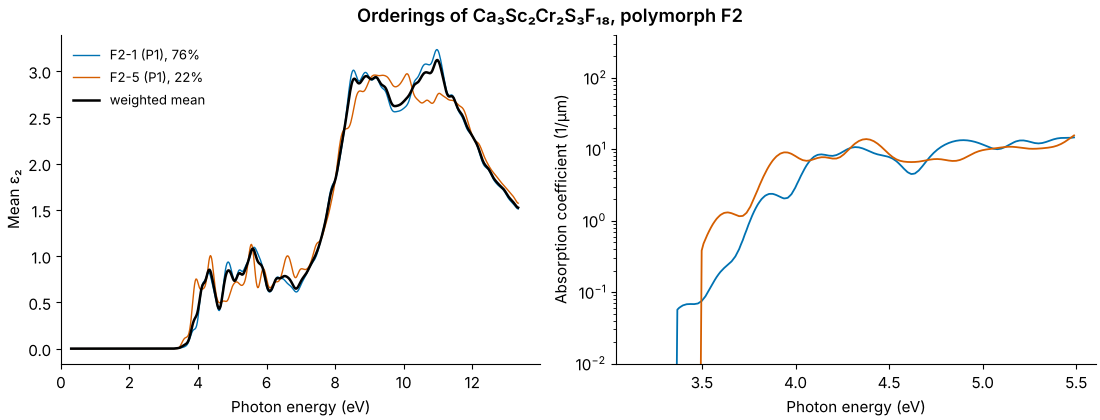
The mean ε₂ of each ordering, with the weight that it stands for at 300 K, and their weighted mean, smoothed by 0.05 eV (left), and each one's absorption near its edge (right). Any shift is each ordering's own.

### Limits

The shift rests on HSE06. Another hybrid can give another gap, which the error bars don't cover.

Local fields differ between the axes, so they can change the birefringence by far more than its error bar here. A self-consistent response to a field includes them, and this spectrum doesn't.

Gaussians at a few k-points give the absorption just above the edge as separate bumps, and what they spill under the least direct gap is cut from ε₂ but kept in ε₁. So the onset and any thin film's efficiency are rough.

Transitions within an open shell (d–d or f–f), which are weak but can set a crystal's colour, aren't described by independent electrons. Nor are the multiplets and the pull of a hole left in such a shell, so an edge that starts on one is rough.



Further known sources of error: the limited number of empty bands.

## Carrier masses of Ca3Sc2Cr2S3F18 (F2)

The bands are VASP's, in r²SCAN, with a Hubbard U where the polymorph has one.

The values are those of one ordering, F2-1, which stands for 76% of the polymorph at 300 K. The other orderings are left out, and so is the scattering by disorder.

### The bands

The cell, in Å, is the one relaxed in r²SCAN+rVV10, with 56 atoms. Tensors below are in its Cartesian frame, directions in square brackets are the nearest short multiples of its vectors, within 8°, and k-points are fractions of its reciprocal vectors.

```
    5.6453    -0.0138     0.0075
    1.7905    11.2835    -0.0019
    1.9025     0.8512    12.5499
```

The density was found in r²SCAN+U without spin–orbit coupling, in VASP, with plane waves to 500 eV on a 5×3×2 mesh. rVV10, which serves the forces, is left out. U − J is 2.5 eV on Cr d, as fixed by matching HSE06's moment in this compound. The moments were started parallel, as in the lowest of the calculated orders that fit this cell, and the cell ended with 12.0 μB. That state is kept at every temperature. That parts the two spins' edges by 5 meV for holes and 316 meV for electrons. Once heat disorders the moments both spins would count alike, which can double a band's effective density of states and add up to (k/e) ln 2 to the size of its Seebeck coefficient.

VASP printed these iterations, with the energy, its change and the residuals:

```
       N       E                     dE             d eps       ncg     rms          rms(c)
DAV:   1     0.960021837074E+04    0.96002E+04   -0.19953E+05 20050   0.170E+03
DAV:   2     0.141048673411E+04   -0.81897E+04   -0.79103E+04 24210   0.910E+02
DAV:   3    -0.441152603840E+03   -0.18516E+04   -0.17510E+04 35320   0.516E+02
DAV:   4    -0.736025691493E+03   -0.29487E+03   -0.28791E+03 36480   0.263E+02
DAV:   5    -0.778247178336E+03   -0.42221E+02   -0.41320E+02 36480   0.988E+01
DAV:   6    -0.785935647926E+03   -0.76885E+01   -0.74327E+01 36480   0.466E+01    0.611E+01
DAV:   7    -0.556936224484E+03    0.22900E+03   -0.14079E+02 31740   0.663E+01    0.372E+01
DAV:   8    -0.544932769997E+03    0.12003E+02   -0.53689E+01 35120   0.381E+01    0.270E+01
DAV:   9    -0.540047715427E+03    0.48851E+01   -0.33783E+01 35310   0.291E+01    0.204E+01
DAV:  10    -0.540774716662E+03   -0.72700E+00   -0.81494E+00 35210   0.184E+01    0.146E+01
DAV:  11    -0.541157531628E+03   -0.38281E+00   -0.39121E+00 34030   0.104E+01    0.362E+00
DAV:  12    -0.541248473010E+03   -0.90941E-01   -0.11291E+00 34940   0.642E+00    0.154E+00
DAV:  13    -0.541186442572E+03    0.62030E-01   -0.14879E-01 35430   0.303E+00    0.899E-01
DAV:  14    -0.541168555584E+03    0.17887E-01   -0.67490E-02 34040   0.160E+00    0.612E-01
DAV:  15    -0.541158228954E+03    0.10327E-01   -0.41440E-02 34070   0.117E+00    0.396E-01
DAV:  16    -0.541150433009E+03    0.77959E-02   -0.18282E-02 33370   0.109E+00    0.209E-01
DAV:  17    -0.541142769744E+03    0.76633E-02   -0.14663E-02 33620   0.783E-01    0.180E-01
DAV:  18    -0.541142751166E+03    0.18578E-04   -0.12381E-02 33580   0.481E-01    0.159E-01
DAV:  19    -0.541142759877E+03   -0.87114E-05   -0.22366E-03 30840   0.286E-01    0.921E-02
DAV:  20    -0.541142645689E+03    0.11419E-03   -0.39385E-04 18220   0.168E-01    0.669E-02
DAV:  21    -0.541142708507E+03   -0.62819E-04   -0.62926E-04 21410   0.144E-01    0.313E-02
DAV:  22    -0.541142734136E+03   -0.25628E-04   -0.10548E-04 15360   0.106E-01    0.206E-02
DAV:  23    -0.541142742729E+03   -0.85935E-05   -0.65880E-05 15360   0.925E-02
   1 F= -.54114274E+03 E0= -.54114274E+03  d E =-.724017E-24  mag=    12.0001
```

Transport needs the bands' slopes within a few kT of each edge, which a uniform mesh smooths over where a valley is narrow. So the levels were found on an 8×4×4 mesh. No band bends sharply enough near an edge to need a finer spacing there. The mesh has 68 distinct k-points. 10 valence and 13 conduction levels come within 1.2 eV of the edges, and BoltzTraP2 fitted each by a Fourier series that reaches 93 Å in real space. The density, the levels and the fit took 7065 s on 60 CPUs (Intel Xeon).

These are the levels in eV that VASP returned at those k-points, beginning with the nearest to either edge. V1 is the highest valence level and C1 the lowest conduction level.

| k | V3 | V2 | V1 | C1 | C2 | C3 |
| --- | --- | --- | --- | --- | --- | --- |
| (0, 0.5, 0.5) | 1.9889 | 2.3817 | 2.3862 | 5.0827 | 5.3417 | 5.6471 |
| (0, 0.5, 0) | 1.9871 | 2.3840 | 2.3889 | 5.0832 | 5.3416 | 5.6482 |
| (0, 0.5, 0.25) | 1.9880 | 2.3829 | 2.3875 | 5.0830 | 5.3416 | 5.6476 |
| (0, 0.25, 0) | 1.9874 | 2.3835 | 2.3883 | 5.0843 | 5.3457 | 5.6242 |
| (0, 0, 0) | 1.9877 | 2.3829 | 2.3878 | 5.0856 | 5.3500 | 5.6042 |
| (0, 0.25, 0.25) | 1.9883 | 2.3823 | 2.3870 | 5.0841 | 5.3454 | 5.6286 |
| (0, 0.25, 0.5) | 1.9893 | 2.3811 | 2.3856 | 5.0842 | 5.3462 | 5.6213 |
| (0, 0.25, −0.25) | 1.9883 | 2.3822 | 2.3869 | 5.0844 | 5.3465 | 5.6176 |
| (0, 0, 0.25) | 1.9886 | 2.3817 | 2.3864 | 5.0856 | 5.3506 | 5.5997 |
| (0.125, −0.25, 0.5) | 2.0440 | 2.3607 | 2.3647 | 5.0856 | 5.3444 | 5.6777 |
| (0, 0, 0.5) | 1.9896 | 2.3804 | 2.3849 | 5.0857 | 5.3513 | 5.5952 |
| (0.125, −0.25, 0.25) | 2.0438 | 2.3616 | 2.3659 | 5.0858 | 5.3445 | 5.6678 |
| (0.125, −0.25, −0.25) | 2.0435 | 2.3618 | 2.3660 | 5.0858 | 5.3436 | 5.6772 |
| (0.125, −0.25, 0) | 2.0432 | 2.3627 | 2.3673 | 5.0861 | 5.3437 | 5.6674 |
| (0.125, 0.5, 0.25) | 2.0431 | 2.3624 | 2.3666 | 5.0863 | 5.3423 | 5.6687 |
| (0.125, 0.5, 0.5) | 2.0433 | 2.3615 | 2.3653 | 5.0865 | 5.3426 | 5.6625 |
| (0.125, 0.5, 0) | 2.0426 | 2.3634 | 2.3678 | 5.0867 | 5.3422 | 5.6589 |
| (0.125, 0.5, −0.25) | 2.0428 | 2.3624 | 2.3666 | 5.0869 | 5.3425 | 5.6538 |
| (0.125, 0, −0.25) | 2.0428 | 2.3614 | 2.3656 | 5.0873 | 5.3480 | 5.6456 |
| (0.125, 0, 0) | 2.0426 | 2.3624 | 2.3669 | 5.0874 | 5.3475 | 5.6478 |
| (0.125, 0, 0.5) | 2.0434 | 2.3603 | 2.3643 | 5.0874 | 5.3487 | 5.6382 |
| (0.125, 0, 0.25) | 2.0431 | 2.3614 | 2.3656 | 5.0876 | 5.3482 | 5.6399 |
| (0.125, 0.25, 0) | 2.0419 | 2.3631 | 2.3674 | 5.0880 | 5.3461 | 5.6424 |
| (0.125, 0.25, 0.25) | 2.0425 | 2.3622 | 2.3663 | 5.0881 | 5.3460 | 5.6432 |
| (0.125, 0.25, −0.25) | 2.0422 | 2.3621 | 2.3661 | 5.0883 | 5.3469 | 5.6329 |
| (0.125, 0.25, 0.5) | 2.0427 | 2.3611 | 2.3650 | 5.0884 | 5.3467 | 5.6336 |
| (0.25, −0.25, 0.5) | 2.0948 | 2.3294 | 2.3323 | 5.0984 | 5.3314 | 5.6507 |
| (0.25, −0.25, 0.25) | 2.0953 | 2.3298 | 2.3331 | 5.0985 | 5.3308 | 5.6511 |
| (0.25, −0.25, 0) | 2.0955 | 2.3304 | 2.3339 | 5.0990 | 5.3302 | 5.6462 |
| (0.25, −0.25, −0.25) | 2.0950 | 2.3300 | 2.3331 | 5.0990 | 5.3309 | 5.6460 |
| (0.25, 0, −0.25) | 2.0949 | 2.3299 | 2.3329 | 5.0991 | 5.3342 | 5.6599 |
| (0.25, 0, 0.5) | 2.0947 | 2.3293 | 2.3321 | 5.0992 | 5.3345 | 5.6586 |
| (0.25, 0, 0) | 2.0954 | 2.3304 | 2.3337 | 5.0994 | 5.3336 | 5.6565 |
| (0.25, 0, 0.25) | 2.0952 | 2.3297 | 2.3329 | 5.0995 | 5.3339 | 5.6553 |
| (0.25, 0.5, 0.25) | 2.0947 | 2.3299 | 2.3330 | 5.0995 | 5.3312 | 5.6492 |
| (0.25, 0.5, 0) | 2.0949 | 2.3305 | 2.3338 | 5.0999 | 5.3310 | 5.6462 |
| (0.25, 0.5, 0.5) | 2.0942 | 2.3295 | 2.3322 | 5.1001 | 5.3316 | 5.6430 |
| (0.25, 0.25, 0) | 2.0948 | 2.3304 | 2.3336 | 5.1003 | 5.3344 | 5.6567 |
| (0.25, 0.5, −0.25) | 2.0944 | 2.3301 | 2.3330 | 5.1005 | 5.3314 | 5.6401 |
| (0.25, 0.25, 0.25) | 2.0946 | 2.3298 | 2.3328 | 5.1006 | 5.3343 | 5.6540 |
| (0.25, 0.25, −0.25) | 2.0943 | 2.3300 | 2.3328 | 5.1006 | 5.3348 | 5.6531 |
| (0.25, 0.25, 0.5) | 2.0941 | 2.3294 | 2.3321 | 5.1009 | 5.3347 | 5.6504 |
| (0.375, −0.25, 0.25) | 2.0543 | 2.3401 | 2.3427 | 5.1255 | 5.2934 | 5.4843 |
| (0.375, 0.5, 0.25) | 2.0540 | 2.3395 | 2.3420 | 5.1256 | 5.2942 | 5.4887 |
| (0.375, −0.25, 0.5) | 2.0535 | 2.3399 | 2.3424 | 5.1256 | 5.2941 | 5.4831 |
| (0.375, 0.5, 0) | 2.0545 | 2.3397 | 2.3423 | 5.1257 | 5.2938 | 5.4880 |
| (0.375, 0, 0.5) | 2.0536 | 2.3403 | 2.3427 | 5.1260 | 5.2996 | 5.4778 |
| (0.375, 0, −0.25) | 2.0541 | 2.3406 | 2.3430 | 5.1260 | 5.3004 | 5.4757 |
| (0.375, 0.25, 0) | 2.0546 | 2.3401 | 2.3426 | 5.1260 | 5.3004 | 5.4809 |
| (0.375, −0.25, 0) | 2.0548 | 2.3404 | 2.3431 | 5.1261 | 5.2935 | 5.4822 |
| (0.375, 0.5, 0.5) | 2.0532 | 2.3393 | 2.3416 | 5.1262 | 5.2941 | 5.4875 |
| (0.375, −0.25, −0.25) | 2.0540 | 2.3402 | 2.3427 | 5.1262 | 5.2942 | 5.4809 |
| (0.375, 0, 0) | 2.0549 | 2.3407 | 2.3434 | 5.1263 | 5.3001 | 5.4757 |
| (0.375, 0.25, −0.25) | 2.0538 | 2.3400 | 2.3422 | 5.1263 | 5.2998 | 5.4813 |
| (0.375, 0, 0.25) | 2.0544 | 2.3405 | 2.3430 | 5.1264 | 5.2993 | 5.4777 |
| (0.375, 0.25, 0.25) | 2.0541 | 2.3399 | 2.3422 | 5.1264 | 5.2999 | 5.4818 |
| (0.375, 0.5, −0.25) | 2.0537 | 2.3396 | 2.3419 | 5.1264 | 5.2938 | 5.4868 |
| (0.375, 0.25, 0.5) | 2.0533 | 2.3397 | 2.3419 | 5.1267 | 5.2994 | 5.4822 |
| (0.5, 0, 0) | 2.0558 | 2.3405 | 2.3429 | 5.1471 | 5.2746 | 5.3857 |
| (0.5, 0, 0.25) | 2.0555 | 2.3402 | 2.3426 | 5.1471 | 5.2738 | 5.3872 |
| (0.5, 0, 0.5) | 2.0553 | 2.3400 | 2.3423 | 5.1470 | 5.2731 | 5.3885 |
| (0.5, 0.25, 0) | 2.0556 | 2.3398 | 2.3422 | 5.1460 | 5.2698 | 5.3909 |
| (0.5, 0.25, 0.25) | 2.0553 | 2.3396 | 2.3419 | 5.1464 | 5.2697 | 5.3919 |
| (0.5, 0.25, −0.25) | 2.0553 | 2.3396 | 2.3419 | 5.1460 | 5.2691 | 5.3925 |
| (0.5, 0.25, 0.5) | 2.0550 | 2.3393 | 2.3416 | 5.1463 | 5.2690 | 5.3934 |
| (0.5, 0.5, 0) | 2.0553 | 2.3392 | 2.3416 | 5.1449 | 5.2653 | 5.3968 |
| (0.5, 0.5, 0.25) | 2.0550 | 2.3390 | 2.3412 | 5.1453 | 5.2654 | 5.3976 |
| (0.5, 0.5, 0.5) | 2.0548 | 2.3387 | 2.3409 | 5.1457 | 5.2654 | 5.3984 |

BoltzTraP2 returned 2.3889 eV for the valence band's top and 5.0827 eV for the conduction band's bottom. Their difference is a gap of 2.694 eV, against 2.293 eV in the run that relaxed the cell, which had rVV10 and other settings, and no Hubbard term. The gap is left as it is, with no hybrid's correction.

A series can swing between its points, so 28 further k-points beside the edges were calculated and kept out of the fit:

| k | V1 calculated | V1 fitted | C1 calculated | C1 fitted |
| --- | --- | --- | --- | --- |
| (0.004, −0.018, −0.011) | 2.3878 | 2.3878 | 5.0855 | 5.0856 |
| (−0.02, −0.013, 0.028) | 2.3872 | 2.3873 | 5.0856 | 5.0856 |
| (−0.012, 0.048, −0.071) | 2.3874 | 2.3875 | 5.0855 | 5.0855 |
| (−0.051, 0.088, 0.057) | 2.3841 | 2.3843 | 5.0852 | 5.0852 |
| (0.004, −0.018, 0.239) | 2.3864 | 2.3865 | 5.0856 | 5.0856 |
| (−0.02, −0.013, 0.278) | 2.3856 | 2.3856 | 5.0856 | 5.0856 |
| (−0.012, 0.048, 0.179) | 2.3868 | 2.3869 | 5.0854 | 5.0854 |
| (−0.051, 0.088, 0.307) | 2.3823 | 2.3825 | 5.0851 | 5.0851 |
| (0.004, 0.232, −0.011) | 2.3882 | 2.3882 | 5.0845 | 5.0845 |
| (−0.02, 0.237, 0.028) | 2.3877 | 2.3877 | 5.0843 | 5.0842 |
| (−0.012, 0.298, −0.071) | 2.3881 | 2.3881 | 5.0839 | 5.0839 |
| (−0.051, 0.338, 0.057) | 2.3848 | 2.3850 | 5.0837 | 5.0837 |
| (0.004, 0.232, 0.239) | 2.3870 | 2.3870 | 5.0843 | 5.0843 |
| (−0.02, 0.237, 0.278) | 2.3862 | 2.3862 | 5.0840 | 5.0840 |
| (−0.012, 0.298, 0.179) | 2.3876 | 2.3876 | 5.0837 | 5.0837 |
| (−0.051, 0.338, 0.307) | 2.3832 | 2.3832 | 5.0834 | 5.0834 |
| (0.004, 0.482, −0.011) | 2.3888 | 2.3889 | 5.0832 | 5.0832 |
| (−0.02, 0.487, 0.028) | 2.3883 | 2.3884 | 5.0833 | 5.0833 |
| (−0.012, −0.452, −0.071) | 2.3885 | 2.3886 | 5.0832 | 5.0833 |
| (−0.051, −0.412, 0.057) | 2.3851 | 2.3852 | 5.0842 | 5.0842 |
| (0.004, 0.482, 0.239) | 2.3876 | 2.3876 | 5.0830 | 5.0830 |
| (−0.02, 0.487, 0.278) | 2.3868 | 2.3868 | 5.0830 | 5.0831 |
| (−0.012, −0.452, 0.179) | 2.3879 | 2.3879 | 5.0832 | 5.0833 |
| (−0.051, −0.412, 0.307) | 2.3834 | 2.3835 | 5.0842 | 5.0842 |
| (0.004, 0.482, 0.489) | 2.3862 | 2.3862 | 5.0827 | 5.0827 |
| (−0.02, 0.487, −0.472) | 2.3857 | 2.3857 | 5.0828 | 5.0828 |
| (−0.012, −0.452, 0.429) | 2.3861 | 2.3861 | 5.0829 | 5.0829 |
| (−0.051, −0.412, −0.443) | 2.3826 | 2.3828 | 5.0838 | 5.0839 |

Over all the bands, weighted by how near each level is to its edge, the root mean square miss is 0.1 meV. The series doesn't overshoot the calculated edges.

### Valleys and band edges

A valley is a minimum of a band's distance from the gap. Minima with a barrier of under 15 meV between them count as one valley, which is placed at a point of symmetry if it holds one, and its depth is that of its lowest point. These lie within 0.3 eV of their edge. Copies are those that symmetry makes, less any that are joined in that way, and more copies or bands hold more carriers at the same energy. Each band here holds one electron to a cell, since the two spins are counted apart.

| Carriers | k | Depth (eV) | Copies | Bands |
| --- | --- | --- | --- | --- |
| holes | (0, 0.5, 0) | 0.000 | 1 | 2 |
| holes | (0.236, −0.25, 0) | 0.293 | 2 | 1 |
| holes | (0.236, −0.25, 0.25) | 0.296 | 2 | 1 |
| electrons | (0, 0.5, 0.5) | 0.000 | 1 | 1 |
| electrons | (0.5, 0.5, 0) | 0.183 | 1 | 1 |

The highest valence band is 0.06 eV wide among the calculated points, and the lowest conduction band 0.06 eV.

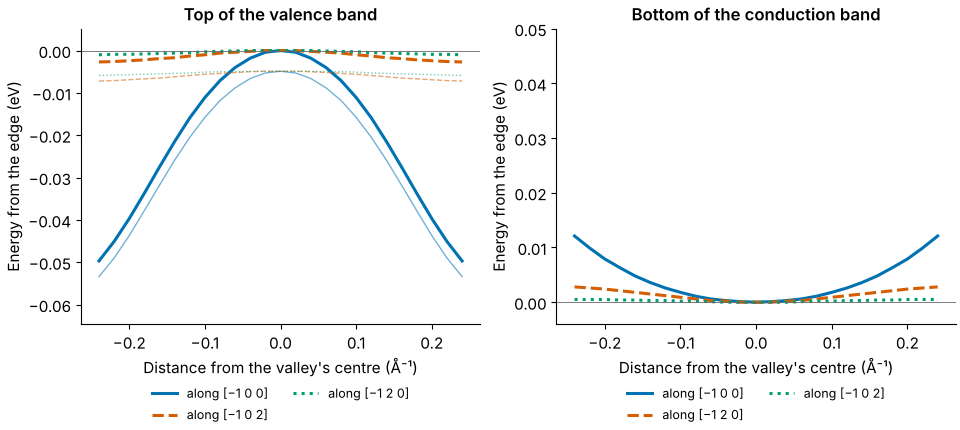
The interpolated bands of Ca3Sc2Cr2S3F18 (F2) near each edge, in r²SCAN+U, along the three principal axes of that side's conductivity. Thick lines are the band at the edge, and thin ones any of the next three that come into view. The two panels have their own scales.

The band at the holes' edge, in eV from that edge, through k = (0, 0.5, 0):

| Distance (Å⁻¹) | Along [−1 0 0] | Along [−1 0 2] | Along [−1 2 0] |
| --- | --- | --- | --- |
| −0.24 | −0.0497 | −0.0027 | −0.0010 |
| −0.22 | −0.0451 | −0.0026 | −0.0009 |
| −0.20 | −0.0397 | −0.0024 | −0.0009 |
| −0.18 | −0.0337 | −0.0022 | −0.0008 |
| −0.16 | −0.0275 | −0.0019 | −0.0007 |
| −0.14 | −0.0215 | −0.0017 | −0.0006 |
| −0.12 | −0.0159 | −0.0013 | −0.0005 |
| −0.10 | −0.0111 | −0.0010 | −0.0003 |
| −0.08 | −0.0071 | −0.0006 | −0.0002 |
| −0.06 | −0.0040 | −0.0004 | −0.0001 |
| −0.04 | −0.0018 | −0.0002 | 0.0000 |
| −0.02 | −0.0004 | 0.0000 | 0.0000 |
| 0.00 | 0.0000 | 0.0000 | 0.0000 |
| 0.02 | −0.0004 | 0.0000 | 0.0000 |
| 0.04 | −0.0018 | −0.0002 | 0.0000 |
| 0.06 | −0.0040 | −0.0004 | −0.0001 |
| 0.08 | −0.0071 | −0.0006 | −0.0002 |
| 0.10 | −0.0111 | −0.0010 | −0.0003 |
| 0.12 | −0.0159 | −0.0013 | −0.0005 |
| 0.14 | −0.0215 | −0.0017 | −0.0006 |
| 0.16 | −0.0275 | −0.0019 | −0.0007 |
| 0.18 | −0.0337 | −0.0022 | −0.0008 |
| 0.20 | −0.0397 | −0.0024 | −0.0009 |
| 0.22 | −0.0451 | −0.0026 | −0.0009 |
| 0.24 | −0.0497 | −0.0027 | −0.0010 |

Its rise is its mean move away from the gap at ±0.04 Å⁻¹, and a parabola has m/mₑ = 3.81 eV Å² × k² over that rise. These masses are the fitted series' at this one point, and the next section's average over all the warm carriers.

| Along | Rise (meV) | Mass (mₑ) |
| --- | --- | --- |
| [−1 0 0] | 1.80 | 3.4 |
| [−1 0 2] | 0.20 | flat |
| [−1 2 0] | 0.00 | flat |

The band at the electrons' edge, in eV from that edge, through k = (0, 0.5, 0.5):

| Distance (Å⁻¹) | Along [−1 0 0] | Along [−1 2 0] | Along [−1 0 2] |
| --- | --- | --- | --- |
| −0.24 | 0.0121 | 0.0028 | 0.0005 |
| −0.22 | 0.0099 | 0.0026 | 0.0005 |
| −0.20 | 0.0079 | 0.0024 | 0.0005 |
| −0.18 | 0.0063 | 0.0021 | 0.0004 |
| −0.16 | 0.0048 | 0.0018 | 0.0004 |
| −0.14 | 0.0036 | 0.0015 | 0.0003 |
| −0.12 | 0.0026 | 0.0012 | 0.0003 |
| −0.10 | 0.0018 | 0.0009 | 0.0002 |
| −0.08 | 0.0011 | 0.0006 | 0.0002 |
| −0.06 | 0.0006 | 0.0003 | 0.0001 |
| −0.04 | 0.0003 | 0.0002 | 0.0000 |
| −0.02 | 0.0001 | 0.0000 | 0.0000 |
| 0.00 | 0.0000 | 0.0000 | 0.0000 |
| 0.02 | 0.0001 | 0.0000 | 0.0000 |
| 0.04 | 0.0003 | 0.0002 | 0.0000 |
| 0.06 | 0.0006 | 0.0003 | 0.0001 |
| 0.08 | 0.0011 | 0.0006 | 0.0002 |
| 0.10 | 0.0018 | 0.0009 | 0.0002 |
| 0.12 | 0.0026 | 0.0012 | 0.0003 |
| 0.14 | 0.0036 | 0.0015 | 0.0003 |
| 0.16 | 0.0048 | 0.0018 | 0.0004 |
| 0.18 | 0.0063 | 0.0021 | 0.0004 |
| 0.20 | 0.0079 | 0.0024 | 0.0005 |
| 0.22 | 0.0099 | 0.0026 | 0.0005 |
| 0.24 | 0.0121 | 0.0028 | 0.0005 |

Its rises and masses are found in the same way.

| Along | Rise (meV) | Mass (mₑ) |
| --- | --- | --- |
| [−1 0 0] | 0.30 | 20 |
| [−1 2 0] | 0.20 | flat |
| [−1 0 2] | 0.00 | flat |

### Effective masses

The mass that counts for conduction averages over every valley and band that the carriers occupy. With one time τ between collisions, σ = ne²τ/m, so the calculated σ/τ and n give the tensor 1/m without any knowledge of τ.

For holes at 300 K, BoltzTraP2 returned these densities and conductivities, with σ/τ in 10¹⁶ S/(m s):

| Fermi level into the band (eV) | Holes per cm³ | xx | xy | xz | yy | yz | zz |
| --- | --- | --- | --- | --- | --- | --- | --- |
| −0.280 | 1.43×10¹⁶ | 0.0054 | 0.0000 | 0.0000 | 0.0000 | 0.0000 | 0.0000 |
| −0.260 | 3.09×10¹⁶ | 0.0118 | 0.0000 | 0.0000 | 0.0000 | 0.0000 | 0.0000 |
| −0.240 | 6.71×10¹⁶ | 0.0255 | −0.0001 | 0.0000 | 0.0000 | 0.0000 | 0.0001 |
| −0.220 | 1.45×10¹⁷ | 0.0553 | −0.0001 | 0.0001 | 0.0000 | 0.0000 | 0.0002 |
| −0.200 | 3.15×10¹⁷ | 0.1199 | −0.0003 | 0.0002 | 0.0001 | 0.0000 | 0.0004 |
| −0.180 | 6.83×10¹⁷ | 0.2599 | −0.0006 | 0.0005 | 0.0002 | 0.0001 | 0.0009 |
| −0.160 | 1.48×10¹⁸ | 0.5628 | −0.0013 | 0.0010 | 0.0004 | 0.0001 | 0.0019 |
| −0.140 | 3.20×10¹⁸ | 1.2175 | −0.0028 | 0.0022 | 0.0009 | 0.0003 | 0.0040 |
| −0.120 | 6.93×10¹⁸ | 2.6277 | −0.0060 | 0.0048 | 0.0020 | 0.0006 | 0.0087 |
| −0.100 | 1.49×10¹⁹ | 5.6434 | −0.0128 | 0.0103 | 0.0042 | 0.0012 | 0.0185 |
| −0.080 | 3.20×10¹⁹ | 11.9923 | −0.0273 | 0.0218 | 0.0090 | 0.0026 | 0.0390 |
| −0.060 | 6.77×10¹⁹ | 24.9269 | −0.0568 | 0.0451 | 0.0185 | 0.0052 | 0.0794 |

Between those rows, the 1.0×10¹⁷ holes per cm³ of a net doping of 10¹⁷ have this σ/τ, in the same unit:

```
    0.038068    -0.000086     0.000070
   -0.000086     0.000029     0.000008
    0.000070     0.000008     0.000126
```

Dividing by ne²/mₑ = 0.2818, also in that unit, gives 1/m in 1/mₑ:

```
    0.13509    -0.00031     0.00025
   -0.00031     0.00010     0.00003
    0.00025     0.00003     0.00045
```

Its principal masses are 7.4 along [1 0 0], over 30 along [−1 0 2] and over 30 along [−1 2 0]. The conductivity mass of grains side by side is their harmonic mean, 22.1 mₑ. The Fermi level lies 0.230 eV from the edge, inside the gap, where one parabolic band of free electrons would hold 3.48×10¹⁵ per cm³. The density-of-states mass is therefore (1.00×10¹⁷/3.48×10¹⁵)^(2/3) = 9.39 mₑ.

With four different tenths of the k-points left out of the fit, though never the two at the edges, the conductivity mass is 22.14, 22.21, 21.98 and 22.09. Its largest change, 0.14 mₑ, is taken as the error from the sampling.

For electrons at 300 K, BoltzTraP2 returned these densities and conductivities, with σ/τ in 10¹⁶ S/(m s):

| Fermi level into the band (eV) | Electrons per cm³ | xx | xy | xz | yy | yz | zz |
| --- | --- | --- | --- | --- | --- | --- | --- |
| −0.284 | 1.10×10¹⁶ | 0.0016 | 0.0000 | 0.0000 | 0.0000 | 0.0000 | 0.0000 |
| −0.264 | 2.39×10¹⁶ | 0.0035 | 0.0000 | 0.0000 | 0.0000 | 0.0000 | 0.0000 |
| −0.244 | 5.19×10¹⁶ | 0.0077 | 0.0000 | 0.0000 | 0.0001 | 0.0000 | 0.0000 |
| −0.224 | 1.12×10¹⁷ | 0.0166 | −0.0001 | 0.0000 | 0.0001 | 0.0000 | 0.0000 |
| −0.204 | 2.44×10¹⁷ | 0.0360 | −0.0002 | 0.0001 | 0.0003 | 0.0000 | 0.0000 |
| −0.184 | 5.28×10¹⁷ | 0.0781 | −0.0005 | 0.0001 | 0.0007 | 0.0000 | 0.0000 |
| −0.164 | 1.14×10¹⁸ | 0.1691 | −0.0010 | 0.0003 | 0.0014 | −0.0001 | 0.0001 |
| −0.144 | 2.48×10¹⁸ | 0.3660 | −0.0022 | 0.0006 | 0.0031 | −0.0002 | 0.0002 |
| −0.124 | 5.35×10¹⁸ | 0.7905 | −0.0048 | 0.0012 | 0.0066 | −0.0003 | 0.0005 |
| −0.104 | 1.15×10¹⁹ | 1.7001 | −0.0103 | 0.0026 | 0.0141 | −0.0007 | 0.0010 |
| −0.084 | 2.46×10¹⁹ | 3.6237 | −0.0217 | 0.0056 | 0.0297 | −0.0015 | 0.0021 |
| −0.064 | 5.17×10¹⁹ | 7.5797 | −0.0444 | 0.0116 | 0.0601 | −0.0031 | 0.0043 |

Between those rows, the 1.0×10¹⁷ electrons per cm³ of a net doping of 10¹⁷ have this σ/τ, in the same unit:

```
    0.014793    -0.000091     0.000023
   -0.000091     0.000125    -0.000006
    0.000023    -0.000006     0.000009
```

Dividing by ne²/mₑ = 0.2818, also in that unit, gives 1/m in 1/mₑ:

```
    0.05249    -0.00032     0.00008
   -0.00032     0.00044    -0.00002
    0.00008    -0.00002     0.00003
```

Its principal masses are 19 along [1 0 0], over 30 along [−1 2 0] and over 30 along [−1 0 2]. The conductivity mass of grains side by side is their harmonic mean, 56.6 mₑ, which says only that the band is flat and its carriers are localised. The Fermi level lies 0.227 eV from the edge, inside the gap, where one parabolic band of free electrons would hold 3.88×10¹⁵ per cm³. The density-of-states mass is therefore (1.00×10¹⁷/3.88×10¹⁵)^(2/3) = 8.72 mₑ.

With four different tenths of the k-points left out of the fit, though never the two at the edges, the conductivity mass is 56.58, 56.73, 56.72 and 56.65. Its largest change, 0.096 mₑ, is taken as the error from the sampling. BoltzTraP2's four fits and sums, for both carriers, took 10 s on 4 CPUs (AMD EPYC).

Hotter carriers reach further from the edge, where a band is no longer a parabola and other valleys begin:

| Carriers | T (K) | Lightest | Middle | Heaviest | Conductivity mass | Density-of-states mass |
| --- | --- | --- | --- | --- | --- | --- |
| holes | 300 | 7.40 | over 30 | over 30 | 22.1 | 9.39 |
| holes | 600 | 14.9 | over 30 | over 30 | over 30 | 6.79 |
| holes | 900 | 21.3 | over 30 | over 30 | over 30 | 5.30 |
| electrons | 300 | 19.0 | over 30 | over 30 | over 30 | 8.72 |
| electrons | 600 | 26.5 | over 30 | over 30 | over 30 | 5.28 |
| electrons | 900 | 25.8 | over 30 | over 30 | over 30 | 3.94 |

### The undoped crystal

A band holds carriers as N = 2(m kT/2πħ²)^(3/2) levels at its edge would, with m the density-of-states mass above. Heat then excites nᵢ = √(N_c N_v) exp(−E_g/2kT) of each kind. The gap is 2.694 eV, as these bands have it, and is kept at its value for atoms at rest.

| T (K) | N_c (per cm³) | N_v (per cm³) | E_g/2kT | nᵢ (per cm³) | Fermi level above the valence top (eV) |
| --- | --- | --- | --- | --- | --- |
| 300 | 6.47×10²⁰ | 7.22×10²⁰ | 52.10 | 0.0161 | 1.348 |
| 600 | 8.61×10²⁰ | 1.26×10²¹ | 26.05 | 5.05×10⁹ | 1.357 |
| 900 | 1.02×10²¹ | 1.59×10²¹ | 17.37 | 3.66×10¹³ | 1.364 |

### Limits

A mass's error bar is its largest change when a tenth of the k-points is left out of the fit. That covers the sampling alone, and not the functional or the model. Any open shell's filling is the one in which the run settled, and wasn't compared with others. No Boltzmann mobility is given. Moments that heat has disordered would scatter the carriers and change their bands, which this calculation leaves out. Whether the crystal can be doped is a question for its defects.
